# Simulated properties of Ti6Sn2PbBr36, polymorph F3

The nominal charges in Ti6Sn2PbBr36 are Ti +4, Sn +4, Pb +4 and Br -1. A structure search gave the polymorphs and their orderings their names. “The learned potential” is the interatomic potential of that search. Our DFT code, like VASP, is a plane-wave DFT code. These logs supplement a report on the compound, whose other calculations supply the inputs that aren't derived here.

F3-28, an ordering of polymorph F3, as relaxed in r²SCAN+rVV10 with no U, in fractional coordinates:
P1; a 10.440, b 11.481, c 13.906, α 76.0, β 77.8, γ 89.5
Ti 0.164 0.237 0.497
Ti 0.346 0.721 0.346
Ti 0.422 0.313 0.090
Ti 0.828 0.567 0.163
Ti 0.093 0.645 0.757
Ti 0.496 0.902 0.831
Sn 0.679 0.387 0.680
Sn 0.762 0.977 0.421
Pb 0.010 0.052 0.018
Br 0.196 0.088 0.407
Br 0.789 0.821 0.326
Br 0.528 0.006 0.480
Br 0.866 0.915 0.566
Br 0.367 0.313 0.502
Br 0.189 0.827 0.654
Br 0.447 0.658 0.483
Br 0.049 0.152 0.661
Br 0.782 0.578 0.571
Br 0.699 0.237 0.579
Br 0.766 0.080 0.077
Br 0.378 0.057 0.756
Br 0.860 0.419 0.073
Br 0.448 0.165 0.000
Br 0.200 0.338 0.146
Br 0.519 0.254 0.229
Br 0.031 0.642 0.170
Br 0.864 0.169 0.312
Br 0.127 0.982 0.164
Br 0.710 0.483 0.326
Br 0.443 0.903 0.244
Br 0.369 0.578 0.252
Br 0.445 0.415 0.740
Br 0.047 0.392 0.420
Br 0.528 0.755 0.739
Br 0.119 0.498 0.666
Br 0.871 0.668 0.814
Br 0.192 0.588 0.894
Br 0.699 0.978 0.836
Br 0.521 0.494 0.987
Br 0.786 0.321 0.824
Br 0.382 0.815 0.995
Br 0.114 0.251 0.903
Br 0.032 0.898 0.911
Br 0.124 0.743 0.406
Br 0.712 0.722 0.086
Ti has 4 Br at 2.32–2.33 Å; Sn has 4 Br at 2.45–2.46 Å; Pb has 4 Br at 2.55 Å.
By those neighbours, no two Ti share an anion; no two Sn share an anion; no two Pb share an anion. All the bonds between cations and anions together form isolated groups.

F3-1, one ordering of polymorph F3, as relaxed in r²SCAN+rVV10 with no U, in fractional coordinates:
P1; a 10.439, b 11.468, c 13.921, α 76.0, β 77.8, γ 89.3
Ti 0.679 0.388 0.680
Ti 0.757 0.978 0.423
Ti 0.163 0.235 0.497
Ti 0.424 0.312 0.090
Ti 0.093 0.645 0.756
Ti 0.498 0.903 0.828
Sn 0.344 0.720 0.350
Sn 0.830 0.567 0.161
Pb 0.013 0.051 0.016
Br 0.195 0.087 0.407
Br 0.782 0.831 0.332
Br 0.536 0.004 0.480
Br 0.854 0.918 0.562
Br 0.366 0.310 0.503
Br 0.187 0.827 0.653
Br 0.453 0.653 0.492
Br 0.047 0.149 0.661
Br 0.776 0.570 0.579
Br 0.703 0.245 0.586
Br 0.770 0.084 0.075
Br 0.380 0.057 0.751
Br 0.870 0.412 0.064
Br 0.451 0.164 0.999
Br 0.202 0.334 0.148
Br 0.524 0.255 0.227
Br 0.042 0.652 0.167
Br 0.855 0.159 0.321
Br 0.127 0.985 0.163
Br 0.712 0.477 0.335
Br 0.445 0.912 0.241
Br 0.362 0.571 0.249
Br 0.457 0.411 0.738
Br 0.046 0.389 0.420
Br 0.530 0.753 0.740
Br 0.118 0.497 0.666
Br 0.871 0.668 0.815
Br 0.196 0.588 0.891
Br 0.700 0.979 0.833
Br 0.519 0.494 0.988
Br 0.779 0.325 0.817
Br 0.382 0.820 0.992
Br 0.118 0.249 0.900
Br 0.029 0.898 0.909
Br 0.110 0.748 0.411
Br 0.698 0.727 0.084
Ti has 4 Br at 2.32 Å; Sn has 4 Br at 2.45–2.46 Å; Pb has 4 Br at 2.54–2.55 Å.
By those neighbours, no two Ti share an anion; no two Sn share an anion; no two Pb share an anion. All the bonds between cations and anions together form isolated groups.

F3-55, an ordering of polymorph F3, as relaxed in r²SCAN+rVV10 with no U, in fractional coordinates:
P1; a 10.452, b 11.476, c 13.891, α 76.1, β 77.9, γ 89.4
Ti 0.679 0.387 0.679
Ti 0.348 0.723 0.346
Ti 0.424 0.311 0.089
Ti 0.828 0.568 0.162
Ti 0.010 0.055 0.015
Ti 0.091 0.643 0.758
Sn 0.164 0.238 0.495
Sn 0.495 0.899 0.829
Pb 0.760 0.977 0.423
Br 0.201 0.081 0.401
Br 0.792 0.814 0.324
Br 0.518 0.007 0.483
Br 0.867 0.914 0.575
Br 0.376 0.321 0.502
Br 0.187 0.825 0.657
Br 0.447 0.662 0.483
Br 0.045 0.149 0.670
Br 0.775 0.569 0.577
Br 0.702 0.243 0.585
Br 0.788 0.078 0.073
Br 0.370 0.064 0.751
Br 0.860 0.418 0.074
Br 0.449 0.164 0.999
Br 0.203 0.337 0.147
Br 0.523 0.253 0.227
Br 0.030 0.643 0.169
Br 0.867 0.175 0.310
Br 0.113 0.993 0.151
Br 0.709 0.486 0.326
Br 0.445 0.904 0.243
Br 0.369 0.579 0.252
Br 0.457 0.411 0.737
Br 0.038 0.400 0.415
Br 0.532 0.745 0.731
Br 0.117 0.498 0.665
Br 0.869 0.665 0.815
Br 0.189 0.582 0.896
Br 0.707 0.979 0.840
Br 0.522 0.492 0.986
Br 0.778 0.327 0.817
Br 0.373 0.808 0.002
Br 0.106 0.237 0.913
Br 0.033 0.912 0.920
Br 0.126 0.748 0.403
Br 0.713 0.722 0.083
Ti has 4 Br at 2.32 Å; Sn has 4 Br at 2.45–2.46 Å; Pb has 4 Br at 2.55 Å.
By those neighbours, no two Ti share an anion; no two Sn share an anion; no two Pb share an anion. All the bonds between cations and anions together form isolated groups.

F3-78, an ordering of polymorph F3, as relaxed in r²SCAN+rVV10 with no U, in fractional coordinates:
P1; a 10.460, b 11.484, c 13.908, α 76.0, β 77.8, γ 89.4
Ti 0.677 0.387 0.680
Ti 0.348 0.722 0.344
Ti 0.829 0.570 0.163
Ti 0.012 0.055 0.013
Ti 0.091 0.643 0.757
Ti 0.494 0.900 0.831
Sn 0.162 0.235 0.497
Sn 0.426 0.312 0.089
Pb 0.757 0.975 0.424
Br 0.197 0.079 0.401
Br 0.792 0.814 0.324
Br 0.515 0.005 0.483
Br 0.867 0.911 0.575
Br 0.376 0.316 0.503
Br 0.188 0.825 0.656
Br 0.446 0.660 0.482
Br 0.042 0.147 0.671
Br 0.773 0.569 0.578
Br 0.701 0.244 0.585
Br 0.790 0.079 0.071
Br 0.379 0.056 0.754
Br 0.861 0.420 0.075
Br 0.453 0.155 0.995
Br 0.193 0.340 0.149
Br 0.529 0.251 0.235
Br 0.032 0.645 0.169
Br 0.865 0.174 0.312
Br 0.113 0.992 0.149
Br 0.712 0.489 0.326
Br 0.445 0.903 0.242
Br 0.370 0.578 0.250
Br 0.456 0.411 0.738
Br 0.039 0.400 0.417
Br 0.526 0.753 0.741
Br 0.116 0.497 0.665
Br 0.869 0.667 0.814
Br 0.189 0.583 0.896
Br 0.696 0.975 0.839
Br 0.530 0.503 0.979
Br 0.778 0.325 0.816
Br 0.376 0.816 0.994
Br 0.109 0.237 0.911
Br 0.035 0.912 0.919
Br 0.126 0.746 0.402
Br 0.714 0.725 0.083
Ti has 4 Br at 2.32 Å; Sn has 4 Br at 2.45 Å; Pb has 4 Br at 2.54–2.55 Å.
By those neighbours, no two Ti share an anion; no two Sn share an anion; no two Pb share an anion. All the bonds between cations and anions together form isolated groups.

A calculation below may use another cell or other axes, or relax the structure again.

## Charges and bonding of Ti6Sn2PbBr36 in polymorph F3

Values are weighted means over 3 orderings of this polymorph, ordering F3-28 (P1) (41%), ordering F3-1 (P1) (30%) and ordering F3-55 (P1) (18%), which together stand for 90% of its weight at 300 K. Each one's share includes the orderings that it stands for, which have no DFT of their own.

Bader's analysis divides space at the surfaces across which the electron density has no gradient, so that each nucleus has a basin. The basins were found in the density of all electrons, rebuilt from the projector-augmented waves, with the weights of Yu and Trinkle in critic2. The smooth valence density was then added up in them, since a grid can't resolve the cusps at the nuclei.

### Ordering F3-28 (P1)

The cell has 45 atoms, and these vectors in Å, which fix the axes x, y and z and all fractional coordinates: a₁ = (10.4399, 0.0035, 0.0035); a₂ = (0.1032, 11.4802, -0.0123); a₃ = (2.9414, 3.3463, 13.1733). The density is that of r²SCAN+rVV10 in VASP at 600 eV, on a 2×2×2 mesh of k-points, and is tabulated on a grid of 150×180×200 points.

```
       N       E                     dE             d eps       ncg     rms          rms(c)
DAV:   1    -0.716286266520E+03   -0.71629E+03   -0.78897E+00  6816   0.276E+01    0.852E+00
DAV:   2    -0.715343869686E+03    0.94240E+00   -0.47128E+00  6920   0.268E+01    0.860E+00
DAV:   3    -0.713911177225E+03    0.14327E+01   -0.10504E+00  6904   0.182E+01    0.134E+00
DAV:   4    -0.713959563579E+03   -0.48386E-01   -0.29669E-01  7216   0.302E+00    0.731E-01
DAV:   5    -0.713957694183E+03    0.18694E-02   -0.53072E-02  7208   0.170E+00    0.454E-01
DAV:   6    -0.713957254022E+03    0.44016E-03   -0.11759E-02  7192   0.810E-01    0.264E-01
DAV:   7    -0.713956754281E+03    0.49974E-03   -0.44079E-03  6944   0.694E-01    0.173E-01
DAV:   8    -0.713956137262E+03    0.61702E-03   -0.11411E-03  7032   0.402E-01    0.312E-02
DAV:   9    -0.713956136961E+03    0.30063E-06   -0.24402E-04  6440   0.756E-02    0.136E-02
DAV:  10    -0.713956116948E+03    0.20013E-04   -0.99465E-06  2880   0.454E-02    0.115E-02
DAV:  11    -0.713956122161E+03   -0.52131E-05   -0.10662E-05  2880   0.349E-02
   1 F= -.71395612E+03 E0= -.71395612E+03  d E =-.677036-109
```

This is critic2's table, with the atoms in order of atomic number. Volumes are in bohr³, each of 0.14818 Å³. The last column has the valence electrons in each basin, and the columns cp, ncp and mult, which label the sites, aren't used. Nor are Pop and Lap, the sums of the whole density and its Laplacian, which the cusps spoil.

```
* Integrated atomic properties
# Integrable properties 1 to 4
# Id   cp   ncp   Name  Z   mult     Volume            Pop             Lap          electrons
  1    1    1      Ti   22  --   7.27185660E+01  1.93337069E+01 -6.23816604E-02  1.01629810E+01
  2    2    2      Ti   22  --   7.30919982E+01  2.11864683E+01 -3.70956066E-01  1.01614876E+01
  3    3    3      Ti   22  --   7.28064043E+01  1.96914387E+01  9.88067621E-01  1.01614987E+01
  4    4    4      Ti   22  --   7.26056437E+01  1.99630013E+01 -2.56713308E-01  1.01642409E+01
  5    5    5      Ti   22  --   7.26542182E+01  2.01408622E+01  7.95620099E-01  1.01630232E+01
  6    6    6      Ti   22  --   7.27728270E+01  1.94551034E+01  1.64936716E+00  1.01620838E+01
  7    7    7      Br   35  --   2.71872435E+02  3.39483977E+01  9.04216505E-01  7.46323081E+00
  8    8    8      Br   35  --   2.65426236E+02  3.45956313E+01  1.89633578E+00  7.43207130E+00
  9    9    9      Br   35  --   2.72751703E+02  4.46959233E+01  3.84910858E+00  7.42596186E+00
  10   10   10     Br   35  --   2.69573421E+02  3.50479861E+01 -4.40906458E-01  7.42413375E+00
  11   11   11     Br   35  --   2.75650968E+02  3.40371341E+01  5.41505928E-02  7.45784622E+00
  12   12   12     Br   35  --   2.71321007E+02  3.53788405E+01  1.27553477E+00  7.45658152E+00
  13   13   13     Br   35  --   2.75328481E+02  3.40205217E+01 -4.65025397E-01  7.45634434E+00
  14   14   14     Br   35  --   2.77150742E+02  3.39555808E+01 -2.49427353E-01  7.45911670E+00
  15   15   15     Br   35  --   2.75331863E+02  3.57474140E+01  7.53020544E-01  7.42726111E+00
  16   16   16     Br   35  --   2.69352901E+02  3.41718798E+01  7.15034748E-01  7.43590175E+00
  17   17   17     Br   35  --   2.68768101E+02  3.39098066E+01  1.95562039E+00  7.34403811E+00
  18   18   18     Br   35  --   2.77071704E+02  3.45949686E+01 -1.61718281E+00  7.46028500E+00
  19   19   19     Br   35  --   2.71597320E+02  3.42500711E+01 -1.31457128E+00  7.46061475E+00
  20   20   20     Br   35  --   2.70345506E+02  3.78995009E+01 -3.80170979E-01  7.46101966E+00
  21   21   21     Br   35  --   2.74468092E+02  3.79667725E+01  2.17494310E+00  7.46251180E+00
  22   22   22     Br   35  --   2.71169980E+02  3.44327623E+01 -7.54813596E-01  7.45701032E+00
  23   23   23     Br   35  --   2.77177247E+02  3.40091795E+01  2.23713098E-01  7.45987808E+00
  24   24   24     Br   35  --   2.69813396E+02  3.38566647E+01  2.93730681E-02  7.42782303E+00
  25   25   25     Br   35  --   2.66373041E+02  3.59801534E+01  4.61274663E-01  7.33469087E+00
  26   26   26     Br   35  --   2.74297354E+02  3.42041947E+01 -1.09827709E+00  7.45661073E+00
  27   27   27     Br   35  --   2.72970350E+02  3.39299113E+01 -2.61598347E+00  7.45893128E+00
  28   28   28     Br   35  --   2.70472151E+02  3.40255695E+01 -2.64115168E-01  7.45978043E+00
  29   29   29     Br   35  --   2.71849468E+02  3.44725254E+01 -5.72195189E-01  7.42811753E+00
  30   30   30     Br   35  --   2.76309110E+02  3.47679912E+01 -8.44331681E-01  7.46009482E+00
  31   31   31     Br   35  --   2.76981543E+02  4.01142436E+01 -5.35399841E+00  7.46286284E+00
  32   32   32     Br   35  --   2.67974503E+02  3.58141178E+01  1.56882031E-01  7.45853972E+00
  33   33   33     Br   35  --   2.73134536E+02  3.42215037E+01  1.96750556E-02  7.45659838E+00
  34   34   34     Br   35  --   2.68564352E+02  3.58979738E+01 -1.56308196E+00  7.45332407E+00
  35   35   35     Br   35  --   2.78188994E+02  4.13122117E+01 -6.75867685E-01  7.45851474E+00
  36   36   36     Br   35  --   2.75370202E+02  3.44303385E+01  9.15548155E-01  7.46069028E+00
  37   37   37     Br   35  --   2.70966308E+02  3.44471700E+01  1.98854404E+00  7.42112407E+00
  38   38   38     Br   35  --   2.77911995E+02  3.62712593E+01  9.26474660E-01  7.46235925E+00
  39   39   39     Br   35  --   2.69893730E+02  3.46584890E+01  8.76448251E-01  7.34916733E+00
  40   40   40     Br   35  --   2.65131949E+02  3.49555357E+01 -8.13871623E-01  7.35450371E+00
  41   41   41     Br   35  --   2.72817199E+02  3.50326949E+01  3.96554910E-01  7.46020321E+00
  42   42   42     Br   35  --   2.73359275E+02  4.26626340E+01 -3.58504853E+00  7.45691582E+00
  43   43   43     Sn   50  --   1.27459676E+02  4.72996602E+01 -1.92906468E-01  1.22841065E+01
  44   44   44     Sn   50  --   1.25540453E+02  4.79720657E+01  3.77106727E-01  1.22856125E+01
  45   45   45     Pb   82  --   1.60305931E+02  7.39266653E+01  1.09211629E-01  1.46303060E+01
------------------------------------------------------------------------------------------------
  Sum                            1.06566929E+04  1.57268652E+03 -5.04740000E-11  3.67999999E+02
```

critic2 took 15.3 s, reading the grids included, with 16 threads (AMD EPYC).

The basins hold 368.000 of the cell's 368 valence electrons, and fill 1579.16 of its 1579.16 Å³. An atom's charge is the valence count that the calculation gives it, less the electrons N in its basin. Its radius is that of a sphere of the basin's volume.

| Site | Atoms | Fractional position | Valence | N | Charge (e) | Volume (Å³) | Radius (Å) |
| --- | --- | --- | --- | --- | --- | --- | --- |
| Ti1 | 1 | 0.164 0.237 0.497 | 12 | 10.163 | +1.837 | 10.78 | 1.37 |
| Ti2 | 1 | 0.346 0.721 0.346 | 12 | 10.162 | +1.838 | 10.83 | 1.37 |
| Ti3 | 1 | 0.422 0.313 0.090 | 12 | 10.162 | +1.838 | 10.79 | 1.37 |
| Ti4 | 1 | 0.828 0.567 0.163 | 12 | 10.164 | +1.836 | 10.76 | 1.37 |
| Ti5 | 1 | 0.093 0.645 0.757 | 12 | 10.163 | +1.837 | 10.77 | 1.37 |
| Ti6 | 1 | 0.496 0.902 0.831 | 12 | 10.162 | +1.838 | 10.78 | 1.37 |
| Sn1 | 1 | 0.679 0.387 0.680 | 14 | 12.284 | +1.716 | 18.89 | 1.65 |
| Sn2 | 1 | 0.762 0.977 0.421 | 14 | 12.286 | +1.714 | 18.60 | 1.64 |
| Pb | 1 | 0.010 0.052 0.018 | 16 | 14.630 | +1.370 | 23.75 | 1.78 |
| Br1 | 1 | 0.196 0.088 0.407 | 7 | 7.463 | -0.463 | 40.29 | 2.13 |
| Br2 | 1 | 0.789 0.821 0.326 | 7 | 7.432 | -0.432 | 39.33 | 2.11 |
| Br3 | 1 | 0.528 0.006 0.480 | 7 | 7.426 | -0.426 | 40.42 | 2.13 |
| Br4 | 1 | 0.866 0.915 0.566 | 7 | 7.424 | -0.424 | 39.95 | 2.12 |
| Br5 | 1 | 0.367 0.313 0.502 | 7 | 7.458 | -0.458 | 40.85 | 2.14 |
| Br6 | 1 | 0.189 0.827 0.654 | 7 | 7.457 | -0.457 | 40.21 | 2.13 |
| Br7 | 1 | 0.447 0.658 0.483 | 7 | 7.456 | -0.456 | 40.80 | 2.14 |
| Br8 | 1 | 0.049 0.152 0.661 | 7 | 7.459 | -0.459 | 41.07 | 2.14 |
| Br9 | 1 | 0.782 0.578 0.571 | 7 | 7.427 | -0.427 | 40.80 | 2.14 |
| Br10 | 1 | 0.699 0.237 0.579 | 7 | 7.436 | -0.436 | 39.91 | 2.12 |
| Br11 | 1 | 0.766 0.080 0.077 | 7 | 7.344 | -0.344 | 39.83 | 2.12 |
| Br12 | 1 | 0.378 0.057 0.756 | 7 | 7.460 | -0.460 | 41.06 | 2.14 |
| Br13 | 1 | 0.860 0.419 0.073 | 7 | 7.461 | -0.461 | 40.25 | 2.13 |
| Br14 | 1 | 0.448 0.165 0.000 | 7 | 7.461 | -0.461 | 40.06 | 2.12 |
| Br15 | 1 | 0.200 0.338 0.146 | 7 | 7.463 | -0.463 | 40.67 | 2.13 |
| Br16 | 1 | 0.519 0.254 0.229 | 7 | 7.457 | -0.457 | 40.18 | 2.12 |
| Br17 | 1 | 0.031 0.642 0.170 | 7 | 7.460 | -0.460 | 41.07 | 2.14 |
| Br18 | 1 | 0.864 0.169 0.312 | 7 | 7.428 | -0.428 | 39.98 | 2.12 |
| Br19 | 1 | 0.127 0.982 0.164 | 7 | 7.335 | -0.335 | 39.47 | 2.11 |
| Br20 | 1 | 0.710 0.483 0.326 | 7 | 7.457 | -0.457 | 40.65 | 2.13 |
| Br21 | 1 | 0.443 0.903 0.244 | 7 | 7.459 | -0.459 | 40.45 | 2.13 |
| Br22 | 1 | 0.369 0.578 0.252 | 7 | 7.460 | -0.460 | 40.08 | 2.12 |
| Br23 | 1 | 0.445 0.415 0.740 | 7 | 7.428 | -0.428 | 40.28 | 2.13 |
| Br24 | 1 | 0.047 0.392 0.420 | 7 | 7.460 | -0.460 | 40.94 | 2.14 |
| Br25 | 1 | 0.528 0.755 0.739 | 7 | 7.463 | -0.463 | 41.04 | 2.14 |
| Br26 | 1 | 0.119 0.498 0.666 | 7 | 7.458 | -0.458 | 39.71 | 2.12 |
| Br27 | 1 | 0.871 0.668 0.814 | 7 | 7.457 | -0.457 | 40.47 | 2.13 |
| Br28 | 1 | 0.192 0.588 0.894 | 7 | 7.453 | -0.453 | 39.80 | 2.12 |
| Br29 | 1 | 0.699 0.978 0.836 | 7 | 7.458 | -0.458 | 41.22 | 2.14 |
| Br30 | 1 | 0.521 0.494 0.987 | 7 | 7.461 | -0.461 | 40.81 | 2.14 |
| Br31 | 1 | 0.786 0.321 0.824 | 7 | 7.421 | -0.421 | 40.15 | 2.12 |
| Br32 | 1 | 0.382 0.815 0.995 | 7 | 7.462 | -0.462 | 41.18 | 2.14 |
| Br33 | 1 | 0.114 0.251 0.903 | 7 | 7.349 | -0.349 | 39.99 | 2.12 |
| Br34 | 1 | 0.032 0.898 0.911 | 7 | 7.354 | -0.354 | 39.29 | 2.11 |
| Br35 | 1 | 0.124 0.743 0.406 | 7 | 7.460 | -0.460 | 40.43 | 2.13 |
| Br36 | 1 | 0.712 0.722 0.086 | 7 | 7.457 | -0.457 | 40.51 | 2.13 |

For an error bar the charges were found again in r²SCAN with lighter settings: 500 eV, a 1×1×1 mesh, a grid of 128×144×180 points and no rVV10.

```
* Integrated atomic properties
# Integrable properties 1 to 4
# Id   cp   ncp   Name  Z   mult     Volume            Pop             Lap          electrons
  1    1    1      Ti   22  --   7.28063878E+01  1.99636490E+01 -4.13981825E-01  1.01658952E+01
  2    2    2      Ti   22  --   7.32439155E+01  1.93020070E+01  6.62784474E-02  1.01641017E+01
  3    3    3      Ti   22  --   7.29046917E+01  2.26958664E+01  5.60571582E-01  1.01635365E+01
  4    4    4      Ti   22  --   7.26880303E+01  1.99366970E+01  1.01053770E-01  1.01670626E+01
  5    5    5      Ti   22  --   7.27320490E+01  2.35531656E+01  1.04589165E+00  1.01655408E+01
  6    6    6      Ti   22  --   7.28496539E+01  1.90637353E+01  9.73557020E-02  1.01643938E+01
  7    7    7      Br   35  --   2.71794264E+02  3.50208371E+01  1.17749382E+01  7.46298023E+00
  8    8    8      Br   35  --   2.65260926E+02  3.52126486E+01 -7.65675379E+00  7.43049221E+00
  9    9    9      Br   35  --   2.72741434E+02  3.38283827E+01  2.04617287E+00  7.42381052E+00
  10   10   10     Br   35  --   2.69534438E+02  3.53130586E+01 -6.28757690E-01  7.42323983E+00
  11   11   11     Br   35  --   2.75545402E+02  3.47198802E+01  1.52591458E+00  7.45712488E+00
  12   12   12     Br   35  --   2.71397828E+02  3.81324704E+01 -1.05784014E+01  7.45782528E+00
  13   13   13     Br   35  --   2.75480392E+02  3.67802428E+01 -2.64021831E+00  7.45586131E+00
  14   14   14     Br   35  --   2.77264962E+02  3.80342364E+01  3.01128721E-01  7.45690970E+00
  15   15   15     Br   35  --   2.75097800E+02  3.59737143E+01  9.87736492E-01  7.42556179E+00
  16   16   16     Br   35  --   2.69135899E+02  3.39385160E+01  2.35925737E+00  7.43412806E+00
  17   17   17     Br   35  --   2.68650533E+02  3.42179216E+01 -1.10836255E+00  7.34028040E+00
  18   18   18     Br   35  --   2.77066473E+02  3.49216205E+01 -7.93620315E-01  7.46080197E+00
  19   19   19     Br   35  --   2.71581026E+02  3.47787679E+01  8.75873484E-03  7.46126630E+00
  20   20   20     Br   35  --   2.70315903E+02  3.49405044E+01 -8.91988416E-01  7.46125806E+00
  21   21   21     Br   35  --   2.74566231E+02  3.39378338E+01 -3.97165274E-01  7.46209988E+00
  22   22   22     Br   35  --   2.71274086E+02  3.38266118E+01 -8.40106656E-01  7.45632767E+00
  23   23   23     Br   35  --   2.77147568E+02  3.39092116E+01 -4.23731773E+00  7.46003782E+00
  24   24   24     Br   35  --   2.69757602E+02  3.39417375E+01  2.27835711E-01  7.42690784E+00
  25   25   25     Br   35  --   2.66253116E+02  3.37503087E+01  1.47057037E+00  7.33256380E+00
  26   26   26     Br   35  --   2.74398169E+02  3.39247177E+01  7.47375505E-01  7.45584302E+00
  27   27   27     Br   35  --   2.72892916E+02  3.79916758E+01  2.31998635E-01  7.46027476E+00
  28   28   28     Br   35  --   2.70393333E+02  3.39618641E+01 -4.20870362E-01  7.46008873E+00
  29   29   29     Br   35  --   2.71826809E+02  3.75075653E+01 -6.63624517E-01  7.42479067E+00
  30   30   30     Br   35  --   2.76315455E+02  3.40082446E+01  8.51753180E+00  7.45987005E+00
  31   31   31     Br   35  --   2.76948899E+02  3.40291833E+01  9.08311747E-01  7.46355570E+00
  32   32   32     Br   35  --   2.68013978E+02  3.47816128E+01  1.89817493E+00  7.45940964E+00
  33   33   33     Br   35  --   2.73321071E+02  3.39062502E+01  1.24261473E-01  7.45747322E+00
  34   34   34     Br   35  --   2.68674979E+02  3.38765594E+01 -9.40643305E-01  7.45499405E+00
  35   35   35     Br   35  --   2.78134550E+02  3.38490877E+01  3.19010153E-01  7.45843095E+00
  36   36   36     Br   35  --   2.75267561E+02  3.39863018E+01 -1.73103469E+00  7.46029084E+00
  37   37   37     Br   35  --   2.70943120E+02  3.39436700E+01 -5.01162996E-01  7.41941746E+00
  38   38   38     Br   35  --   2.78088078E+02  3.41064521E+01  8.94283038E-02  7.46062509E+00
  39   39   39     Br   35  --   2.69699852E+02  3.37315786E+01  1.10708369E-01  7.34903062E+00
  40   40   40     Br   35  --   2.64893225E+02  3.60035708E+01 -7.64963741E-01  7.35275927E+00
  41   41   41     Br   35  --   2.72950168E+02  7.82800043E+01  1.11261570E+00  7.46037542E+00
  42   42   42     Br   35  --   2.73443361E+02  3.43626037E+01 -1.01269707E+00  7.45753454E+00
  43   43   43     Sn   50  --   1.27534781E+02  4.69398492E+01 -6.55494292E-01  1.22861682E+01
  44   44   44     Sn   50  --   1.25552764E+02  4.56054870E+01  4.41802613E-01  1.22887923E+01
  45   45   45     Pb   82  --   1.60309201E+02  7.35955464E+01 -1.97518464E-01  1.46302688E+01
------------------------------------------------------------------------------------------------
  Sum                            1.06566929E+04  1.58808545E+03 -2.11600182E-11  3.68000001E+02
```

critic2 took 13.7 s, reading the grids included, with 16 threads (Intel(R) Xeon(R) Processor).

Then they were found with those settings in the hybrid HSE06.

```
       N       E                     dE             d eps       ncg     rms          rms(c)
DAV:   1    -0.215226682872E+03   -0.21523E+03   -0.83114E+00   752   0.239E+01    0.334E+00
DAV:   2    -0.214987264281E+03    0.23942E+00   -0.91236E-01   864   0.639E+00    0.157E+00
DAV:   3    -0.215008691144E+03   -0.21427E-01   -0.24477E-01   816   0.332E+00    0.119E+00
DAV:   4    -0.214993191529E+03    0.15500E-01   -0.47725E-02   816   0.152E+00    0.791E-01
DAV:   5    -0.214985696356E+03    0.74952E-02   -0.15083E-02   592   0.966E-01    0.507E-01
DAV:   6    -0.214986826429E+03   -0.11301E-02   -0.20620E-02   672   0.511E-01    0.377E-01
DAV:   7    -0.214985909008E+03    0.91742E-03   -0.96525E-04   384   0.466E-01    0.267E-01
DAV:   8    -0.214985965471E+03   -0.56463E-04   -0.97593E-04   272   0.246E-01    0.207E-01
DAV:   9    -0.214985931114E+03    0.34357E-04   -0.77655E-04   272   0.380E-01    0.150E-01
DAV:  10    -0.214985976318E+03   -0.45204E-04   -0.80205E-04   272   0.217E-01    0.115E-01
DAV:  11    -0.214986041115E+03   -0.64797E-04   -0.55772E-04   272   0.324E-01    0.840E-02
DAV:  12    -0.214986099333E+03   -0.58218E-04   -0.49914E-04   272   0.209E-01    0.667E-02
DAV:  13    -0.214986153229E+03   -0.53896E-04   -0.40293E-04   272   0.283E-01    0.479E-02
DAV:  14    -0.214986200478E+03   -0.47249E-04   -0.36204E-04   272   0.190E-01
   1 F= -.21498620E+03 E0= -.21498620E+03  d E =-.170330E-31
```

```
* Integrated atomic properties
# Integrable properties 1 to 4
# Id   cp   ncp   Name  Z   mult     Volume            Pop             Lap          electrons
  1    1    1      Ti   22  --   7.24498887E+01  1.99060487E+01 -4.78431015E-01  1.01088388E+01
  2    2    2      Ti   22  --   7.28684467E+01  1.92443273E+01  3.07949791E-01  1.01068093E+01
  3    3    3      Ti   22  --   7.25332801E+01  2.26380287E+01  5.08384870E-01  1.01065971E+01
  4    4    4      Ti   22  --   7.23338023E+01  1.98790908E+01  7.78363785E-02  1.01102070E+01
  5    5    5      Ti   22  --   7.23769972E+01  2.34970652E+01  6.05870992E-01  1.01086665E+01
  6    6    6      Ti   22  --   7.25003351E+01  1.90068214E+01  1.02355482E-01  1.01077636E+01
  7    7    7      Br   35  --   2.71939805E+02  3.50349268E+01  1.21908078E+01  7.47725146E+00
  8    8    8      Br   35  --   2.65283395E+02  3.52158437E+01 -7.52681175E+00  7.43379838E+00
  9    9    9      Br   35  --   2.72781269E+02  3.38319253E+01  2.04810604E+00  7.42728682E+00
  10   10   10     Br   35  --   2.69523606E+02  3.53160943E+01 -6.92866149E-01  7.42623548E+00
  11   11   11     Br   35  --   2.75721295E+02  3.47336905E+01  1.49364639E+00  7.47111167E+00
  12   12   12     Br   35  --   2.71440415E+02  3.81468458E+01 -1.02476083E+01  7.47193333E+00
  13   13   13     Br   35  --   2.75692974E+02  3.67941051E+01 -2.84927600E+00  7.46977734E+00
  14   14   14     Br   35  --   2.77538505E+02  3.80484318E+01  2.57468529E-01  7.47150407E+00
  15   15   15     Br   35  --   2.75255697E+02  3.59772331E+01  9.73628769E-01  7.42917093E+00
  16   16   16     Br   35  --   2.69245016E+02  3.39415300E+01  2.35943122E+00  7.43717891E+00
  17   17   17     Br   35  --   2.69225825E+02  3.42266654E+01 -1.13802742E+00  7.34885139E+00
  18   18   18     Br   35  --   2.77267068E+02  3.49348422E+01 -7.31272806E-01  7.47395194E+00
  19   19   19     Br   35  --   2.71706488E+02  3.47927705E+01  5.84450588E-02  7.47511735E+00
  20   20   20     Br   35  --   2.70474466E+02  3.49552314E+01 -7.19287580E-01  7.47539570E+00
  21   21   21     Br   35  --   2.74692915E+02  3.39518600E+01 -4.10980961E-01  7.47552051E+00
  22   22   22     Br   35  --   2.71433652E+02  3.38411803E+01 -9.16442185E-01  7.47023758E+00
  23   23   23     Br   35  --   2.77344905E+02  3.39232510E+01 -4.53888374E+00  7.47394946E+00
  24   24   24     Br   35  --   2.69850529E+02  3.39451353E+01  2.52620282E-01  7.43041235E+00
  25   25   25     Br   35  --   2.66779620E+02  3.37581623E+01  1.56285298E+00  7.34023873E+00
  26   26   26     Br   35  --   2.74557652E+02  3.39388276E+01  7.47572076E-01  7.46983458E+00
  27   27   27     Br   35  --   2.73059532E+02  3.80062660E+01  1.51171876E-01  7.47490805E+00
  28   28   28     Br   35  --   2.70426656E+02  3.39761654E+01 -3.64740743E-01  7.47413352E+00
  29   29   29     Br   35  --   2.71892835E+02  3.75114249E+01 -6.18394957E-01  7.42842003E+00
  30   30   30     Br   35  --   2.76459375E+02  3.40218202E+01  8.32718150E+00  7.47374420E+00
  31   31   31     Br   35  --   2.77181522E+02  3.40428665E+01  9.03787644E-01  7.47707307E+00
  32   32   32     Br   35  --   2.68070515E+02  3.47958946E+01  2.18882653E+00  7.47361511E+00
  33   33   33     Br   35  --   2.73462436E+02  3.39207060E+01  1.08642688E-01  7.47186176E+00
  34   34   34     Br   35  --   2.68717890E+02  3.38908584E+01 -9.33679209E-01  7.46903301E+00
  35   35   35     Br   35  --   2.78369895E+02  3.38624332E+01  3.38559762E-01  7.47185204E+00
  36   36   36     Br   35  --   2.75415017E+02  3.40007166E+01 -1.74260400E+00  7.47395121E+00
  37   37   37     Br   35  --   2.71048297E+02  3.39468072E+01 -5.00280393E-01  7.42256260E+00
  38   38   38     Br   35  --   2.78290872E+02  3.41207684E+01  1.25244806E-01  7.47477780E+00
  39   39   39     Br   35  --   2.70192040E+02  3.37403021E+01  1.18695584E-01  7.35749445E+00
  40   40   40     Br   35  --   2.65315082E+02  3.60123943E+01 -6.66136654E-01  7.36125358E+00
  41   41   41     Br   35  --   2.73102282E+02  7.82941254E+01  8.86891963E-01  7.47454763E+00
  42   42   42     Br   35  --   2.73570481E+02  3.43765330E+01 -1.00068022E+00  7.47122703E+00
  43   43   43     Sn   50  --   1.26866569E+02  4.69301849E+01 -6.87073856E-01  1.22767970E+01
  44   44   44     Sn   50  --   1.24929853E+02  4.55959998E+01  3.89708150E-01  1.22795465E+01
  45   45   45     Pb   82  --   1.57503883E+02  7.35604960E+01 -3.22209172E-01  1.45955623E+01
------------------------------------------------------------------------------------------------
  Sum                            1.06566929E+04  1.58808670E+03 -3.18952642E-11  3.68000001E+02
```

The error bar is the root of the sum of the squares of the two changes in each element's mean. It covers the settings and the choice between these two functionals, and not the choice of how to divide space.

| Element | First run (e) | Lighter settings (e) | HSE06 (e) | ± |
| --- | --- | --- | --- | --- |
| Ti | +1.837 | +1.835 | +1.892 | 0.057 |
| Sn | +1.715 | +1.713 | +1.722 | 0.010 |
| Pb | +1.370 | +1.370 | +1.404 | 0.035 |
| Br | -0.440 | -0.439 | -0.450 | 0.011 |

Hirshfeld's rule divides space otherwise. It shares the density at each point among the atoms in proportion to their free, neutral densities, and usually gives smaller charges. Here it was applied to the smooth valence density of the first run.

```
* Integrated atomic properties
# Integrable properties 1 to 4
# Id   cp   ncp   Name  Z   mult     Volume            Pop             Lap          electrons
  1    1    1      Ti   22  --   2.22991425E+02  2.08801204E+01  2.51703282E+00  1.16481593E+01
  2    2    2      Ti   22  --   2.22597646E+02  2.27298056E+01  2.49071609E+00  1.16436285E+01
  3    3    3      Ti   22  --   2.21635857E+02  2.12379887E+01  2.52659726E+00  1.16467834E+01
  4    4    4      Ti   22  --   2.19867864E+02  2.15085122E+01  2.51798840E+00  1.16484437E+01
  5    5    5      Ti   22  --   2.17924304E+02  2.16872628E+01  2.51690658E+00  1.16479686E+01
  6    6    6      Ti   22  --   2.24531953E+02  2.10025615E+01  2.53991798E+00  1.16483853E+01
  7    7    7      Br   35  --   2.35183919E+02  3.35667835E+01 -6.20653116E-01  7.09679416E+00
  8    8    8      Br   35  --   2.33444000E+02  3.42550112E+01 -5.34641349E-01  7.09850245E+00
  9    9    9      Br   35  --   2.40914543E+02  4.43622601E+01 -5.13611451E-01  7.09909481E+00
  10   10   10     Br   35  --   2.38687297E+02  3.47152161E+01 -5.04351532E-01  7.09821232E+00
  11   11   11     Br   35  --   2.39987561E+02  3.36600454E+01 -5.98936850E-01  7.09602621E+00
  12   12   12     Br   35  --   2.35199944E+02  3.49936948E+01 -6.24857366E-01  7.08669758E+00
  13   13   13     Br   35  --   2.39539228E+02  3.36432418E+01 -5.99260711E-01  7.09440361E+00
  14   14   14     Br   35  --   2.42360954E+02  3.35804631E+01 -5.91648838E-01  7.09924821E+00
  15   15   15     Br   35  --   2.44579093E+02  3.54229497E+01 -4.83824548E-01  7.10952507E+00
  16   16   16     Br   35  --   2.37476131E+02  3.38362375E+01 -5.18423574E-01  7.10718029E+00
  17   17   17     Br   35  --   2.41436092E+02  3.36691599E+01 -3.84730158E-01  7.10774335E+00
  18   18   18     Br   35  --   2.40691936E+02  3.42157791E+01 -6.11042923E-01  7.09637989E+00
  19   19   19     Br   35  --   2.35148935E+02  3.38681674E+01 -6.18413153E-01  7.09395889E+00
  20   20   20     Br   35  --   2.33586314E+02  3.75137006E+01 -6.39392982E-01  7.09059800E+00
  21   21   21     Br   35  --   2.37490777E+02  3.75827785E+01 -6.24371809E-01  7.09380931E+00
  22   22   22     Br   35  --   2.35865143E+02  3.40510666E+01 -6.14514077E-01  7.09059729E+00
  23   23   23     Br   35  --   2.41192277E+02  3.36296009E+01 -6.03535089E-01  7.09547341E+00
  24   24   24     Br   35  --   2.39063684E+02  3.35255512E+01 -5.02257739E-01  7.10356958E+00
  25   25   25     Br   35  --   2.38617651E+02  3.57395401E+01 -3.94907538E-01  7.09852804E+00
  26   26   26     Br   35  --   2.39919809E+02  3.38264237E+01 -5.97104207E-01  7.09411570E+00
  27   27   27     Br   35  --   2.37469061E+02  3.35508548E+01 -6.00565352E-01  7.09498844E+00
  28   28   28     Br   35  --   2.32068048E+02  3.36337663E+01 -6.46931950E-01  7.08347140E+00
  29   29   29     Br   35  --   2.40432707E+02  3.41428624E+01 -4.96891299E-01  7.10519775E+00
  30   30   30     Br   35  --   2.39446406E+02  3.43862945E+01 -6.17204224E-01  7.09368351E+00
  31   31   31     Br   35  --   2.40488112E+02  3.97362637E+01 -6.17038652E-01  7.10006661E+00
  32   32   32     Br   35  --   2.31008682E+02  3.54250395E+01 -6.43930948E-01  7.08487962E+00
  33   33   33     Br   35  --   2.37542556E+02  3.38383520E+01 -6.13808907E-01  7.08869948E+00
  34   34   34     Br   35  --   2.33392430E+02  3.55131551E+01 -6.22639098E-01  7.08386106E+00
  35   35   35     Br   35  --   2.42644569E+02  4.09380706E+01 -6.01867278E-01  7.09964112E+00
  36   36   36     Br   35  --   2.38570060E+02  3.40474238E+01 -6.19136124E-01  7.09306317E+00
  37   37   37     Br   35  --   2.40146357E+02  3.41202279E+01 -4.93330133E-01  7.10103429E+00
  38   38   38     Br   35  --   2.41771705E+02  3.58909810E+01 -6.09803633E-01  7.09727276E+00
  39   39   39     Br   35  --   2.41372072E+02  3.44131492E+01 -3.96028041E-01  7.10816995E+00
  40   40   40     Br   35  --   2.34876070E+02  3.46970990E+01 -4.41290190E-01  7.10074636E+00
  41   41   41     Br   35  --   2.37317028E+02  3.46527347E+01 -6.01601607E-01  7.09543083E+00
  42   42   42     Br   35  --   2.37348103E+02  4.22804103E+01 -6.26840878E-01  7.09001349E+00
  43   43   43     Sn   50  --   2.45076257E+02  4.85849370E+01  1.90220277E+00  1.35424161E+01
  44   44   44     Sn   50  --   2.40529373E+02  4.92608379E+01  1.91365636E+00  1.35472529E+01
  45   45   45     Pb   82  --   2.65258952E+02  7.48701428E+01  1.50436907E+00  1.55562836E+01
------------------------------------------------------------------------------------------------
  Sum                            1.06566929E+04  1.57268652E+03 -1.41525280E-09  3.67999999E+02
```

critic2 took 19.9 s, reading the grids included, with 16 threads (AMD EPYC).

| Element | Valence | Mean N | Hirshfeld charge (e) | Bader charge (e) |
| --- | --- | --- | --- | --- |
| Ti | 12 | 11.647 | +0.353 | +1.837 |
| Sn | 14 | 13.545 | +0.455 | +1.715 |
| Pb | 16 | 15.556 | +0.444 | +1.370 |
| Br | 7 | 7.096 | -0.096 | -0.440 |

The nominal charges are oxidation states that were assumed with the composition, and not calculated, so they need not be this structure's. Against them the mean Bader charges are Ti +1.84 for +4 (46%), Sn +1.72 for +4 (43%), Pb +1.37 for +4 (34%) and Br -0.44 for -1 (44%).

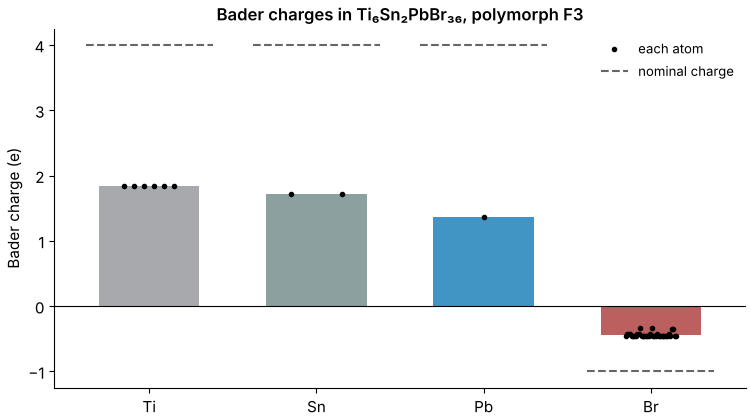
Ordering F3-28 (P1). The Bader charge of each atom (dots) and each element's mean (bars), with the assumed nominal charges (dashed).

Neighbours are pairs with no third atom in the sphere that they span, and within 1.2 times either atom's nearest distance, with each distance scaled by the two covalent radii. A contact with under a fifth of the density of the densest one between the same elements is left out, as is one whose line dips twice. Along each pair's straight line the density of all electrons was interpolated, and its least value found. That lies close to the bond critical point of an unbent bond. It is low where closed shells touch, and higher where electrons are shared. Its place divides the distance into two radii.

| Pair | Distance (Å) | In the cell | Least density (e/Å³) | First radius (Å) | Second radius (Å) |
| --- | --- | --- | --- | --- | --- |
| Ti2–Br7 | 2.319 | 1 | 0.616 | 1.07 | 1.25 |
| Ti1–Br5 | 2.320 | 1 | 0.615 | 1.07 | 1.25 |
| Ti2–Br22 | 2.320 | 1 | 0.614 | 1.07 | 1.25 |
| Ti4–Br20 | 2.320 | 1 | 0.615 | 1.07 | 1.25 |
| Ti5–Br28 | 2.320 | 1 | 0.616 | 1.07 | 1.25 |
| Ti6–Br29 | 2.320 | 1 | 0.615 | 1.07 | 1.25 |
| Ti1–Br8 | 2.321 | 1 | 0.615 | 1.07 | 1.25 |
| Ti3–Br30 | 2.321 | 1 | 0.613 | 1.07 | 1.25 |
| Ti4–Br36 | 2.321 | 1 | 0.614 | 1.07 | 1.25 |
| Ti1–Br24 | 2.322 | 1 | 0.613 | 1.07 | 1.25 |
| Ti3–Br16 | 2.322 | 1 | 0.614 | 1.07 | 1.25 |
| Ti3–Br15 | 2.322 | 1 | 0.613 | 1.07 | 1.25 |
| Ti5–Br26 | 2.322 | 1 | 0.612 | 1.07 | 1.25 |
| Ti6–Br12 | 2.322 | 1 | 0.614 | 1.07 | 1.25 |
| Ti2–Br35 | 2.323 | 1 | 0.612 | 1.07 | 1.25 |
| Ti3–Br14 | 2.323 | 1 | 0.611 | 1.07 | 1.25 |
| Ti4–Br13 | 2.323 | 1 | 0.611 | 1.07 | 1.25 |
| Ti5–Br6 | 2.323 | 1 | 0.611 | 1.07 | 1.25 |
| Ti5–Br27 | 2.323 | 1 | 0.612 | 1.07 | 1.25 |
| Ti6–Br32 | 2.323 | 1 | 0.611 | 1.07 | 1.25 |
| Ti4–Br17 | 2.324 | 1 | 0.611 | 1.07 | 1.25 |
| Ti1–Br1 | 2.325 | 1 | 0.608 | 1.05 | 1.28 |
| Ti2–Br21 | 2.325 | 1 | 0.608 | 1.05 | 1.28 |
| Ti6–Br25 | 2.325 | 1 | 0.610 | 1.07 | 1.26 |
| Sn1–Br31 | 2.451 | 1 | 0.572 | 1.15 | 1.30 |
| Sn2–Br4 | 2.453 | 1 | 0.570 | 1.15 | 1.30 |
| Sn2–Br2 | 2.453 | 1 | 0.569 | 1.15 | 1.30 |
| Sn1–Br10 | 2.454 | 1 | 0.568 | 1.15 | 1.30 |
| Sn2–Br18 | 2.454 | 1 | 0.569 | 1.15 | 1.30 |
| Sn1–Br9 | 2.455 | 1 | 0.568 | 1.15 | 1.30 |
| Sn2–Br3 | 2.455 | 1 | 0.568 | 1.15 | 1.30 |
| Sn1–Br23 | 2.457 | 1 | 0.566 | 1.15 | 1.30 |
| Pb–Br19 | 2.547 | 1 | 0.523 | 1.27 | 1.27 |
| Pb–Br34 | 2.548 | 1 | 0.522 | 1.25 | 1.30 |
| Pb–Br11 | 2.552 | 1 | 0.519 | 1.25 | 1.30 |
| Pb–Br33 | 2.552 | 1 | 0.518 | 1.25 | 1.30 |

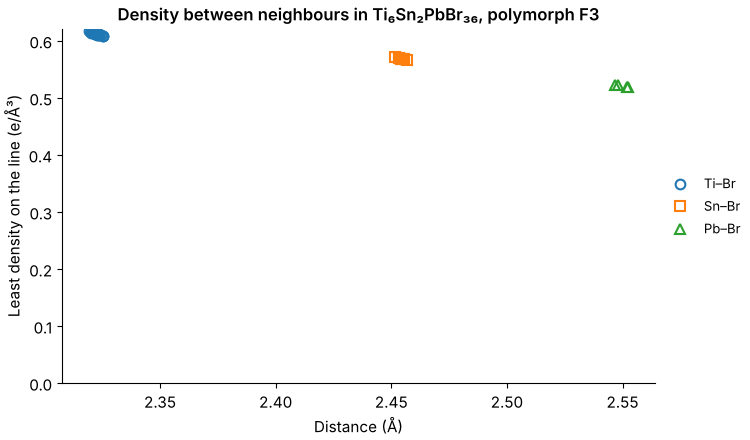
Ordering F3-28 (P1). The least electron density on the straight line between each pair of neighbours, against their distance.

This is the density in e/Å³ along the densest contact of each pair of elements, against the share of the way from the first atom to the second.

| Share | Ti–Br, 2.32 Å | Sn–Br, 2.45 Å | Pb–Br, 2.55 Å |
| --- | --- | --- | --- |
| 0.15 | 10.3 | 25.5 | 29.9 |
| 0.20 | 6.96 | 13.4 | 13.2 |
| 0.25 | 3.85 | 5.52 | 5.83 |
| 0.30 | 1.97 | 2.26 | 2.56 |
| 0.35 | 1.07 | 1.08 | 1.26 |
| 0.40 | 0.711 | 0.688 | 0.748 |
| 0.45 | 0.617 | 0.578 | 0.563 |
| 0.50 | 0.658 | 0.586 | 0.523 |
| 0.55 | 0.785 | 0.667 | 0.573 |
| 0.60 | 0.984 | 0.817 | 0.703 |
| 0.65 | 1.26 | 1.04 | 0.91 |
| 0.70 | 1.68 | 1.38 | 1.23 |
| 0.75 | 2.75 | 2.17 | 1.9 |
| 0.80 | 7.42 | 5.57 | 4.61 |
| 0.85 | 29.1 | 22.9 | 19.2 |

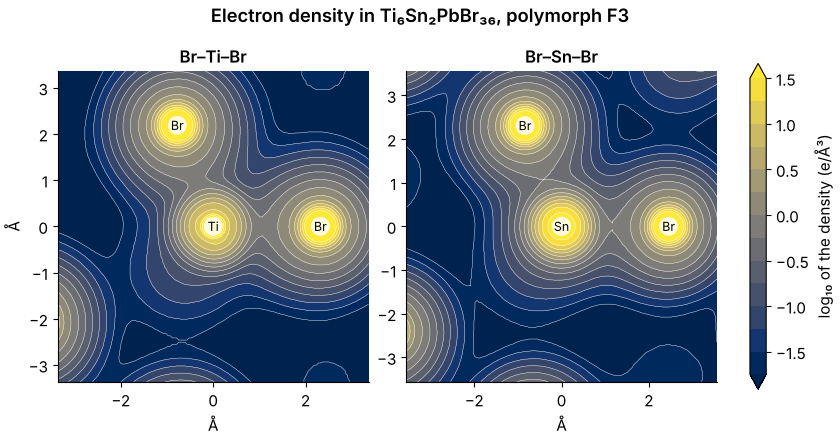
Ordering F3-28 (P1). The density of all electrons in planes through Br–Ti–Br and Br–Sn–Br, with contours a quarter of a decade apart. Atoms within 0.35 Å of a plane are labelled.

The electron localisation function, ELF, is near 1 where electrons pair, 0.5 in a uniform gas, and near 0 between closed shells. It was found from the smooth valence orbitals on a grid of 64×70×84 points, so it is only qualitative near a nucleus, and means nothing inside the cores. These are its values along the same lines.

| Share | Ti–Br | Sn–Br | Pb–Br |
| --- | --- | --- | --- |
| 0.25 | 0.76 | 0.11 | 0.15 |
| 0.30 | 0.58 | 0.22 | 0.25 |
| 0.35 | 0.35 | 0.30 | 0.36 |
| 0.40 | 0.25 | 0.33 | 0.38 |
| 0.45 | 0.35 | 0.41 | 0.36 |
| 0.50 | 0.57 | 0.57 | 0.45 |
| 0.55 | 0.74 | 0.72 | 0.61 |
| 0.60 | 0.82 | 0.78 | 0.72 |
| 0.65 | 0.84 | 0.79 | 0.76 |
| 0.70 | 0.82 | 0.77 | 0.76 |
| 0.75 | 0.78 | 0.72 | 0.72 |

| Pair | Mean ELF where the density is least |
| --- | --- |
| Ti–Br | 0.38 |
| Sn–Br | 0.47 |
| Pb–Br | 0.43 |

Its maxima above 0.6 that lie over 0.45 Å from every nucleus mark bonding pairs, lone pairs, or the closed outer shell of an anion or a cation. One this close to a heavy atom can lie inside its core. In a void with almost no density the function is unreliable. Those over 0.5 Å beyond the nearest atom's covalent radius aren't listed. This is the highest beside each site.

| Nearest site | ELF | Fractional position | Distance (Å) | Next nearest | Its distance (Å) |
| --- | --- | --- | --- | --- | --- |
| Br19 | 0.92 | 0.062 0.971 0.214 | 0.85 | Pb | 2.83 |
| Br11 | 0.91 | 0.734 0.057 0.036 | 0.82 | Pb | 2.84 |
| Br34 | 0.91 | 0.984 0.843 0.952 | 0.83 | Pb | 2.80 |
| Br33 | 0.91 | 0.156 0.271 0.940 | 0.83 | Pb | 2.81 |
| Br31 | 0.91 | 0.812 0.386 0.833 | 0.85 | Sn1 | 2.78 |
| Br3 | 0.91 | 0.516 0.071 0.440 | 0.85 | Sn2 | 2.76 |
| Br23 | 0.91 | 0.406 0.371 0.714 | 0.83 | Sn1 | 2.78 |
| Br9 | 0.91 | 0.781 0.571 0.512 | 0.84 | Sn1 | 2.77 |
| Br2 | 0.91 | 0.719 0.814 0.310 | 0.82 | Sn2 | 2.79 |
| Br10 | 0.91 | 0.672 0.171 0.619 | 0.83 | Sn1 | 2.81 |
| Br4 | 0.91 | 0.938 0.957 0.548 | 0.85 | Sn2 | 2.78 |
| Br18 | 0.91 | 0.812 0.186 0.274 | 0.83 | Sn2 | 2.72 |
| Br25 | 0.90 | 0.562 0.771 0.679 | 0.82 | Ti6 | 2.84 |
| Br13 | 0.90 | 0.797 0.386 0.060 | 0.84 | Ti4 | 2.86 |
| Br1 | 0.90 | 0.219 0.114 0.345 | 0.82 | Ti1 | 2.77 |
| Br24 | 0.90 | 0.969 0.386 0.429 | 0.80 | Ti1 | 2.82 |
| Br17 | 0.90 | 0.078 0.686 0.119 | 0.82 | Ti4 | 2.84 |
| Br28 | 0.90 | 0.156 0.586 0.952 | 0.81 | Ti5 | 2.86 |
| Br14 | 0.90 | 0.484 0.186 0.940 | 0.81 | Ti3 | 2.79 |
| Br36 | 0.90 | 0.750 0.771 0.036 | 0.81 | Ti4 | 2.81 |
| Br29 | 0.90 | 0.750 0.014 0.786 | 0.81 | Ti6 | 2.84 |
| Br35 | 0.90 | 0.078 0.686 0.440 | 0.81 | Ti2 | 2.82 |
| Br7 | 0.90 | 0.438 0.700 0.524 | 0.82 | Ti2 | 2.78 |
| Br20 | 0.90 | 0.641 0.443 0.333 | 0.84 | Ti4 | 2.82 |
| Br22 | 0.90 | 0.328 0.514 0.274 | 0.81 | Ti2 | 2.82 |
| Br16 | 0.90 | 0.594 0.271 0.226 | 0.80 | Ti3 | 2.83 |
| Br5 | 0.90 | 0.422 0.343 0.452 | 0.80 | Ti1 | 2.85 |
| Br12 | 0.90 | 0.297 0.057 0.774 | 0.83 | Ti6 | 2.84 |
| Br30 | 0.90 | 0.594 0.500 0.952 | 0.81 | Ti3 | 2.85 |
| Br27 | 0.90 | 0.828 0.614 0.857 | 0.80 | Ti5 | 2.80 |
| Br8 | 0.90 | 0.094 0.129 0.702 | 0.81 | Ti1 | 2.77 |
| Br32 | 0.90 | 0.328 0.757 0.012 | 0.83 | Ti6 | 2.89 |
| Br6 | 0.90 | 0.266 0.843 0.643 | 0.80 | Ti5 | 2.84 |
| Br21 | 0.90 | 0.484 0.900 0.190 | 0.79 | Ti2 | 2.75 |
| Br26 | 0.90 | 0.062 0.471 0.643 | 0.83 | Ti5 | 2.89 |
| Br15 | 0.90 | 0.172 0.400 0.119 | 0.81 | Ti3 | 2.77 |
| Ti1 | 0.86 | 0.188 0.200 0.512 | 0.51 | Br1 | 2.15 |
| Ti3 | 0.86 | 0.406 0.329 0.060 | 0.48 | Br30 | 2.16 |
| Ti5 | 0.86 | 0.141 0.643 0.738 | 0.51 | Br6 | 2.16 |
| Ti2 | 0.86 | 0.391 0.714 0.333 | 0.47 | Br22 | 2.18 |
| Ti6 | 0.86 | 0.453 0.886 0.833 | 0.48 | Br32 | 2.17 |
| Ti4 | 0.86 | 0.859 0.586 0.131 | 0.49 | Br17 | 2.12 |

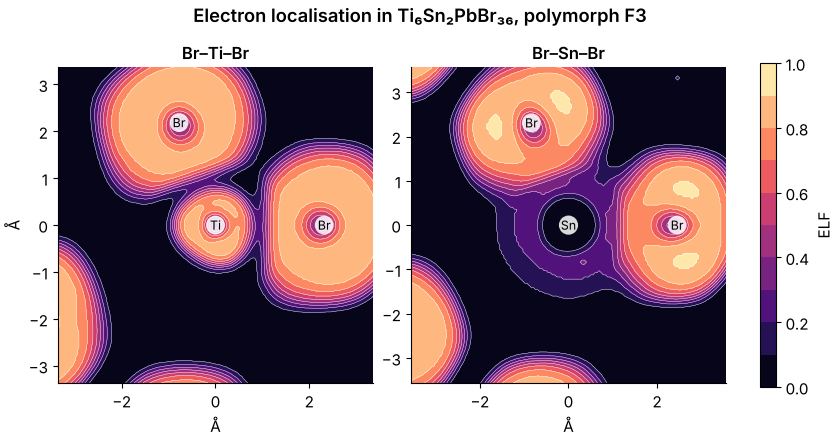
Ordering F3-28 (P1). The electron localisation function of the valence electrons in planes through Br–Ti–Br and Br–Sn–Br. Atoms within 0.35 Å of a plane are labelled, and values inside their cores mean nothing. Any specks or ragged edges where the density is low are numerical noise.

VASP averages an electron's electrostatic energy in the smooth density over a small sphere round each nucleus. Between atoms of one element, a lower energy tends to bind the core electrons more tightly. It isn't a core level, which also feels exchange and correlation, and the true shape of the atom's own shells inside its sphere. So calculated core levels can split by more or less. These are VASP's values in eV, with the atoms in order of atomic number.

```
 average (electrostatic) potential at core
       1-110.1229       2-110.1654       3-110.1537       4-110.1461       5-110.1922
       6-110.1152       7 -69.8533       8 -69.9799       9 -69.9542      10 -69.9532
      11 -69.8510      12 -69.9183      13 -69.8733      14 -69.8403      15 -69.9305
      16 -69.9254      17 -69.9340      18 -69.8267      19 -69.8799      20 -69.8828
      21 -69.8722      22 -69.8803      23 -69.8762      24 -69.9464      25 -69.9694
      26 -69.8761      27 -69.8990      28 -69.8936      29 -69.9332      30 -69.8424
      31 -69.8324      32 -69.9293      33 -69.9185      34 -69.9241      35 -69.8317
      36 -69.8670      37 -69.9472      38 -69.8374      39 -69.9072      40 -69.8992
      41 -69.8995      42 -69.8712      43 -86.8536      44 -86.8791      45 -61.8091
```

| Site | Energy at the core (eV) | Below the element's mean (eV) | Madelung potential of the Bader charges (V) | Of the nominal charges (V) |
| --- | --- | --- | --- | --- |
| Ti1 | -110.123 | -0.03 | -12.93 | -28.29 |
| Ti2 | -110.165 | +0.02 | -12.92 | -28.36 |
| Ti3 | -110.154 | 0.00 | -12.89 | -28.19 |
| Ti4 | -110.146 | 0.00 | -12.93 | -28.26 |
| Ti5 | -110.192 | +0.04 | -12.88 | -28.45 |
| Ti6 | -110.115 | -0.03 | -12.93 | -28.16 |
| Sn1 | -86.854 | -0.01 | -11.60 | -26.98 |
| Sn2 | -86.879 | +0.01 | -11.54 | -26.88 |
| Pb | -61.809 | 0.00 | -9.30 | -26.11 |
| Br1 | -69.853 | -0.04 | +4.84 | +10.25 |
| Br2 | -69.980 | +0.08 | +4.47 | +10.47 |
| Br3 | -69.954 | +0.06 | +4.08 | +9.55 |
| Br4 | -69.953 | +0.06 | +4.09 | +9.57 |
| Br5 | -69.851 | -0.05 | +4.59 | +9.84 |
| Br6 | -69.918 | +0.02 | +4.81 | +10.17 |
| Br7 | -69.873 | -0.02 | +4.97 | +10.68 |
| Br8 | -69.840 | -0.06 | +4.58 | +9.94 |
| Br9 | -69.930 | +0.03 | +3.92 | +9.21 |
| Br10 | -69.925 | +0.03 | +4.42 | +10.31 |
| Br11 | -69.934 | +0.04 | +2.71 | +8.84 |
| Br12 | -69.827 | -0.07 | +4.93 | +10.74 |
| Br13 | -69.880 | -0.02 | +4.80 | +10.36 |
| Br14 | -69.883 | -0.01 | +5.08 | +10.96 |
| Br15 | -69.872 | -0.02 | +4.83 | +10.43 |
| Br16 | -69.880 | -0.02 | +4.83 | +10.33 |
| Br17 | -69.876 | -0.02 | +4.58 | +9.94 |
| Br18 | -69.946 | +0.05 | +4.18 | +9.93 |
| Br19 | -69.969 | +0.07 | +3.02 | +9.65 |
| Br20 | -69.876 | -0.02 | +4.61 | +9.95 |
| Br21 | -69.899 | 0.00 | +4.63 | +9.79 |
| Br22 | -69.894 | 0.00 | +5.06 | +10.85 |
| Br23 | -69.933 | +0.04 | +3.93 | +9.15 |
| Br24 | -69.842 | -0.05 | +4.96 | +10.68 |
| Br25 | -69.832 | -0.06 | +4.87 | +10.42 |
| Br26 | -69.929 | +0.03 | +5.05 | +10.69 |
| Br27 | -69.918 | +0.02 | +4.82 | +10.24 |
| Br28 | -69.924 | +0.03 | +4.81 | +10.23 |
| Br29 | -69.832 | -0.06 | +4.60 | +10.03 |
| Br30 | -69.867 | -0.03 | +4.89 | +10.47 |
| Br31 | -69.947 | +0.05 | +4.17 | +9.95 |
| Br32 | -69.837 | -0.06 | +4.62 | +10.01 |
| Br33 | -69.907 | +0.01 | +2.64 | +8.56 |
| Br34 | -69.899 | 0.00 | +3.20 | +9.77 |
| Br35 | -69.900 | 0.00 | +4.66 | +9.86 |
| Br36 | -69.871 | -0.02 | +4.92 | +10.73 |

The Madelung potentials are Ewald sums over point charges at the other nuclei. A higher one binds electrons more tightly, but it leaves out the atom's own charge and the shapes of its neighbours, so it need not follow small shifts. Their energy, E = ½ Σ qV, is -2.96 eV per atom with the Bader charges and -15.12 with the nominal ones.

### Ordering F3-1 (P1)

The cell has 45 atoms, and these vectors in Å, which fix the axes x, y and z and all fractional coordinates: a₁ = (10.4395, 0.0127, -0.0023); a₂ = (0.1211, 11.4669, -0.0144); a₃ = (2.9487, 3.3444, 13.1874). The density is that of r²SCAN+rVV10 in VASP at 600 eV, on a 2×2×2 mesh of k-points, and is tabulated on a grid of 150×180×200 points.

```
       N       E                     dE             d eps       ncg     rms          rms(c)
DAV:   1    -0.715774081932E+03   -0.71577E+03   -0.80167E+00  6800   0.249E+01    0.774E+00
DAV:   2    -0.715127410612E+03    0.64667E+00   -0.38891E+00  6840   0.247E+01    0.772E+00
DAV:   3    -0.713922432717E+03    0.12050E+01   -0.87371E-01  7016   0.163E+01    0.120E+00
DAV:   4    -0.713967815874E+03   -0.45383E-01   -0.21903E-01  7232   0.266E+00    0.659E-01
DAV:   5    -0.713965808221E+03    0.20077E-02   -0.41829E-02  7160   0.140E+00    0.376E-01
DAV:   6    -0.713965335443E+03    0.47278E-03   -0.85298E-03  7128   0.734E-01    0.184E-01
DAV:   7    -0.713965332459E+03    0.29842E-05   -0.21059E-03  7016   0.463E-01    0.135E-01
DAV:   8    -0.713964921005E+03    0.41145E-03   -0.51539E-04  7024   0.293E-01    0.209E-02
DAV:   9    -0.713964927537E+03   -0.65317E-05   -0.20380E-04  6344   0.603E-02    0.133E-02
DAV:  10    -0.713964911901E+03    0.15636E-04   -0.71978E-06  2880   0.389E-02    0.104E-02
DAV:  11    -0.713964924646E+03   -0.12745E-04   -0.80235E-06  2880   0.271E-02
   1 F= -.71396492E+03 E0= -.71396492E+03  d E =-.884547E-73
```

This is critic2's table, with the atoms in order of atomic number. Volumes are in bohr³, each of 0.14818 Å³. The last column has the valence electrons in each basin, and the columns cp, ncp and mult, which label the sites, aren't used. Nor are Pop and Lap, the sums of the whole density and its Laplacian, which the cusps spoil.

```
* Integrated atomic properties
# Integrable properties 1 to 4
# Id   cp   ncp   Name  Z   mult     Volume            Pop             Lap          electrons
  1    1    1      Ti   22  --   7.31230285E+01  2.34127217E+01 -1.34828093E+00  1.01617670E+01
  2    2    2      Ti   22  --   7.28365541E+01  1.93659065E+01  5.84780036E-03  1.01611010E+01
  3    3    3      Ti   22  --   7.26918878E+01  1.92354215E+01  7.21395137E-01  1.01628896E+01
  4    4    4      Ti   22  --   7.27435308E+01  2.02392449E+01 -1.40667817E-01  1.01629170E+01
  5    5    5      Ti   22  --   7.26681484E+01  2.28179826E+01  7.90220980E-01  1.01630166E+01
  6    6    6      Ti   22  --   7.27033515E+01  1.91903031E+01 -3.36155973E-02  1.01627319E+01
  7    7    7      Br   35  --   2.72108152E+02  3.39178111E+01 -8.01972332E-01  7.46080046E+00
  8    8    8      Br   35  --   2.73998777E+02  3.39061537E+01 -9.58421763E-01  7.46670963E+00
  9    9    9      Br   35  --   2.76333250E+02  3.43094005E+01  5.51298376E-01  7.46081597E+00
  10   10   10     Br   35  --   2.72967391E+02  3.42412311E+01  3.47637588E-01  7.45950518E+00
  11   11   11     Br   35  --   2.77869059E+02  3.44542606E+01 -6.96222107E-02  7.46233967E+00
  12   12   12     Br   35  --   2.71759397E+02  3.55977631E+01 -3.24890845E-01  7.45611747E+00
  13   13   13     Br   35  --   2.70162874E+02  3.40448213E+01  2.73139084E-03  7.42058324E+00
  14   14   14     Br   35  --   2.76197387E+02  4.40516261E+01 -5.03028434E+00  7.45802801E+00
  15   15   15     Br   35  --   2.75896317E+02  3.40273173E+01 -1.05366155E+00  7.46054938E+00
  16   16   16     Br   35  --   2.70093047E+02  3.42913239E+01  1.27259795E+00  7.45976027E+00
  17   17   17     Br   35  --   2.68911588E+02  3.41204889E+01 -8.06126895E-01  7.34754295E+00
  18   18   18     Br   35  --   2.76586805E+02  3.50616586E+01  2.38168559E+00  7.45756724E+00
  19   19   19     Br   35  --   2.69808847E+02  3.41315221E+01  9.36744499E-01  7.42627624E+00
  20   20   20     Br   35  --   2.68557867E+02  3.40809645E+01 -9.47968583E-01  7.46182584E+00
  21   21   21     Br   35  --   2.74940390E+02  3.41755560E+01 -7.87640304E-01  7.45869465E+00
  22   22   22     Br   35  --   2.70527629E+02  3.40060172E+01 -2.04478231E-01  7.45693380E+00
  23   23   23     Br   35  --   2.75322368E+02  3.38560242E+01 -1.97103484E-01  7.42853480E+00
  24   24   24     Br   35  --   2.75348511E+02  3.41527430E+01 -2.25974148E-02  7.45930226E+00
  25   25   25     Br   35  --   2.64849301E+02  3.46850587E+01  2.14619335E-01  7.33195722E+00
  26   26   26     Br   35  --   2.75885217E+02  3.57373670E+01  4.65952345E+00  7.43025632E+00
  27   27   27     Br   35  --   2.67663192E+02  3.43777714E+01  5.55248849E-01  7.42382086E+00
  28   28   28     Br   35  --   2.65749771E+02  3.42688682E+01  2.70313900E-01  7.43072617E+00
  29   29   29     Br   35  --   2.73883263E+02  3.39692108E+01  9.18083841E-01  7.46160823E+00
  30   30   30     Br   35  --   2.76524462E+02  4.47675149E+01 -2.91245182E-01  7.45821780E+00
  31   31   31     Br   35  --   2.73770332E+02  3.40220732E+01 -2.57010563E-01  7.46173156E+00
  32   32   32     Br   35  --   2.70065262E+02  3.41304563E+01 -3.31937976E+00  7.46165862E+00
  33   33   33     Br   35  --   2.73317431E+02  3.55108899E+01  8.89996973E-02  7.45831758E+00
  34   34   34     Br   35  --   2.69693617E+02  3.40827480E+01 -1.56866572E+00  7.45331245E+00
  35   35   35     Br   35  --   2.76125970E+02  3.48939976E+01 -8.17793060E-01  7.45683922E+00
  36   36   36     Br   35  --   2.74241826E+02  3.42029470E+01 -3.30346553E-02  7.45833739E+00
  37   37   37     Br   35  --   2.74591970E+02  3.43194792E+01 -1.24723356E+00  7.45534913E+00
  38   38   38     Br   35  --   2.75007818E+02  3.39230809E+01  3.08138280E-01  7.46239441E+00
  39   39   39     Br   35  --   2.71776154E+02  3.62565083E+01  6.84319185E+00  7.35184749E+00
  40   40   40     Br   35  --   2.64678265E+02  3.39539505E+01 -2.29549226E+00  7.35340345E+00
  41   41   41     Br   35  --   2.68959773E+02  3.39123395E+01 -8.85314846E-01  7.42530279E+00
  42   42   42     Br   35  --   2.72512155E+02  3.43049607E+01 -3.02005133E-01  7.42517363E+00
  43   43   43     Sn   50  --   1.26963546E+02  4.65639702E+01  6.30687515E-02  1.22841379E+01
  44   44   44     Sn   50  --   1.25818741E+02  4.67546794E+01  2.39475257E-01  1.22874338E+01
  45   45   45     Pb   82  --   1.60733612E+02  8.21559237E+01  2.57368451E+00  1.46318630E+01
------------------------------------------------------------------------------------------------
  Sum                            1.06569678E+04  1.55748206E+03 -2.53237431E-11  3.67999999E+02
```

critic2 took 22.8 s, reading the grids included, with 16 threads (Intel(R) Xeon(R) Processor @ 2.80GHz).

The basins hold 368.000 of the cell's 368 valence electrons, and fill 1579.20 of its 1579.20 Å³. An atom's charge is the valence count that the calculation gives it, less the electrons N in its basin. Its radius is that of a sphere of the basin's volume.

| Site | Atoms | Fractional position | Valence | N | Charge (e) | Volume (Å³) | Radius (Å) |
| --- | --- | --- | --- | --- | --- | --- | --- |
| Ti1 | 1 | 0.679 0.388 0.680 | 12 | 10.162 | +1.838 | 10.84 | 1.37 |
| Ti2 | 1 | 0.757 0.978 0.423 | 12 | 10.161 | +1.839 | 10.79 | 1.37 |
| Ti3 | 1 | 0.163 0.235 0.497 | 12 | 10.163 | +1.837 | 10.77 | 1.37 |
| Ti4 | 1 | 0.424 0.312 0.090 | 12 | 10.163 | +1.837 | 10.78 | 1.37 |
| Ti5 | 1 | 0.093 0.645 0.756 | 12 | 10.163 | +1.837 | 10.77 | 1.37 |
| Ti6 | 1 | 0.498 0.903 0.828 | 12 | 10.163 | +1.837 | 10.77 | 1.37 |
| Sn1 | 1 | 0.344 0.720 0.350 | 14 | 12.284 | +1.716 | 18.81 | 1.65 |
| Sn2 | 1 | 0.830 0.567 0.161 | 14 | 12.287 | +1.713 | 18.64 | 1.64 |
| Pb | 1 | 0.013 0.051 0.016 | 16 | 14.632 | +1.368 | 23.82 | 1.78 |
| Br1 | 1 | 0.195 0.087 0.407 | 7 | 7.461 | -0.461 | 40.32 | 2.13 |
| Br2 | 1 | 0.782 0.831 0.332 | 7 | 7.467 | -0.467 | 40.60 | 2.13 |
| Br3 | 1 | 0.536 0.004 0.480 | 7 | 7.461 | -0.461 | 40.95 | 2.14 |
| Br4 | 1 | 0.854 0.918 0.562 | 7 | 7.460 | -0.460 | 40.45 | 2.13 |
| Br5 | 1 | 0.366 0.310 0.503 | 7 | 7.462 | -0.462 | 41.18 | 2.14 |
| Br6 | 1 | 0.187 0.827 0.653 | 7 | 7.456 | -0.456 | 40.27 | 2.13 |
| Br7 | 1 | 0.453 0.653 0.492 | 7 | 7.421 | -0.421 | 40.03 | 2.12 |
| Br8 | 1 | 0.047 0.149 0.661 | 7 | 7.458 | -0.458 | 40.93 | 2.14 |
| Br9 | 1 | 0.776 0.570 0.579 | 7 | 7.460 | -0.460 | 40.88 | 2.14 |
| Br10 | 1 | 0.703 0.245 0.586 | 7 | 7.460 | -0.460 | 40.02 | 2.12 |
| Br11 | 1 | 0.770 0.084 0.075 | 7 | 7.348 | -0.348 | 39.85 | 2.12 |
| Br12 | 1 | 0.380 0.057 0.751 | 7 | 7.458 | -0.458 | 40.99 | 2.14 |
| Br13 | 1 | 0.870 0.412 0.064 | 7 | 7.426 | -0.426 | 39.98 | 2.12 |
| Br14 | 1 | 0.451 0.164 0.999 | 7 | 7.462 | -0.462 | 39.80 | 2.12 |
| Br15 | 1 | 0.202 0.334 0.148 | 7 | 7.459 | -0.459 | 40.74 | 2.13 |
| Br16 | 1 | 0.524 0.255 0.227 | 7 | 7.457 | -0.457 | 40.09 | 2.12 |
| Br17 | 1 | 0.042 0.652 0.167 | 7 | 7.428 | -0.428 | 40.80 | 2.14 |
| Br18 | 1 | 0.855 0.159 0.321 | 7 | 7.459 | -0.459 | 40.80 | 2.14 |
| Br19 | 1 | 0.127 0.985 0.163 | 7 | 7.332 | -0.332 | 39.25 | 2.11 |
| Br20 | 1 | 0.712 0.477 0.335 | 7 | 7.430 | -0.430 | 40.88 | 2.14 |
| Br21 | 1 | 0.445 0.912 0.241 | 7 | 7.424 | -0.424 | 39.66 | 2.12 |
| Br22 | 1 | 0.362 0.571 0.249 | 7 | 7.431 | -0.431 | 39.38 | 2.11 |
| Br23 | 1 | 0.457 0.411 0.738 | 7 | 7.462 | -0.462 | 40.59 | 2.13 |
| Br24 | 1 | 0.046 0.389 0.420 | 7 | 7.458 | -0.458 | 40.98 | 2.14 |
| Br25 | 1 | 0.529 0.753 0.740 | 7 | 7.462 | -0.462 | 40.57 | 2.13 |
| Br26 | 1 | 0.118 0.497 0.666 | 7 | 7.462 | -0.462 | 40.02 | 2.12 |
| Br27 | 1 | 0.871 0.668 0.815 | 7 | 7.458 | -0.458 | 40.50 | 2.13 |
| Br28 | 1 | 0.196 0.588 0.891 | 7 | 7.453 | -0.453 | 39.96 | 2.12 |
| Br29 | 1 | 0.700 0.979 0.833 | 7 | 7.457 | -0.457 | 40.92 | 2.14 |
| Br30 | 1 | 0.519 0.494 0.988 | 7 | 7.458 | -0.458 | 40.64 | 2.13 |
| Br31 | 1 | 0.779 0.325 0.817 | 7 | 7.455 | -0.455 | 40.69 | 2.13 |
| Br32 | 1 | 0.382 0.820 0.992 | 7 | 7.462 | -0.462 | 40.75 | 2.13 |
| Br33 | 1 | 0.118 0.249 0.900 | 7 | 7.352 | -0.352 | 40.27 | 2.13 |
| Br34 | 1 | 0.029 0.898 0.909 | 7 | 7.353 | -0.353 | 39.22 | 2.11 |
| Br35 | 1 | 0.110 0.748 0.411 | 7 | 7.425 | -0.425 | 39.86 | 2.12 |
| Br36 | 1 | 0.698 0.727 0.084 | 7 | 7.425 | -0.425 | 40.38 | 2.13 |

For an error bar the charges were found again in r²SCAN with lighter settings: 500 eV, a 1×1×1 mesh, a grid of 128×144×180 points and no rVV10.

```
* Integrated atomic properties
# Integrable properties 1 to 4
# Id   cp   ncp   Name  Z   mult     Volume            Pop             Lap          electrons
  1    1    1      Ti   22  --   7.32951569E+01  2.01289381E+01  1.21044225E-01  1.01645249E+01
  2    2    2      Ti   22  --   7.29483128E+01  2.50951940E+01  2.56385336E+00  1.01635942E+01
  3    3    3      Ti   22  --   7.27852502E+01  1.95942657E+01  1.08678866E-01  1.01658455E+01
  4    4    4      Ti   22  --   7.28305701E+01  2.01754667E+01  5.76285872E-01  1.01655982E+01
  5    5    5      Ti   22  --   7.27435786E+01  2.74270105E+01  4.41151450E+00  1.01653620E+01
  6    6    6      Ti   22  --   7.27840534E+01  2.12758051E+01  3.93506661E-01  1.01652242E+01
  7    7    7      Br   35  --   2.72068995E+02  3.39314331E+01  3.94508970E-01  7.46134090E+00
  8    8    8      Br   35  --   2.73968466E+02  3.42243273E+01 -3.24395997E-01  7.46646371E+00
  9    9    9      Br   35  --   2.76408297E+02  3.38143875E+01 -8.33914089E-01  7.45997147E+00
  10   10   10     Br   35  --   2.73049043E+02  3.42995531E+01 -2.51133853E+00  7.45816701E+00
  11   11   11     Br   35  --   2.77801478E+02  3.39531087E+01  1.16031050E+00  7.46177993E+00
  12   12   12     Br   35  --   2.71816571E+02  3.50721733E+01  1.08039962E+00  7.45655302E+00
  13   13   13     Br   35  --   2.70105905E+02  3.57515223E+01 -1.47984335E+00  7.41819496E+00
  14   14   14     Br   35  --   2.76302461E+02  3.42104906E+01  3.33477364E-01  7.45611859E+00
  15   15   15     Br   35  --   2.75741423E+02  3.41108840E+01  7.60439957E-01  7.46096877E+00
  16   16   16     Br   35  --   2.70027932E+02  3.39851234E+01 -1.09677780E-01  7.46085534E+00
  17   17   17     Br   35  --   2.68777126E+02  3.37558898E+01 -4.75765317E-01  7.34396345E+00
  18   18   18     Br   35  --   2.76584569E+02  3.42912253E+01  1.18175224E-02  7.45816280E+00
  19   19   19     Br   35  --   2.69618851E+02  3.38329319E+01  1.14988269E-01  7.42501071E+00
  20   20   20     Br   35  --   2.68559108E+02  3.42174599E+01 -1.36459911E+00  7.46160078E+00
  21   21   21     Br   35  --   2.75051430E+02  3.43806037E+01  4.34021418E+00  7.45870199E+00
  22   22   22     Br   35  --   2.70635008E+02  3.65920987E+01 -1.49387784E+00  7.45715480E+00
  23   23   23     Br   35  --   2.75136437E+02  3.42514377E+01  1.24989951E+00  7.42633498E+00
  24   24   24     Br   35  --   2.75289109E+02  3.39741498E+01  5.53433949E-01  7.45894214E+00
  25   25   25     Br   35  --   2.64707489E+02  3.38238967E+01 -1.35465403E+00  7.32971262E+00
  26   26   26     Br   35  --   2.75966935E+02  3.50995308E+01  1.99943506E-01  7.42782054E+00
  27   27   27     Br   35  --   2.67552538E+02  3.38570996E+01  1.27254814E+00  7.42518482E+00
  28   28   28     Br   35  --   2.65526846E+02  3.51835663E+01  1.06764648E+00  7.42887326E+00
  29   29   29     Br   35  --   2.74007250E+02  3.41477817E+01 -1.26330773E+00  7.46171939E+00
  30   30   30     Br   35  --   2.76557865E+02  3.51708690E+01 -6.28537404E-01  7.45834368E+00
  31   31   31     Br   35  --   2.73707909E+02  3.40052978E+01  1.59733617E+00  7.46251142E+00
  32   32   32     Br   35  --   2.70094391E+02  3.41164894E+01 -2.46968619E+00  7.46245024E+00
  33   33   33     Br   35  --   2.73429535E+02  3.38884966E+01 -8.43776721E-01  7.45852503E+00
  34   34   34     Br   35  --   2.69768286E+02  3.40015398E+01 -4.07038799E+00  7.45440759E+00
  35   35   35     Br   35  --   2.76084883E+02  3.49559536E+01 -1.17626830E-02  7.45692810E+00
  36   36   36     Br   35  --   2.74163427E+02  3.44542866E+01  6.29144461E-01  7.45751841E+00
  37   37   37     Br   35  --   2.74772026E+02  3.56260716E+01 -1.76691991E-01  7.45543261E+00
  38   38   38     Br   35  --   2.75202938E+02  3.46654358E+01 -2.62359677E-01  7.46149089E+00
  39   39   39     Br   35  --   2.71542624E+02  4.37489402E+01 -1.45471057E+00  7.34954415E+00
  40   40   40     Br   35  --   2.64442920E+02  3.38065207E+01 -4.82204039E-01  7.35102366E+00
  41   41   41     Br   35  --   2.68954209E+02  3.57278565E+01 -2.39440115E+00  7.42288522E+00
  42   42   42     Br   35  --   2.72464644E+02  3.40632167E+01  3.89642168E-01  7.42480377E+00
  43   43   43     Sn   50  --   1.27091954E+02  4.77804795E+01  2.89413099E-01  1.22874174E+01
  44   44   44     Sn   50  --   1.25881750E+02  4.66468447E+01  2.70509149E-01  1.22910974E+01
  45   45   45     Pb   82  --   1.60718289E+02  7.41659595E+01  1.15335681E-01  1.46318726E+01
------------------------------------------------------------------------------------------------
  Sum                            1.06569678E+04  1.55128161E+03 -2.30668956E-11  3.67999997E+02
```

critic2 took 10.8 s, reading the grids included, with 16 threads (Intel(R) Xeon(R) Processor).

Then they were found with those settings in the hybrid HSE06.

```
       N       E                     dE             d eps       ncg     rms          rms(c)
DAV:   1    -0.215241770435E+03   -0.21524E+03   -0.83079E+00   752   0.239E+01    0.334E+00
DAV:   2    -0.215002220070E+03    0.23955E+00   -0.90815E-01   864   0.648E+00    0.157E+00
DAV:   3    -0.215023625241E+03   -0.21405E-01   -0.24646E-01   816   0.333E+00    0.119E+00
DAV:   4    -0.215008466213E+03    0.15159E-01   -0.49208E-02   832   0.154E+00    0.789E-01
DAV:   5    -0.215000948671E+03    0.75175E-02   -0.14675E-02   592   0.962E-01    0.507E-01
DAV:   6    -0.215002084552E+03   -0.11359E-02   -0.20477E-02   656   0.512E-01    0.377E-01
DAV:   7    -0.215001169758E+03    0.91479E-03   -0.95224E-04   384   0.469E-01    0.267E-01
DAV:   8    -0.215001229071E+03   -0.59313E-04   -0.97787E-04   272   0.263E-01    0.207E-01
DAV:   9    -0.215001198971E+03    0.30100E-04   -0.78145E-04   272   0.382E-01    0.150E-01
DAV:  10    -0.215001245985E+03   -0.47013E-04   -0.80615E-04   272   0.227E-01    0.114E-01
DAV:  11    -0.215001312186E+03   -0.66202E-04   -0.56021E-04   272   0.327E-01    0.839E-02
DAV:  12    -0.215001371257E+03   -0.59070E-04   -0.49668E-04   272   0.217E-01    0.668E-02
DAV:  13    -0.215001425116E+03   -0.53859E-04   -0.39945E-04   272   0.283E-01    0.481E-02
DAV:  14    -0.215001472194E+03   -0.47078E-04   -0.35754E-04   272   0.195E-01
   1 F= -.21500147E+03 E0= -.21500147E+03  d E =-.190177E-35
```

```
* Integrated atomic properties
# Integrable properties 1 to 4
# Id   cp   ncp   Name  Z   mult     Volume            Pop             Lap          electrons
  1    1    1      Ti   22  --   7.29159052E+01  2.00706426E+01  8.78122071E-02  1.01075961E+01
  2    2    2      Ti   22  --   7.25839309E+01  2.50384550E+01  2.24364441E+00  1.01065522E+01
  3    3    3      Ti   22  --   7.24248934E+01  1.95364336E+01  1.11348122E-01  1.01087992E+01
  4    4    4      Ti   22  --   7.24626045E+01  2.01177575E+01  5.37682236E-01  1.01083459E+01
  5    5    5      Ti   22  --   7.23797680E+01  2.73706646E+01  3.86183030E+00  1.01083361E+01
  6    6    6      Ti   22  --   7.24379965E+01  2.12196214E+01  3.02248468E-01  1.01086832E+01
  7    7    7      Br   35  --   2.72224469E+02  3.39455093E+01  4.43520162E-01  7.47544949E+00
  8    8    8      Br   35  --   2.74250682E+02  3.42378551E+01 -1.16546149E-01  7.48030963E+00
  9    9    9      Br   35  --   2.76550665E+02  3.38279189E+01 -8.27654340E-01  7.47370688E+00
  10   10   10     Br   35  --   2.73125054E+02  3.43135013E+01 -2.47440139E+00  7.47218709E+00
  11   11   11     Br   35  --   2.77974798E+02  3.39669171E+01  1.12869809E+00  7.47554773E+00
  12   12   12     Br   35  --   2.71976607E+02  3.50866240E+01  1.04163522E+00  7.47117763E+00
  13   13   13     Br   35  --   2.70139685E+02  3.57548696E+01 -1.51579870E+00  7.42161026E+00
  14   14   14     Br   35  --   2.76492575E+02  3.42250726E+01  2.92501307E-01  7.47070101E+00
  15   15   15     Br   35  --   2.75805380E+02  3.41252522E+01  8.15776840E-01  7.47436344E+00
  16   16   16     Br   35  --   2.70024585E+02  3.39995646E+01 -3.66217064E-02  7.47415855E+00
  17   17   17     Br   35  --   2.69248936E+02  3.37641688E+01 -3.94562385E-01  7.35212790E+00
  18   18   18     Br   35  --   2.76722873E+02  3.43047773E+01 -6.15705934E-02  7.47173319E+00
  19   19   19     Br   35  --   2.69743435E+02  3.38362112E+01  1.50773134E-01  7.42827386E+00
  20   20   20     Br   35  --   2.68634563E+02  3.42320512E+01 -1.18171994E+00  7.47599645E+00
  21   21   21     Br   35  --   2.75266260E+02  3.43946348E+01  4.27265721E+00  7.47270924E+00
  22   22   22     Br   35  --   2.70758479E+02  3.66063002E+01 -1.53428530E+00  7.47120122E+00
  23   23   23     Br   35  --   2.75325338E+02  3.42543013E+01  1.21411127E+00  7.42951491E+00
  24   24   24     Br   35  --   2.75510025E+02  3.39881826E+01  5.47753459E-01  7.47304321E+00
  25   25   25     Br   35  --   2.65239462E+02  3.38314593E+01 -1.27297701E+00  7.33730635E+00
  26   26   26     Br   35  --   2.76112959E+02  3.51031822E+01  1.97363438E-01  7.43138029E+00
  27   27   27     Br   35  --   2.67647050E+02  3.38614514E+01  1.22393928E+00  7.42952718E+00
  28   28   28     Br   35  --   2.65547800E+02  3.51871319E+01  1.10073618E+00  7.43229797E+00
  29   29   29     Br   35  --   2.74074807E+02  3.41621288E+01 -1.20441136E+00  7.47518612E+00
  30   30   30     Br   35  --   2.76767935E+02  3.51846946E+01 -6.14816548E-01  7.47200866E+00
  31   31   31     Br   35  --   2.73783204E+02  3.40191322E+01  1.72586253E+00  7.47627849E+00
  32   32   32     Br   35  --   2.70172561E+02  3.41307430E+01 -1.96884383E+00  7.47674497E+00
  33   33   33     Br   35  --   2.73616620E+02  3.39032059E+01 -8.35500348E-01  7.47322900E+00
  34   34   34     Br   35  --   2.69907137E+02  3.40156502E+01 -3.92249692E+00  7.46856392E+00
  35   35   35     Br   35  --   2.76239998E+02  3.49695079E+01 -6.30071152E-02  7.47054160E+00
  36   36   36     Br   35  --   2.74307158E+02  3.44685258E+01  6.46747416E-01  7.47154243E+00
  37   37   37     Br   35  --   2.74904477E+02  3.56404574E+01 -3.30445406E-01  7.46878664E+00
  38   38   38     Br   35  --   2.75423437E+02  3.46791729E+01 -1.79190486E-01  7.47534368E+00
  39   39   39     Br   35  --   2.72071439E+02  4.37582331E+01 -1.43003650E+00  7.35872577E+00
  40   40   40     Br   35  --   2.64931336E+02  3.38150308E+01 -5.50883507E-01  7.35952225E+00
  41   41   41     Br   35  --   2.69064776E+02  3.57323219E+01 -2.37128646E+00  7.42733607E+00
  42   42   42     Br   35  --   2.72608764E+02  3.40655277E+01  3.63479302E-01  7.42730388E+00
  43   43   43     Sn   50  --   1.26415423E+02  4.77705914E+01  1.54147114E-01  1.22776680E+01
  44   44   44     Sn   50  --   1.25253051E+02  4.66370869E+01  2.60569502E-01  1.22815856E+01
  45   45   45     Pb   82  --   1.57898933E+02  7.41305675E+01  1.62218808E-01  1.45969939E+01
------------------------------------------------------------------------------------------------
  Sum                            1.06569678E+04  1.55128309E+03 -1.02942377E-11  3.67999997E+02
```

The error bar is the root of the sum of the squares of the two changes in each element's mean. It covers the settings and the choice between these two functionals, and not the choice of how to divide space.

| Element | First run (e) | Lighter settings (e) | HSE06 (e) | ± |
| --- | --- | --- | --- | --- |
| Ti | +1.838 | +1.835 | +1.892 | 0.057 |
| Sn | +1.714 | +1.711 | +1.720 | 0.010 |
| Pb | +1.368 | +1.368 | +1.403 | 0.035 |
| Br | -0.439 | -0.439 | -0.450 | 0.011 |

Hirshfeld's rule divides space otherwise. It shares the density at each point among the atoms in proportion to their free, neutral densities, and usually gives smaller charges. Here it was applied to the smooth valence density of the first run.

```
* Integrated atomic properties
# Integrable properties 1 to 4
# Id   cp   ncp   Name  Z   mult     Volume            Pop             Lap          electrons
  1    1    1      Ti   22  --   2.23320507E+02  2.49547962E+01  2.45649777E+00  1.16426246E+01
  2    2    2      Ti   22  --   2.22545670E+02  2.09124501E+01  2.51889712E+00  1.16464015E+01
  3    3    3      Ti   22  --   2.22984459E+02  2.07805974E+01  2.53718899E+00  1.16468584E+01
  4    4    4      Ti   22  --   2.19939345E+02  2.17862005E+01  2.50812958E+00  1.16484824E+01
  5    5    5      Ti   22  --   2.18757288E+02  2.43654801E+01  2.48235695E+00  1.16490549E+01
  6    6    6      Ti   22  --   2.22518928E+02  2.07351129E+01  2.51782040E+00  1.16463306E+01
  7    7    7      Br   35  --   2.35546569E+02  3.35377083E+01 -6.16491070E-01  7.09592191E+00
  8    8    8      Br   35  --   2.37609593E+02  3.35244500E+01 -6.23381157E-01  7.10029565E+00
  9    9    9      Br   35  --   2.39337627E+02  3.39261195E+01 -6.17832841E-01  7.09283642E+00
  10   10   10     Br   35  --   2.36080662E+02  3.38549360E+01 -6.26997181E-01  7.08847377E+00
  11   11   11     Br   35  --   2.41273489E+02  3.40749303E+01 -6.06731143E-01  7.09817794E+00
  12   12   12     Br   35  --   2.36503720E+02  3.52169450E+01 -6.06090783E-01  7.09060270E+00
  13   13   13     Br   35  --   2.38623606E+02  3.37132722E+01 -5.05429129E-01  7.09593118E+00
  14   14   14     Br   35  --   2.40743586E+02  4.36730276E+01 -6.11885510E-01  7.09469617E+00
  15   15   15     Br   35  --   2.39185220E+02  3.36447143E+01 -6.01770345E-01  7.09311841E+00
  16   16   16     Br   35  --   2.31746272E+02  3.38992736E+01 -6.39698770E-01  7.08317975E+00
  17   17   17     Br   35  --   2.40449404E+02  3.38758828E+01 -3.95474108E-01  7.10731356E+00
  18   18   18     Br   35  --   2.39321283E+02  3.46790117E+01 -6.20668656E-01  7.09026299E+00
  19   19   19     Br   35  --   2.38856191E+02  3.38027089E+01 -4.98432417E-01  7.10428295E+00
  20   20   20     Br   35  --   2.31413441E+02  3.36911291E+01 -6.42420841E-01  7.08735089E+00
  21   21   21     Br   35  --   2.39304619E+02  3.37951148E+01 -6.06196125E-01  7.09357713E+00
  22   22   22     Br   35  --   2.35382726E+02  3.36234547E+01 -6.13151789E-01  7.08965221E+00
  23   23   23     Br   35  --   2.45000485E+02  3.35334056E+01 -4.74055728E-01  7.11267628E+00
  24   24   24     Br   35  --   2.39400266E+02  3.37733351E+01 -6.10002347E-01  7.09523188E+00
  25   25   25     Br   35  --   2.37770305E+02  3.44475759E+01 -3.85393544E-01  7.09890185E+00
  26   26   26     Br   35  --   2.45408995E+02  3.54115840E+01 -4.85627207E-01  7.11120989E+00
  27   27   27     Br   35  --   2.37839825E+02  3.40496168E+01 -4.93888514E-01  7.10239508E+00
  28   28   28     Br   35  --   2.34010534E+02  3.39304299E+01 -5.27269686E-01  7.09931462E+00
  29   29   29     Br   35  --   2.37064209E+02  3.35848719E+01 -6.05708803E-01  7.09245790E+00
  30   30   30     Br   35  --   2.40717871E+02  4.43892357E+01 -6.19074334E-01  7.09523517E+00
  31   31   31     Br   35  --   2.36012031E+02  3.36373306E+01 -6.29712167E-01  7.09221504E+00
  32   32   32     Br   35  --   2.32475222E+02  3.37408687E+01 -6.34833211E-01  7.08747342E+00
  33   33   33     Br   35  --   2.37562754E+02  3.51278916E+01 -6.06356739E-01  7.09053491E+00
  34   34   34     Br   35  --   2.35176244E+02  3.37022493E+01 -6.00378165E-01  7.08818707E+00
  35   35   35     Br   35  --   2.40233800E+02  3.45160616E+01 -6.03650957E-01  7.09417539E+00
  36   36   36     Br   35  --   2.37874095E+02  3.38208229E+01 -6.13634462E-01  7.09152429E+00
  37   37   37     Br   35  --   2.37829935E+02  3.39388240E+01 -6.00950931E-01  7.09007651E+00
  38   38   38     Br   35  --   2.40011463E+02  3.35452462E+01 -6.00032204E-01  7.09972370E+00
  39   39   39     Br   35  --   2.42980391E+02  3.60104939E+01 -3.98428352E-01  7.11017057E+00
  40   40   40     Br   35  --   2.35153478E+02  3.36994355E+01 -4.31269917E-01  7.10355775E+00
  41   41   41     Br   35  --   2.39158945E+02  3.35829705E+01 -4.94618631E-01  7.10269977E+00
  42   42   42     Br   35  --   2.42085245E+02  3.39792092E+01 -4.88871919E-01  7.10624842E+00
  43   43   43     Sn   50  --   2.42059461E+02  4.78507819E+01  1.90423074E+00  1.35438877E+01
  44   44   44     Sn   50  --   2.43145910E+02  4.80436355E+01  1.90773891E+00  1.35493612E+01
  45   45   45     Pb   82  --   2.66552169E+02  8.30988664E+01  1.50354923E+00  1.55573147E+01
------------------------------------------------------------------------------------------------
  Sum                            1.06569678E+04  1.55748206E+03 -8.11068990E-11  3.67999999E+02
```

critic2 took 25.9 s, reading the grids included, with 16 threads (Intel(R) Xeon(R) Processor @ 2.80GHz).

| Element | Valence | Mean N | Hirshfeld charge (e) | Bader charge (e) |
| --- | --- | --- | --- | --- |
| Ti | 12 | 11.647 | +0.353 | +1.838 |
| Sn | 14 | 13.547 | +0.453 | +1.714 |
| Pb | 16 | 15.557 | +0.443 | +1.368 |
| Br | 7 | 7.096 | -0.096 | -0.439 |

The nominal charges are oxidation states that were assumed with the composition, and not calculated, so they need not be this structure's. Against them the mean Bader charges are Ti +1.84 for +4 (46%), Sn +1.71 for +4 (43%), Pb +1.37 for +4 (34%) and Br -0.44 for -1 (44%).

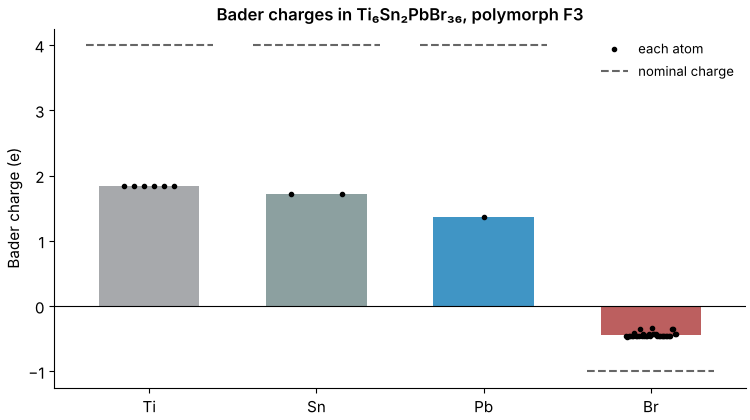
Ordering F3-1 (P1). The Bader charge of each atom (dots) and each element's mean (bars), with the assumed nominal charges (dashed).

Neighbours are pairs with no third atom in the sphere that they span, and within 1.2 times either atom's nearest distance, with each distance scaled by the two covalent radii. A contact with under a fifth of the density of the densest one between the same elements is left out, as is one whose line dips twice. Along each pair's straight line the density of all electrons was interpolated, and its least value found. That lies close to the bond critical point of an unbent bond. It is low where closed shells touch, and higher where electrons are shared. Its place divides the distance into two radii.

| Pair | Distance (Å) | In the cell | Least density (e/Å³) | First radius (Å) | Second radius (Å) |
| --- | --- | --- | --- | --- | --- |
| Ti1–Br31 | 2.318 | 1 | 0.617 | 1.07 | 1.25 |
| Ti5–Br28 | 2.319 | 1 | 0.617 | 1.07 | 1.25 |
| Ti2–Br18 | 2.320 | 1 | 0.615 | 1.07 | 1.25 |
| Ti3–Br8 | 2.320 | 1 | 0.615 | 1.07 | 1.25 |
| Ti4–Br15 | 2.320 | 1 | 0.615 | 1.07 | 1.25 |
| Ti6–Br12 | 2.320 | 1 | 0.616 | 1.07 | 1.25 |
| Ti6–Br29 | 2.320 | 1 | 0.616 | 1.07 | 1.25 |
| Ti1–Br10 | 2.321 | 1 | 0.614 | 1.07 | 1.25 |
| Ti2–Br3 | 2.321 | 1 | 0.614 | 1.07 | 1.25 |
| Ti3–Br24 | 2.321 | 1 | 0.615 | 1.07 | 1.25 |
| Ti4–Br30 | 2.321 | 1 | 0.614 | 1.07 | 1.25 |
| Ti5–Br6 | 2.321 | 1 | 0.613 | 1.07 | 1.25 |
| Ti4–Br16 | 2.322 | 1 | 0.614 | 1.07 | 1.25 |
| Ti2–Br4 | 2.323 | 1 | 0.612 | 1.07 | 1.25 |
| Ti3–Br5 | 2.323 | 1 | 0.611 | 1.07 | 1.25 |
| Ti3–Br1 | 2.323 | 1 | 0.611 | 1.07 | 1.25 |
| Ti5–Br26 | 2.323 | 1 | 0.611 | 1.07 | 1.25 |
| Ti1–Br23 | 2.324 | 1 | 0.611 | 1.07 | 1.25 |
| Ti1–Br9 | 2.324 | 1 | 0.610 | 1.07 | 1.25 |
| Ti2–Br2 | 2.324 | 1 | 0.608 | 1.07 | 1.25 |
| Ti4–Br14 | 2.324 | 1 | 0.609 | 1.07 | 1.25 |
| Ti5–Br27 | 2.324 | 1 | 0.610 | 1.07 | 1.25 |
| Ti6–Br25 | 2.324 | 1 | 0.610 | 1.07 | 1.25 |
| Ti6–Br32 | 2.324 | 1 | 0.611 | 1.07 | 1.25 |
| Sn1–Br7 | 2.450 | 1 | 0.573 | 1.15 | 1.30 |
| Sn1–Br22 | 2.452 | 1 | 0.570 | 1.15 | 1.30 |
| Sn2–Br17 | 2.454 | 1 | 0.569 | 1.15 | 1.30 |
| Sn2–Br36 | 2.454 | 1 | 0.569 | 1.15 | 1.30 |
| Sn2–Br13 | 2.455 | 1 | 0.569 | 1.15 | 1.30 |
| Sn1–Br35 | 2.456 | 1 | 0.567 | 1.15 | 1.30 |
| Sn2–Br20 | 2.456 | 1 | 0.567 | 1.15 | 1.30 |
| Sn1–Br21 | 2.457 | 1 | 0.566 | 1.15 | 1.30 |
| Pb–Br19 | 2.545 | 1 | 0.525 | 1.27 | 1.27 |
| Pb–Br34 | 2.549 | 1 | 0.522 | 1.25 | 1.30 |
| Pb–Br11 | 2.550 | 1 | 0.520 | 1.25 | 1.30 |
| Pb–Br33 | 2.553 | 1 | 0.518 | 1.25 | 1.30 |

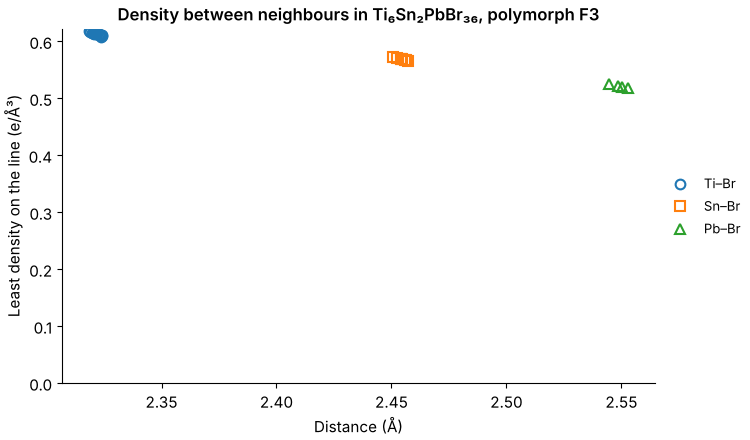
Ordering F3-1 (P1). The least electron density on the straight line between each pair of neighbours, against their distance.

This is the density in e/Å³ along the densest contact of each pair of elements, against the share of the way from the first atom to the second.

| Share | Ti–Br, 2.32 Å | Sn–Br, 2.45 Å | Pb–Br, 2.54 Å |
| --- | --- | --- | --- |
| 0.15 | 10.3 | 25.5 | 30 |
| 0.20 | 6.96 | 13.4 | 13.3 |
| 0.25 | 3.86 | 5.53 | 5.85 |
| 0.30 | 1.98 | 2.26 | 2.57 |
| 0.35 | 1.07 | 1.09 | 1.26 |
| 0.40 | 0.712 | 0.69 | 0.751 |
| 0.45 | 0.618 | 0.579 | 0.566 |
| 0.50 | 0.658 | 0.587 | 0.525 |
| 0.55 | 0.786 | 0.667 | 0.575 |
| 0.60 | 0.985 | 0.818 | 0.705 |
| 0.65 | 1.26 | 1.04 | 0.912 |
| 0.70 | 1.68 | 1.38 | 1.23 |
| 0.75 | 2.75 | 2.17 | 1.9 |
| 0.80 | 7.43 | 5.59 | 4.63 |
| 0.85 | 29.1 | 22.9 | 19.3 |

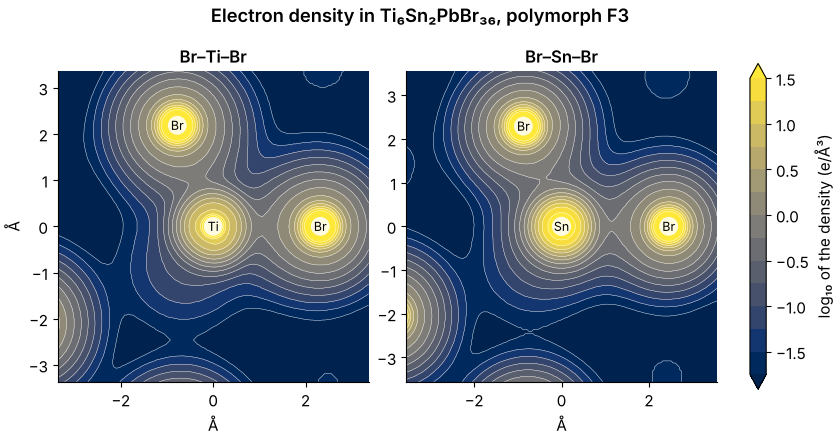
Ordering F3-1 (P1). The density of all electrons in planes through Br–Ti–Br and Br–Sn–Br, with contours a quarter of a decade apart. Atoms within 0.35 Å of a plane are labelled.

The electron localisation function, ELF, is near 1 where electrons pair, 0.5 in a uniform gas, and near 0 between closed shells. It was found from the smooth valence orbitals on a grid of 64×70×84 points, so it is only qualitative near a nucleus, and means nothing inside the cores. These are its values along the same lines.

| Share | Ti–Br | Sn–Br | Pb–Br |
| --- | --- | --- | --- |
| 0.25 | 0.76 | 0.11 | 0.15 |
| 0.30 | 0.58 | 0.22 | 0.25 |
| 0.35 | 0.35 | 0.30 | 0.36 |
| 0.40 | 0.25 | 0.33 | 0.38 |
| 0.45 | 0.35 | 0.41 | 0.36 |
| 0.50 | 0.57 | 0.57 | 0.45 |
| 0.55 | 0.74 | 0.72 | 0.61 |
| 0.60 | 0.82 | 0.78 | 0.72 |
| 0.65 | 0.84 | 0.79 | 0.76 |
| 0.70 | 0.82 | 0.77 | 0.76 |
| 0.75 | 0.78 | 0.71 | 0.72 |

| Pair | Mean ELF where the density is least |
| --- | --- |
| Ti–Br | 0.38 |
| Sn–Br | 0.47 |
| Pb–Br | 0.43 |

Its maxima above 0.6 that lie over 0.45 Å from every nucleus mark bonding pairs, lone pairs, or the closed outer shell of an anion or a cation. One this close to a heavy atom can lie inside its core. In a void with almost no density the function is unreliable. Those over 0.5 Å beyond the nearest atom's covalent radius aren't listed. This is the highest beside each site.

| Nearest site | ELF | Fractional position | Distance (Å) | Next nearest | Its distance (Å) |
| --- | --- | --- | --- | --- | --- |
| Br19 | 0.92 | 0.062 0.971 0.214 | 0.86 | Pb | 2.85 |
| Br34 | 0.91 | 0.984 0.843 0.952 | 0.83 | Pb | 2.78 |
| Br11 | 0.91 | 0.734 0.029 0.060 | 0.84 | Pb | 2.84 |
| Br22 | 0.91 | 0.312 0.514 0.286 | 0.83 | Sn1 | 2.76 |
| Br13 | 0.91 | 0.922 0.443 0.012 | 0.81 | Sn2 | 2.79 |
| Br36 | 0.91 | 0.750 0.786 0.060 | 0.83 | Sn2 | 2.78 |
| Br33 | 0.91 | 0.172 0.271 0.929 | 0.83 | Pb | 2.90 |
| Br7 | 0.91 | 0.500 0.600 0.476 | 0.82 | Sn1 | 2.76 |
| Br17 | 0.91 | 0.047 0.629 0.226 | 0.81 | Sn2 | 2.77 |
| Br35 | 0.91 | 0.109 0.771 0.464 | 0.85 | Sn1 | 2.77 |
| Br20 | 0.91 | 0.766 0.486 0.369 | 0.84 | Sn2 | 2.76 |
| Br21 | 0.91 | 0.484 0.943 0.274 | 0.81 | Sn1 | 2.82 |
| Br16 | 0.90 | 0.594 0.286 0.226 | 0.81 | Ti4 | 2.82 |
| Br25 | 0.90 | 0.562 0.771 0.679 | 0.82 | Ti6 | 2.82 |
| Br27 | 0.90 | 0.828 0.614 0.857 | 0.80 | Ti5 | 2.81 |
| Br30 | 0.90 | 0.594 0.500 0.952 | 0.83 | Ti4 | 2.85 |
| Br1 | 0.90 | 0.219 0.100 0.345 | 0.83 | Ti3 | 2.87 |
| Br9 | 0.90 | 0.844 0.571 0.536 | 0.82 | Ti1 | 2.83 |
| Br12 | 0.90 | 0.406 0.129 0.738 | 0.83 | Ti6 | 2.84 |
| Br15 | 0.90 | 0.172 0.400 0.131 | 0.82 | Ti4 | 2.80 |
| Br6 | 0.90 | 0.141 0.871 0.619 | 0.84 | Ti5 | 2.80 |
| Br23 | 0.90 | 0.406 0.357 0.738 | 0.81 | Ti1 | 2.79 |
| Br28 | 0.90 | 0.250 0.629 0.905 | 0.81 | Ti5 | 2.87 |
| Br3 | 0.90 | 0.484 0.943 0.500 | 0.84 | Ti2 | 2.82 |
| Br24 | 0.90 | 0.078 0.457 0.393 | 0.82 | Ti3 | 2.85 |
| Br18 | 0.90 | 0.812 0.214 0.298 | 0.81 | Ti2 | 2.84 |
| Br32 | 0.90 | 0.312 0.786 0.000 | 0.80 | Ti6 | 2.80 |
| Br4 | 0.90 | 0.828 0.857 0.607 | 0.82 | Ti2 | 2.85 |
| Br5 | 0.90 | 0.422 0.343 0.452 | 0.82 | Ti3 | 2.87 |
| Br31 | 0.90 | 0.750 0.343 0.869 | 0.80 | Ti1 | 2.81 |
| Br14 | 0.90 | 0.516 0.171 0.952 | 0.82 | Ti4 | 2.80 |
| Br29 | 0.90 | 0.766 0.986 0.786 | 0.83 | Ti6 | 2.86 |
| Br10 | 0.90 | 0.656 0.186 0.607 | 0.80 | Ti1 | 2.78 |
| Br8 | 0.90 | 0.078 0.100 0.702 | 0.82 | Ti3 | 2.85 |
| Br2 | 0.90 | 0.719 0.800 0.321 | 0.81 | Ti2 | 2.83 |
| Br26 | 0.90 | 0.062 0.443 0.679 | 0.81 | Ti5 | 2.83 |
| Ti3 | 0.86 | 0.188 0.200 0.512 | 0.49 | Br1 | 2.16 |
| Ti2 | 0.86 | 0.734 0.986 0.393 | 0.52 | Br2 | 2.15 |
| Ti4 | 0.86 | 0.406 0.329 0.060 | 0.50 | Br30 | 2.15 |
| Ti5 | 0.86 | 0.141 0.643 0.738 | 0.51 | Br6 | 2.16 |
| Ti6 | 0.86 | 0.453 0.886 0.833 | 0.49 | Br32 | 2.13 |
| Ti1 | 0.86 | 0.672 0.414 0.702 | 0.47 | Br31 | 2.18 |

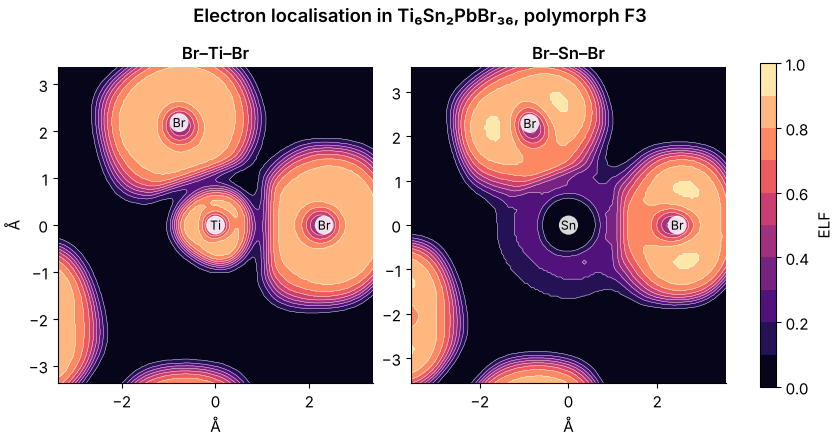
Ordering F3-1 (P1). The electron localisation function of the valence electrons in planes through Br–Ti–Br and Br–Sn–Br. Atoms within 0.35 Å of a plane are labelled, and values inside their cores mean nothing. Any specks or ragged edges where the density is low are numerical noise.

VASP averages an electron's electrostatic energy in the smooth density over a small sphere round each nucleus. Between atoms of one element, a lower energy tends to bind the core electrons more tightly. It isn't a core level, which also feels exchange and correlation, and the true shape of the atom's own shells inside its sphere. So calculated core levels can split by more or less. These are VASP's values in eV, with the atoms in order of atomic number.

```
 average (electrostatic) potential at core
       1-110.1661       2-110.1570       3-110.1243       4-110.1691       5-110.1696
       6-110.1392       7 -69.8547       8 -69.8819       9 -69.8696      10 -69.8804
      11 -69.8527      12 -69.8920      13 -69.9814      14 -69.8497      15 -69.8955
      16 -69.9038      17 -69.9125      18 -69.8612      19 -69.9309      20 -69.9089
      21 -69.8908      22 -69.9035      23 -69.9020      24 -69.8677      25 -69.9738
      26 -69.8899      27 -69.9717      28 -69.9454      29 -69.8985      30 -69.8478
      31 -69.8642      32 -69.9072      33 -69.8981      34 -69.8961      35 -69.8641
      36 -69.8916      37 -69.8803      38 -69.8681      39 -69.8812      40 -69.8964
      41 -69.9513      42 -69.9110      43 -86.8804      44 -86.8230      45 -61.7923
```

| Site | Energy at the core (eV) | Below the element's mean (eV) | Madelung potential of the Bader charges (V) | Of the nominal charges (V) |
| --- | --- | --- | --- | --- |
| Ti1 | -110.166 | +0.01 | -12.98 | -28.43 |
| Ti2 | -110.157 | 0.00 | -12.88 | -28.12 |
| Ti3 | -110.124 | -0.03 | -12.93 | -28.28 |
| Ti4 | -110.169 | +0.01 | -12.89 | -28.28 |
| Ti5 | -110.170 | +0.02 | -12.84 | -28.30 |
| Ti6 | -110.139 | -0.02 | -12.96 | -28.29 |
| Sn1 | -86.880 | +0.03 | -11.55 | -27.04 |
| Sn2 | -86.823 | -0.03 | -11.55 | -26.77 |
| Pb | -61.792 | 0.00 | -9.31 | -26.12 |
| Br1 | -69.855 | -0.04 | +4.85 | +10.30 |
| Br2 | -69.882 | -0.01 | +5.16 | +11.18 |
| Br3 | -69.870 | -0.03 | +4.88 | +10.44 |
| Br4 | -69.880 | -0.02 | +4.81 | +10.27 |
| Br5 | -69.853 | -0.04 | +4.63 | +9.88 |
| Br6 | -69.892 | 0.00 | +4.88 | +10.40 |
| Br7 | -69.981 | +0.08 | +4.27 | +10.00 |
| Br8 | -69.850 | -0.05 | +4.54 | +9.86 |
| Br9 | -69.895 | 0.00 | +4.59 | +9.76 |
| Br10 | -69.904 | +0.01 | +5.01 | +10.75 |
| Br11 | -69.912 | +0.02 | +2.70 | +8.74 |
| Br12 | -69.861 | -0.04 | +4.90 | +10.67 |
| Br13 | -69.931 | +0.03 | +4.12 | +9.83 |
| Br14 | -69.909 | +0.01 | +5.02 | +10.73 |
| Br15 | -69.891 | -0.01 | +4.85 | +10.51 |
| Br16 | -69.903 | +0.01 | +4.85 | +10.35 |
| Br17 | -69.902 | +0.01 | +3.95 | +9.49 |
| Br18 | -69.868 | -0.03 | +4.89 | +10.64 |
| Br19 | -69.974 | +0.08 | +2.96 | +9.55 |
| Br20 | -69.890 | -0.01 | +3.92 | +9.27 |
| Br21 | -69.972 | +0.08 | +3.88 | +8.98 |
| Br22 | -69.945 | +0.05 | +4.39 | +10.19 |
| Br23 | -69.898 | 0.00 | +4.61 | +9.75 |
| Br24 | -69.848 | -0.05 | +4.97 | +10.74 |
| Br25 | -69.864 | -0.03 | +4.82 | +10.26 |
| Br26 | -69.907 | +0.01 | +5.11 | +10.83 |
| Br27 | -69.898 | 0.00 | +4.83 | +10.30 |
| Br28 | -69.896 | 0.00 | +4.84 | +10.35 |
| Br29 | -69.864 | -0.03 | +4.53 | +9.84 |
| Br30 | -69.892 | 0.00 | +4.84 | +10.38 |
| Br31 | -69.880 | -0.02 | +4.86 | +10.55 |
| Br32 | -69.868 | -0.03 | +4.59 | +9.91 |
| Br33 | -69.881 | -0.02 | +2.64 | +8.57 |
| Br34 | -69.896 | 0.00 | +3.22 | +9.88 |
| Br35 | -69.951 | +0.05 | +3.96 | +9.19 |
| Br36 | -69.911 | +0.01 | +4.22 | +10.08 |

The Madelung potentials are Ewald sums over point charges at the other nuclei. A higher one binds electrons more tightly, but it leaves out the atom's own charge and the shapes of its neighbours, so it need not follow small shifts. Their energy, E = ½ Σ qV, is -2.95 eV per atom with the Bader charges and -15.12 with the nominal ones.

### Ordering F3-55 (P1)

The cell has 45 atoms, and these vectors in Å, which fix the axes x, y and z and all fractional coordinates: a₁ = (10.4523, 0.0128, -0.0160); a₂ = (0.1135, 11.4751, -0.0243); a₃ = (2.9232, 3.3338, 13.1646). The density is that of r²SCAN+rVV10 in VASP at 600 eV, on a 2×2×2 mesh of k-points, and is tabulated on a grid of 150×180×200 points.

```
       N       E                     dE             d eps       ncg     rms          rms(c)
DAV:   1    -0.715704762482E+03   -0.71570E+03   -0.79079E+00  6776   0.249E+01    0.766E+00
DAV:   2    -0.715090197682E+03    0.61456E+00   -0.38333E+00  6872   0.246E+01    0.766E+00
DAV:   3    -0.713899996856E+03    0.11902E+01   -0.85104E-01  7048   0.163E+01    0.120E+00
DAV:   4    -0.713945055260E+03   -0.45058E-01   -0.21352E-01  7232   0.260E+00    0.643E-01
DAV:   5    -0.713943493945E+03    0.15613E-02   -0.40580E-02  7256   0.140E+00    0.372E-01
DAV:   6    -0.713943042205E+03    0.45174E-03   -0.81313E-03  7064   0.732E-01    0.192E-01
DAV:   7    -0.713942872514E+03    0.16969E-03   -0.23289E-03  7008   0.487E-01    0.126E-01
DAV:   8    -0.713942553116E+03    0.31940E-03   -0.51238E-04  6880   0.278E-01    0.215E-02
DAV:   9    -0.713942549765E+03    0.33505E-05   -0.19055E-04  6240   0.614E-02    0.129E-02
DAV:  10    -0.713942538864E+03    0.10901E-04   -0.63957E-06  2880   0.361E-02
   1 F= -.71394254E+03 E0= -.71394254E+03  d E =-.958728E-81
```

This is critic2's table, with the atoms in order of atomic number. Volumes are in bohr³, each of 0.14818 Å³. The last column has the valence electrons in each basin, and the columns cp, ncp and mult, which label the sites, aren't used. Nor are Pop and Lap, the sums of the whole density and its Laplacian, which the cusps spoil.

```
* Integrated atomic properties
# Integrable properties 1 to 4
# Id   cp   ncp   Name  Z   mult     Volume            Pop             Lap          electrons
  1    1    1      Ti   22  --   7.31810607E+01  2.00284026E+01 -6.41238679E-02  1.01606565E+01
  2    2    2      Ti   22  --   7.30844401E+01  2.08919715E+01  6.69916596E-01  1.01610177E+01
  3    3    3      Ti   22  --   7.29170286E+01  2.02258885E+01 -4.68117870E-01  1.01620286E+01
  4    4    4      Ti   22  --   7.24930658E+01  1.97402066E+01  1.57749273E+00  1.01642378E+01
  5    5    5      Ti   22  --   7.30885331E+01  1.99143661E+01  1.51434801E+00  1.01609388E+01
  6    6    6      Ti   22  --   7.29111096E+01  1.92555519E+01  7.64845267E-02  1.01619572E+01
  7    7    7      Br   35  --   2.67065302E+02  3.42985004E+01  5.61382701E-01  7.42159067E+00
  8    8    8      Br   35  --   2.65473307E+02  3.41311353E+01 -5.96009855E-01  7.35291710E+00
  9    9    9      Br   35  --   2.69920988E+02  3.37926747E+01 -5.82368001E-01  7.34510559E+00
  10   10   10     Br   35  --   2.69022020E+02  3.47296478E+01  7.39243683E-01  7.34428954E+00
  11   11   11     Br   35  --   2.71054098E+02  3.38764062E+01 -3.20340043E-02  7.42655814E+00
  12   12   12     Br   35  --   2.71664866E+02  3.40379456E+01  6.30969087E-02  7.45954297E+00
  13   13   13     Br   35  --   2.72973321E+02  3.53848265E+01 -4.51906374E-01  7.45952470E+00
  14   14   14     Br   35  --   2.70459937E+02  3.55442014E+01  1.48350225E+00  7.42660675E+00
  15   15   15     Br   35  --   2.76437803E+02  3.40015594E+01 -2.74612581E-01  7.45943450E+00
  16   16   16     Br   35  --   2.74025204E+02  3.44088903E+01  3.37650575E-01  7.46631270E+00
  17   17   17     Br   35  --   2.76843752E+02  3.50757808E+01 -3.04614853E+00  7.46142877E+00
  18   18   18     Br   35  --   2.71281711E+02  3.38428932E+01 -2.37788904E-01  7.42215902E+00
  19   19   19     Br   35  --   2.70395249E+02  4.35133108E+01 -6.60722655E+00  7.45478606E+00
  20   20   20     Br   35  --   2.75570452E+02  3.43283989E+01  1.19059309E-02  7.46462401E+00
  21   21   21     Br   35  --   2.73283883E+02  3.39661907E+01  2.15263523E+00  7.46297279E+00
  22   22   22     Br   35  --   2.73528678E+02  3.38625597E+01 -4.53171350E-01  7.45770892E+00
  23   23   23     Br   35  --   2.73606192E+02  3.39545930E+01 -3.64876698E-01  7.45687187E+00
  24   24   24     Br   35  --   2.68261448E+02  3.46572244E+01  9.16782547E-01  7.34829337E+00
  25   25   25     Br   35  --   2.73439609E+02  3.68511017E+01  7.10501688E-01  7.45833847E+00
  26   26   26     Br   35  --   2.70739349E+02  3.39834193E+01  1.87857859E-01  7.45594175E+00
  27   27   27     Br   35  --   2.77158237E+02  3.40527814E+01 -4.70170680E-01  7.45999128E+00
  28   28   28     Br   35  --   2.70082535E+02  3.39059792E+01 -5.52929433E-01  7.46268496E+00
  29   29   29     Br   35  --   2.75753340E+02  3.41364734E+01  8.71178000E-01  7.45928873E+00
  30   30   30     Br   35  --   2.70535896E+02  3.48980963E+01 -9.00196887E-01  7.42161486E+00
  31   31   31     Br   35  --   2.70611862E+02  3.50902352E+01  1.20099983E-01  7.42621216E+00
  32   32   32     Br   35  --   2.75315667E+02  3.39942353E+01  3.17467480E-01  7.46514189E+00
  33   33   33     Br   35  --   2.73262237E+02  3.43448399E+01 -8.09750592E-02  7.45880323E+00
  34   34   34     Br   35  --   2.74902884E+02  3.43682467E+01  9.93006864E-01  7.45856425E+00
  35   35   35     Br   35  --   2.73572349E+02  4.00389851E+01 -3.85975571E+00  7.42853289E+00
  36   36   36     Br   35  --   2.74451483E+02  3.40435365E+01  2.22461371E+00  7.45995730E+00
  37   37   37     Br   35  --   2.75103683E+02  3.44134457E+01  4.76973502E+00  7.45738081E+00
  38   38   38     Br   35  --   2.74752496E+02  3.40125116E+01 -3.45859965E-01  7.42825091E+00
  39   39   39     Br   35  --   2.77167956E+02  3.41574764E+01 -1.61370087E+00  7.45987317E+00
  40   40   40     Br   35  --   2.69837787E+02  4.12431370E+01  2.35678784E+00  7.46253724E+00
  41   41   41     Br   35  --   2.76710106E+02  3.40709583E+01  4.07475557E-01  7.46067146E+00
  42   42   42     Br   35  --   2.72658968E+02  3.45324978E+01 -2.31379795E-01  7.45154457E+00
  43   43   43     Sn   50  --   1.25446477E+02  4.66796861E+01 -6.29020684E-01  1.22852246E+01
  44   44   44     Sn   50  --   1.25950332E+02  4.85868885E+01 -1.43980465E+00  1.22856171E+01
  45   45   45     Pb   82  --   1.58655214E+02  7.71666531E+01  2.39012632E-01  1.46322638E+01
------------------------------------------------------------------------------------------------
  Sum                            1.06646519E+04  1.55203431E+03 -1.59921520E-11  3.68000000E+02
```

critic2 took 22.3 s, reading the grids included, with 16 threads (AMD EPYC).

The basins hold 368.000 of the cell's 368 valence electrons, and fill 1580.34 of its 1580.34 Å³. An atom's charge is the valence count that the calculation gives it, less the electrons N in its basin. Its radius is that of a sphere of the basin's volume.

| Site | Atoms | Fractional position | Valence | N | Charge (e) | Volume (Å³) | Radius (Å) |
| --- | --- | --- | --- | --- | --- | --- | --- |
| Ti1 | 1 | 0.679 0.387 0.679 | 12 | 10.161 | +1.839 | 10.84 | 1.37 |
| Ti2 | 1 | 0.348 0.723 0.346 | 12 | 10.161 | +1.839 | 10.83 | 1.37 |
| Ti3 | 1 | 0.424 0.311 0.089 | 12 | 10.162 | +1.838 | 10.81 | 1.37 |
| Ti4 | 1 | 0.828 0.568 0.162 | 12 | 10.164 | +1.836 | 10.74 | 1.37 |
| Ti5 | 1 | 0.010 0.055 0.015 | 12 | 10.161 | +1.839 | 10.83 | 1.37 |
| Ti6 | 1 | 0.091 0.643 0.758 | 12 | 10.162 | +1.838 | 10.80 | 1.37 |
| Sn1 | 1 | 0.164 0.238 0.495 | 14 | 12.285 | +1.715 | 18.59 | 1.64 |
| Sn2 | 1 | 0.495 0.899 0.829 | 14 | 12.286 | +1.714 | 18.66 | 1.65 |
| Pb | 1 | 0.760 0.977 0.423 | 16 | 14.632 | +1.368 | 23.51 | 1.78 |
| Br1 | 1 | 0.201 0.081 0.401 | 7 | 7.422 | -0.422 | 39.57 | 2.11 |
| Br2 | 1 | 0.792 0.814 0.324 | 7 | 7.353 | -0.353 | 39.34 | 2.11 |
| Br3 | 1 | 0.518 0.007 0.483 | 7 | 7.345 | -0.345 | 40.00 | 2.12 |
| Br4 | 1 | 0.867 0.914 0.575 | 7 | 7.344 | -0.344 | 39.86 | 2.12 |
| Br5 | 1 | 0.376 0.321 0.502 | 7 | 7.427 | -0.427 | 40.17 | 2.12 |
| Br6 | 1 | 0.187 0.825 0.657 | 7 | 7.460 | -0.460 | 40.26 | 2.13 |
| Br7 | 1 | 0.447 0.662 0.483 | 7 | 7.460 | -0.460 | 40.45 | 2.13 |
| Br8 | 1 | 0.045 0.149 0.670 | 7 | 7.427 | -0.427 | 40.08 | 2.12 |
| Br9 | 1 | 0.775 0.569 0.577 | 7 | 7.459 | -0.459 | 40.96 | 2.14 |
| Br10 | 1 | 0.702 0.243 0.585 | 7 | 7.466 | -0.466 | 40.61 | 2.13 |
| Br11 | 1 | 0.788 0.078 0.073 | 7 | 7.461 | -0.461 | 41.02 | 2.14 |
| Br12 | 1 | 0.370 0.064 0.751 | 7 | 7.422 | -0.422 | 40.20 | 2.13 |
| Br13 | 1 | 0.860 0.418 0.074 | 7 | 7.455 | -0.455 | 40.07 | 2.12 |
| Br14 | 1 | 0.449 0.164 0.999 | 7 | 7.465 | -0.465 | 40.84 | 2.14 |
| Br15 | 1 | 0.203 0.337 0.147 | 7 | 7.463 | -0.463 | 40.50 | 2.13 |
| Br16 | 1 | 0.523 0.253 0.227 | 7 | 7.458 | -0.458 | 40.53 | 2.13 |
| Br17 | 1 | 0.030 0.643 0.169 | 7 | 7.457 | -0.457 | 40.54 | 2.13 |
| Br18 | 1 | 0.867 0.175 0.310 | 7 | 7.348 | -0.348 | 39.75 | 2.12 |
| Br19 | 1 | 0.113 0.993 0.151 | 7 | 7.458 | -0.458 | 40.52 | 2.13 |
| Br20 | 1 | 0.709 0.486 0.326 | 7 | 7.456 | -0.456 | 40.12 | 2.12 |
| Br21 | 1 | 0.445 0.904 0.243 | 7 | 7.460 | -0.460 | 41.07 | 2.14 |
| Br22 | 1 | 0.369 0.579 0.252 | 7 | 7.463 | -0.463 | 40.02 | 2.12 |
| Br23 | 1 | 0.457 0.411 0.737 | 7 | 7.459 | -0.459 | 40.86 | 2.14 |
| Br24 | 1 | 0.038 0.400 0.415 | 7 | 7.422 | -0.422 | 40.09 | 2.12 |
| Br25 | 1 | 0.532 0.745 0.731 | 7 | 7.426 | -0.426 | 40.10 | 2.12 |
| Br26 | 1 | 0.117 0.498 0.665 | 7 | 7.465 | -0.465 | 40.80 | 2.14 |
| Br27 | 1 | 0.869 0.665 0.815 | 7 | 7.459 | -0.459 | 40.49 | 2.13 |
| Br28 | 1 | 0.189 0.582 0.896 | 7 | 7.459 | -0.459 | 40.74 | 2.13 |
| Br29 | 1 | 0.707 0.979 0.840 | 7 | 7.428 | -0.428 | 40.54 | 2.13 |
| Br30 | 1 | 0.522 0.492 0.986 | 7 | 7.460 | -0.460 | 40.67 | 2.13 |
| Br31 | 1 | 0.778 0.327 0.817 | 7 | 7.457 | -0.457 | 40.77 | 2.14 |
| Br32 | 1 | 0.373 0.808 0.002 | 7 | 7.428 | -0.428 | 40.71 | 2.13 |
| Br33 | 1 | 0.106 0.237 0.913 | 7 | 7.460 | -0.460 | 41.07 | 2.14 |
| Br34 | 1 | 0.033 0.912 0.920 | 7 | 7.463 | -0.463 | 39.99 | 2.12 |
| Br35 | 1 | 0.126 0.748 0.403 | 7 | 7.461 | -0.461 | 41.00 | 2.14 |
| Br36 | 1 | 0.713 0.722 0.083 | 7 | 7.452 | -0.452 | 40.40 | 2.13 |

For an error bar the charges were found again in r²SCAN with lighter settings: 500 eV, a 1×1×1 mesh, a grid of 128×144×180 points and no rVV10.

```
* Integrated atomic properties
# Integrable properties 1 to 4
# Id   cp   ncp   Name  Z   mult     Volume            Pop             Lap          electrons
  1    1    1      Ti   22  --   7.33768945E+01  2.07643059E+01  2.09712448E+00  1.01639016E+01
  2    2    2      Ti   22  --   7.32382198E+01  1.92296781E+01  1.87853672E-01  1.01633600E+01
  3    3    3      Ti   22  --   7.30297057E+01  2.02393512E+01  8.68938806E-01  1.01644546E+01
  4    4    4      Ti   22  --   7.25738747E+01  2.12285208E+01  3.65414918E-01  1.01675541E+01
  5    5    5      Ti   22  --   7.32483331E+01  2.04517830E+01  1.54516029E+00  1.01637404E+01
  6    6    6      Ti   22  --   7.30213217E+01  1.90090284E+01  3.18885628E-01  1.01647332E+01
  7    7    7      Br   35  --   2.66873682E+02  3.41725697E+01  1.64843305E+00  7.41946107E+00
  8    8    8      Br   35  --   2.65263830E+02  3.37260602E+01  3.99765736E+00  7.35100418E+00
  9    9    9      Br   35  --   2.69850687E+02  3.87121247E+01 -1.78101329E+00  7.34261564E+00
  10   10   10     Br   35  --   2.68976986E+02  3.37806286E+01  2.20513214E+00  7.34200617E+00
  11   11   11     Br   35  --   2.70850865E+02  3.41459862E+01 -7.17769291E-01  7.42458271E+00
  12   12   12     Br   35  --   2.71620767E+02  3.61608457E+01 -5.25844465E-01  7.46020543E+00
  13   13   13     Br   35  --   2.73095424E+02  3.50188296E+01 -2.14278711E+00  7.45923040E+00
  14   14   14     Br   35  --   2.70509405E+02  3.38008251E+01 -7.34700294E-01  7.42491288E+00
  15   15   15     Br   35  --   2.76383511E+02  4.64974416E+01  2.23818117E+00  7.45896632E+00
  16   16   16     Br   35  --   2.73977003E+02  3.56192398E+01 -2.02172273E+00  7.46649560E+00
  17   17   17     Br   35  --   2.76880729E+02  3.62165066E+01 -1.87519847E+00  7.46038463E+00
  18   18   18     Br   35  --   2.71248521E+02  3.39299217E+01  6.83282666E-01  7.42157445E+00
  19   19   19     Br   35  --   2.70365053E+02  3.43316025E+01 -1.57984850E-01  7.45545210E+00
  20   20   20     Br   35  --   2.75562446E+02  3.38351064E+01 -1.95992950E+00  7.46542573E+00
  21   21   21     Br   35  --   2.73381175E+02  3.40031411E+01 -3.08024971E-01  7.46279480E+00
  22   22   22     Br   35  --   2.73631628E+02  3.47376878E+01 -1.62521625E+00  7.45708571E+00
  23   23   23     Br   35  --   2.73618148E+02  3.39663318E+01  4.53490903E-01  7.45697875E+00
  24   24   24     Br   35  --   2.68144498E+02  4.13297000E+01  2.59784431E+00  7.34752024E+00
  25   25   25     Br   35  --   2.73514977E+02  3.41763323E+01 -1.51943754E+00  7.45685903E+00
  26   26   26     Br   35  --   2.70901632E+02  3.42920896E+01 -4.25255144E+00  7.45620033E+00
  27   27   27     Br   35  --   2.77027311E+02  3.56339915E+01  2.57216867E+00  7.45925178E+00
  28   28   28     Br   35  --   2.70045542E+02  3.38385153E+01 -3.34320250E-01  7.46336006E+00
  29   29   29     Br   35  --   2.75779381E+02  3.38604887E+01  1.51077073E-01  7.45958816E+00
  30   30   30     Br   35  --   2.70520918E+02  3.38169058E+01  2.03720503E-01  7.42076350E+00
  31   31   31     Br   35  --   2.70420558E+02  3.44796632E+01 -7.01119211E-01  7.42471993E+00
  32   32   32     Br   35  --   2.75295604E+02  3.39859175E+01  1.15894972E+00  7.46546985E+00
  33   33   33     Br   35  --   2.73349769E+02  3.44443343E+01  2.27942273E+00  7.45896507E+00
  34   34   34     Br   35  --   2.75042128E+02  3.48003712E+01 -9.06002985E-01  7.45773079E+00
  35   35   35     Br   35  --   2.73379110E+02  3.40965455E+01  7.32419314E-01  7.42587077E+00
  36   36   36     Br   35  --   2.74395376E+02  3.39997917E+01  3.87680336E-01  7.45990706E+00
  37   37   37     Br   35  --   2.75175786E+02  3.43257619E+01 -1.22697050E+00  7.45692351E+00
  38   38   38     Br   35  --   2.74761690E+02  3.38967962E+01 -3.25617261E-01  7.42535563E+00
  39   39   39     Br   35  --   2.77019627E+02  3.38466159E+01  2.45812449E+00  7.45842510E+00
  40   40   40     Br   35  --   2.69729127E+02  3.42169063E+01 -7.17270796E-01  7.46169114E+00
  41   41   41     Br   35  --   2.76727415E+02  3.39235300E+01 -3.43141650E-01  7.46129223E+00
  42   42   42     Br   35  --   2.72819009E+02  3.97512507E+01 -2.95243009E+00  7.45282409E+00
  43   43   43     Sn   50  --   1.25530344E+02  5.01250382E+01 -7.84192179E-01  1.22890993E+01
  44   44   44     Sn   50  --   1.25988819E+02  4.55795657E+01 -1.85324066E-01  1.22889369E+01
  45   45   45     Pb   82  --   1.58505087E+02  7.54309697E+01 -1.05239304E+00  1.46323260E+01
------------------------------------------------------------------------------------------------
  Sum                            1.06646519E+04  1.55742860E+03 -1.22630794E-11  3.68000001E+02
```

critic2 took 19.9 s, reading the grids included, with 16 threads (Intel(R) Xeon(R) Processor).

Then they were found with those settings in the hybrid HSE06.

```
       N       E                     dE             d eps       ncg     rms          rms(c)
DAV:   1    -0.215245027581E+03   -0.21525E+03   -0.82903E+00   768   0.238E+01    0.337E+00
DAV:   2    -0.214997920326E+03    0.24711E+00   -0.91362E-01   848   0.645E+00    0.158E+00
DAV:   3    -0.215020122036E+03   -0.22202E-01   -0.25392E-01   832   0.336E+00    0.120E+00
DAV:   4    -0.215004872850E+03    0.15249E-01   -0.46138E-02   816   0.139E+00    0.793E-01
DAV:   5    -0.214997404859E+03    0.74680E-02   -0.17131E-02   656   0.964E-01    0.503E-01
DAV:   6    -0.214998482890E+03   -0.10780E-02   -0.17128E-02   672   0.454E-01    0.377E-01
DAV:   7    -0.214997493495E+03    0.98940E-03   -0.92360E-04   384   0.455E-01    0.266E-01
DAV:   8    -0.214997543890E+03   -0.50395E-04   -0.90300E-04   272   0.249E-01    0.206E-01
DAV:   9    -0.214997503118E+03    0.40772E-04   -0.73840E-04   272   0.362E-01    0.150E-01
DAV:  10    -0.214997543173E+03   -0.40055E-04   -0.75760E-04   272   0.215E-01    0.114E-01
DAV:  11    -0.214997605581E+03   -0.62409E-04   -0.53379E-04   272   0.314E-01    0.840E-02
DAV:  12    -0.214997661481E+03   -0.55899E-04   -0.47181E-04   272   0.207E-01    0.665E-02
DAV:  13    -0.214997714346E+03   -0.52865E-04   -0.39113E-04   272   0.274E-01    0.480E-02
DAV:  14    -0.214997760826E+03   -0.46480E-04   -0.35091E-04   272   0.190E-01
   1 F= -.21499776E+03 E0= -.21499776E+03  d E =-.452126E-31
```

```
* Integrated atomic properties
# Integrable properties 1 to 4
# Id   cp   ncp   Name  Z   mult     Volume            Pop             Lap          electrons
  1    1    1      Ti   22  --   7.29807964E+01  2.07041506E+01  1.89785328E+00  1.01064433E+01
  2    2    2      Ti   22  --   7.28749603E+01  1.91728547E+01  1.67531539E-01  1.01064082E+01
  3    3    3      Ti   22  --   7.26527319E+01  2.01810341E+01  7.81608109E-01  1.01074694E+01
  4    4    4      Ti   22  --   7.22201189E+01  2.11714503E+01  3.51150836E-01  1.01105311E+01
  5    5    5      Ti   22  --   7.28820536E+01  2.03946180E+01  1.40553888E+00  1.01065159E+01
  6    6    6      Ti   22  --   7.26426455E+01  1.89505780E+01  3.13738504E-01  1.01074303E+01
  7    7    7      Br   35  --   2.67045115E+02  3.41773401E+01  1.55033399E+00  7.42411945E+00
  8    8    8      Br   35  --   2.65677357E+02  3.37342187E+01  4.03053390E+00  7.35919523E+00
  9    9    9      Br   35  --   2.70439070E+02  3.87197391E+01 -1.84343340E+00  7.35054844E+00
  10   10   10     Br   35  --   2.69534814E+02  3.37881051E+01  2.26459104E+00  7.34975631E+00
  11   11   11     Br   35  --   2.70902322E+02  3.41500235E+01 -7.54085728E-01  7.42826564E+00
  12   12   12     Br   35  --   2.71824505E+02  3.61748354E+01 -5.92982393E-01  7.47431676E+00
  13   13   13     Br   35  --   2.73212384E+02  3.50326155E+01 -2.33300395E+00  7.47271540E+00
  14   14   14     Br   35  --   2.70557803E+02  3.38045529E+01 -7.53343758E-01  7.42877034E+00
  15   15   15     Br   35  --   2.76572770E+02  4.65125396E+01  2.43800056E+00  7.47294783E+00
  16   16   16     Br   35  --   2.74285380E+02  3.56334124E+01 -1.80487860E+00  7.47991373E+00
  17   17   17     Br   35  --   2.77092192E+02  3.62306653E+01 -1.83501537E+00  7.47504321E+00
  18   18   18     Br   35  --   2.71345235E+02  3.39328690E+01  6.88362272E-01  7.42482962E+00
  19   19   19     Br   35  --   2.70469628E+02  3.43467675E+01 -8.93033871E-02  7.47038175E+00
  20   20   20     Br   35  --   2.75711851E+02  3.38491539E+01 -1.87363478E+00  7.47868588E+00
  21   21   21     Br   35  --   2.73507666E+02  3.40170960E+01 -2.02551143E-01  7.47590210E+00
  22   22   22     Br   35  --   2.73857062E+02  3.47520436E+01 -1.70094011E+00  7.47064225E+00
  23   23   23     Br   35  --   2.73727508E+02  3.39811557E+01  4.40217830E-01  7.47167230E+00
  24   24   24     Br   35  --   2.68650230E+02  4.13376464E+01  2.64340596E+00  7.35557154E+00
  25   25   25     Br   35  --   2.73658649E+02  3.41901489E+01 -1.52367627E+00  7.47119348E+00
  26   26   26     Br   35  --   2.70987151E+02  3.43069182E+01 -4.26372827E+00  7.47076065E+00
  27   27   27     Br   35  --   2.77212913E+02  3.56481339E+01  2.52002054E+00  7.47331562E+00
  28   28   28     Br   35  --   2.70094462E+02  3.38519679E+01 -3.00928321E-01  7.47652666E+00
  29   29   29     Br   35  --   2.75866618E+02  3.38748641E+01  1.86709164E-01  7.47285467E+00
  30   30   30     Br   35  --   2.70538481E+02  3.38204073E+01  1.36223748E-01  7.42386824E+00
  31   31   31     Br   35  --   2.70569658E+02  3.44832604E+01 -6.43140427E-01  7.42843992E+00
  32   32   32     Br   35  --   2.75465090E+02  3.40000573E+01  1.13974401E+00  7.47927774E+00
  33   33   33     Br   35  --   2.73485423E+02  3.44584216E+01  2.23215241E+00  7.47291960E+00
  34   34   34     Br   35  --   2.75191290E+02  3.48146165E+01 -9.42494283E-01  7.47181931E+00
  35   35   35     Br   35  --   2.73445195E+02  3.41000402E+01  7.44209953E-01  7.42977953E+00
  36   36   36     Br   35  --   2.74514126E+02  3.40141279E+01  3.77086027E-01  7.47324593E+00
  37   37   37     Br   35  --   2.75247979E+02  3.43402403E+01 -1.20621368E+00  7.47019082E+00
  38   38   38     Br   35  --   2.74853074E+02  3.39008464E+01 -3.44941459E-01  7.42958858E+00
  39   39   39     Br   35  --   2.77154227E+02  3.38609230E+01  2.45919655E+00  7.47312507E+00
  40   40   40     Br   35  --   2.69793527E+02  3.42302500E+01 -5.96637783E-01  7.47569953E+00
  41   41   41     Br   35  --   2.76889623E+02  3.39370647E+01 -3.26866542E-01  7.47477158E+00
  42   42   42     Br   35  --   2.72963516E+02  3.97654103E+01 -2.90585469E+00  7.46698295E+00
  43   43   43     Sn   50  --   1.24915623E+02  5.01158926E+01 -6.28207369E-01  1.22799116E+01
  44   44   44     Sn   50  --   1.25369068E+02  4.55700398E+01 -1.87333652E-01  1.22797484E+01
  45   45   45     Pb   82  --   1.55770028E+02  7.53958417E+01 -1.11501377E+00  1.45979048E+01
------------------------------------------------------------------------------------------------
  Sum                            1.06646519E+04  1.55742894E+03  8.49764703E-13  3.68000001E+02
```

The error bar is the root of the sum of the squares of the two changes in each element's mean. It covers the settings and the choice between these two functionals, and not the choice of how to divide space.

| Element | First run (e) | Lighter settings (e) | HSE06 (e) | ± |
| --- | --- | --- | --- | --- |
| Ti | +1.838 | +1.835 | +1.893 | 0.057 |
| Sn | +1.715 | +1.711 | +1.720 | 0.010 |
| Pb | +1.368 | +1.368 | +1.402 | 0.034 |
| Br | -0.440 | -0.439 | -0.450 | 0.011 |

Hirshfeld's rule divides space otherwise. It shares the density at each point among the atoms in proportion to their free, neutral densities, and usually gives smaller charges. Here it was applied to the smooth valence density of the first run.

```
* Integrated atomic properties
# Integrable properties 1 to 4
# Id   cp   ncp   Name  Z   mult     Volume            Pop             Lap          electrons
  1    1    1      Ti   22  --   2.23916235E+02  2.15730707E+01  2.51163812E+00  1.16441255E+01
  2    2    2      Ti   22  --   2.23074573E+02  2.24368160E+01  2.50129964E+00  1.16446587E+01
  3    3    3      Ti   22  --   2.23798449E+02  2.17709015E+01  2.50293957E+00  1.16457976E+01
  4    4    4      Ti   22  --   2.17375689E+02  2.12852073E+01  2.52241768E+00  1.16478870E+01
  5    5    5      Ti   22  --   2.22635644E+02  2.14592832E+01  2.52289271E+00  1.16446300E+01
  6    6    6      Ti   22  --   2.23553238E+02  2.08006377E+01  2.51544639E+00  1.16457747E+01
  7    7    7      Br   35  --   2.36624863E+02  3.39685965E+01 -5.00990533E-01  7.09852592E+00
  8    8    8      Br   35  --   2.35181413E+02  3.38730121E+01 -4.41005204E-01  7.09947833E+00
  9    9    9      Br   35  --   2.42206066E+02  3.35529524E+01 -3.81340243E-01  7.10980502E+00
  10   10   10     Br   35  --   2.41584036E+02  3.44896544E+01 -3.83402684E-01  7.10875231E+00
  11   11   11     Br   35  --   2.40614643E+02  3.35472657E+01 -4.92003466E-01  7.10420485E+00
  12   12   12     Br   35  --   2.36486876E+02  3.36591905E+01 -6.07257561E-01  7.09603264E+00
  13   13   13     Br   35  --   2.36403070E+02  3.50032818E+01 -6.15560959E-01  7.09330654E+00
  14   14   14     Br   35  --   2.40275909E+02  3.52155683E+01 -4.93761432E-01  7.10475217E+00
  15   15   15     Br   35  --   2.40452887E+02  3.36226745E+01 -6.04541584E-01  7.09572124E+00
  16   16   16     Br   35  --   2.37085951E+02  3.40261681E+01 -6.25439519E-01  7.09894082E+00
  17   17   17     Br   35  --   2.40698640E+02  3.46948274E+01 -6.08909146E-01  7.09569473E+00
  18   18   18     Br   35  --   2.41001867E+02  3.35162861E+01 -4.90533376E-01  7.10241533E+00
  19   19   19     Br   35  --   2.33852897E+02  4.31295273E+01 -6.36128513E-01  7.08626500E+00
  20   20   20     Br   35  --   2.37425959E+02  3.39417844E+01 -6.33799582E-01  7.09331499E+00
  21   21   21     Br   35  --   2.36568177E+02  3.35830306E+01 -6.14266220E-01  7.09505970E+00
  22   22   22     Br   35  --   2.38094171E+02  3.34836197E+01 -6.04479282E-01  7.09408827E+00
  23   23   23     Br   35  --   2.37979651E+02  3.35731936E+01 -6.10062051E-01  7.09058387E+00
  24   24   24     Br   35  --   2.39662996E+02  3.44117438E+01 -3.98871150E-01  7.10727888E+00
  25   25   25     Br   35  --   2.36866407E+02  3.64700171E+01 -6.17937102E-01  7.09262434E+00
  26   26   26     Br   35  --   2.36401229E+02  3.36018345E+01 -6.08165161E-01  7.08957092E+00
  27   27   27     Br   35  --   2.41113030E+02  3.36730479E+01 -6.04417705E-01  7.09544410E+00
  28   28   28     Br   35  --   2.32317287E+02  3.35168490E+01 -6.40421626E-01  7.08896004E+00
  29   29   29     Br   35  --   2.39474911E+02  3.37538030E+01 -6.11759088E-01  7.09187133E+00
  30   30   30     Br   35  --   2.39555340E+02  3.45674222E+01 -5.03416112E-01  7.09780692E+00
  31   31   31     Br   35  --   2.39198685E+02  3.47602707E+01 -5.01726577E-01  7.10309746E+00
  32   32   32     Br   35  --   2.36931137E+02  3.36072959E+01 -6.37979315E-01  7.09352018E+00
  33   33   33     Br   35  --   2.37075156E+02  3.39618753E+01 -6.16126819E-01  7.09116614E+00
  34   34   34     Br   35  --   2.38140907E+02  3.39856437E+01 -6.18142803E-01  7.09126476E+00
  35   35   35     Br   35  --   2.42317091E+02  3.97107353E+01 -4.94179023E-01  7.10705026E+00
  36   36   36     Br   35  --   2.37929916E+02  3.36612423E+01 -6.14263439E-01  7.09297901E+00
  37   37   37     Br   35  --   2.37733927E+02  3.40299224E+01 -6.22704125E-01  7.08920991E+00
  38   38   38     Br   35  --   2.43755661E+02  3.36837635E+01 -4.92533825E-01  7.10627652E+00
  39   39   39     Br   35  --   2.40444504E+02  3.37760402E+01 -6.10947212E-01  7.09362277E+00
  40   40   40     Br   35  --   2.32195377E+02  4.08543027E+01 -6.50253508E-01  7.08908655E+00
  41   41   41     Br   35  --   2.40372196E+02  3.36906655E+01 -6.02067331E-01  7.09561267E+00
  42   42   42     Br   35  --   2.37569281E+02  3.41536039E+01 -6.09077555E-01  7.08798510E+00
  43   43   43     Sn   50  --   2.40244072E+02  4.79685399E+01  1.90866833E+00  1.35469677E+01
  44   44   44     Sn   50  --   2.42853636E+02  4.98748605E+01  1.90796200E+00  1.35465196E+01
  45   45   45     Pb   82  --   2.65608264E+02  7.81142815E+01  1.50520640E+00  1.55622691E+01
------------------------------------------------------------------------------------------------
  Sum                            1.06646519E+04  1.55203431E+03 -4.50566695E-10  3.68000000E+02
```

critic2 took 25.7 s, reading the grids included, with 16 threads (AMD EPYC).

| Element | Valence | Mean N | Hirshfeld charge (e) | Bader charge (e) |
| --- | --- | --- | --- | --- |
| Ti | 12 | 11.645 | +0.355 | +1.838 |
| Sn | 14 | 13.547 | +0.453 | +1.715 |
| Pb | 16 | 15.562 | +0.438 | +1.368 |
| Br | 7 | 7.096 | -0.096 | -0.440 |

The nominal charges are oxidation states that were assumed with the composition, and not calculated, so they need not be this structure's. Against them the mean Bader charges are Ti +1.84 for +4 (46%), Sn +1.71 for +4 (43%), Pb +1.37 for +4 (34%) and Br -0.44 for -1 (44%).

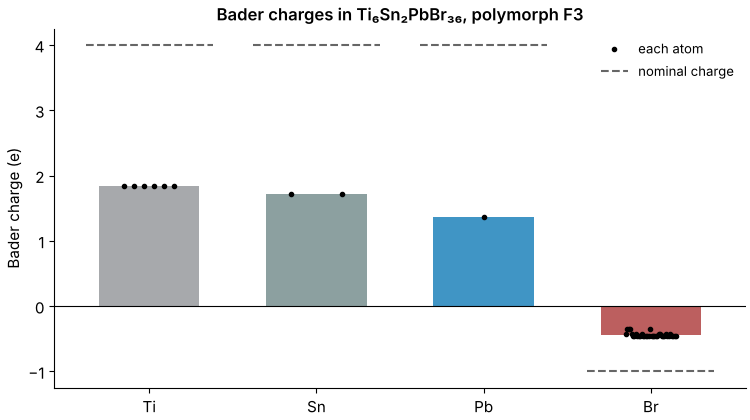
Ordering F3-55 (P1). The Bader charge of each atom (dots) and each element's mean (bars), with the assumed nominal charges (dashed).

Neighbours are pairs with no third atom in the sphere that they span, and within 1.2 times either atom's nearest distance, with each distance scaled by the two covalent radii. A contact with under a fifth of the density of the densest one between the same elements is left out, as is one whose line dips twice. Along each pair's straight line the density of all electrons was interpolated, and its least value found. That lies close to the bond critical point of an unbent bond. It is low where closed shells touch, and higher where electrons are shared. Its place divides the distance into two radii.

| Pair | Distance (Å) | In the cell | Least density (e/Å³) | First radius (Å) | Second radius (Å) |
| --- | --- | --- | --- | --- | --- |
| Ti4–Br36 | 2.319 | 1 | 0.617 | 1.07 | 1.25 |
| Ti5–Br19 | 2.319 | 1 | 0.615 | 1.07 | 1.25 |
| Ti1–Br31 | 2.320 | 1 | 0.615 | 1.07 | 1.25 |
| Ti2–Br7 | 2.320 | 1 | 0.614 | 1.07 | 1.25 |
| Ti3–Br16 | 2.320 | 1 | 0.616 | 1.07 | 1.25 |
| Ti3–Br30 | 2.320 | 1 | 0.614 | 1.07 | 1.25 |
| Ti6–Br27 | 2.320 | 1 | 0.615 | 1.07 | 1.25 |
| Ti1–Br23 | 2.321 | 1 | 0.614 | 1.07 | 1.25 |
| Ti2–Br35 | 2.321 | 1 | 0.614 | 1.07 | 1.25 |
| Ti6–Br28 | 2.321 | 1 | 0.615 | 1.07 | 1.25 |
| Ti2–Br22 | 2.322 | 1 | 0.612 | 1.07 | 1.25 |
| Ti3–Br15 | 2.322 | 1 | 0.612 | 1.07 | 1.25 |
| Ti4–Br20 | 2.322 | 1 | 0.612 | 1.07 | 1.25 |
| Ti4–Br13 | 2.322 | 1 | 0.612 | 1.07 | 1.25 |
| Ti5–Br34 | 2.322 | 1 | 0.611 | 1.07 | 1.25 |
| Ti6–Br6 | 2.322 | 1 | 0.612 | 1.07 | 1.25 |
| Ti1–Br10 | 2.323 | 1 | 0.608 | 1.07 | 1.25 |
| Ti1–Br9 | 2.323 | 1 | 0.612 | 1.07 | 1.25 |
| Ti2–Br21 | 2.323 | 1 | 0.611 | 1.07 | 1.25 |
| Ti3–Br14 | 2.323 | 1 | 0.609 | 1.07 | 1.25 |
| Ti5–Br33 | 2.323 | 1 | 0.612 | 1.07 | 1.25 |
| Ti5–Br11 | 2.323 | 1 | 0.612 | 1.07 | 1.25 |
| Ti6–Br26 | 2.323 | 1 | 0.610 | 1.07 | 1.25 |
| Ti4–Br17 | 2.325 | 1 | 0.609 | 1.05 | 1.28 |
| Sn2–Br12 | 2.452 | 1 | 0.571 | 1.15 | 1.30 |
| Sn1–Br24 | 2.453 | 1 | 0.571 | 1.15 | 1.30 |
| Sn1–Br5 | 2.454 | 1 | 0.568 | 1.15 | 1.30 |
| Sn2–Br25 | 2.454 | 1 | 0.569 | 1.15 | 1.30 |
| Sn1–Br8 | 2.455 | 1 | 0.567 | 1.15 | 1.30 |
| Sn1–Br1 | 2.455 | 1 | 0.568 | 1.15 | 1.30 |
| Sn2–Br29 | 2.456 | 1 | 0.567 | 1.15 | 1.30 |
| Sn2–Br32 | 2.456 | 1 | 0.567 | 1.15 | 1.30 |
| Pb–Br4 | 2.546 | 1 | 0.525 | 1.25 | 1.30 |
| Pb–Br3 | 2.546 | 1 | 0.524 | 1.27 | 1.27 |
| Pb–Br18 | 2.548 | 1 | 0.523 | 1.25 | 1.30 |
| Pb–Br2 | 2.549 | 1 | 0.521 | 1.25 | 1.30 |

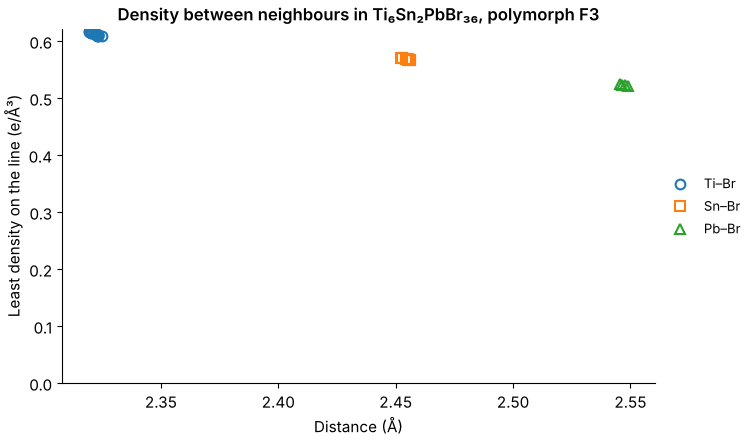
Ordering F3-55 (P1). The least electron density on the straight line between each pair of neighbours, against their distance.

This is the density in e/Å³ along the densest contact of each pair of elements, against the share of the way from the first atom to the second.

| Share | Ti–Br, 2.32 Å | Sn–Br, 2.45 Å | Pb–Br, 2.55 Å |
| --- | --- | --- | --- |
| 0.15 | 10.3 | 25.4 | 29.9 |
| 0.20 | 6.96 | 13.4 | 13.3 |
| 0.25 | 3.85 | 5.51 | 5.84 |
| 0.30 | 1.97 | 2.25 | 2.57 |
| 0.35 | 1.07 | 1.08 | 1.26 |
| 0.40 | 0.712 | 0.687 | 0.748 |
| 0.45 | 0.617 | 0.577 | 0.564 |
| 0.50 | 0.658 | 0.585 | 0.525 |
| 0.55 | 0.786 | 0.666 | 0.575 |
| 0.60 | 0.985 | 0.817 | 0.706 |
| 0.65 | 1.26 | 1.04 | 0.915 |
| 0.70 | 1.68 | 1.38 | 1.24 |
| 0.75 | 2.75 | 2.17 | 1.91 |
| 0.80 | 7.42 | 5.57 | 4.63 |
| 0.85 | 29 | 22.8 | 19.3 |

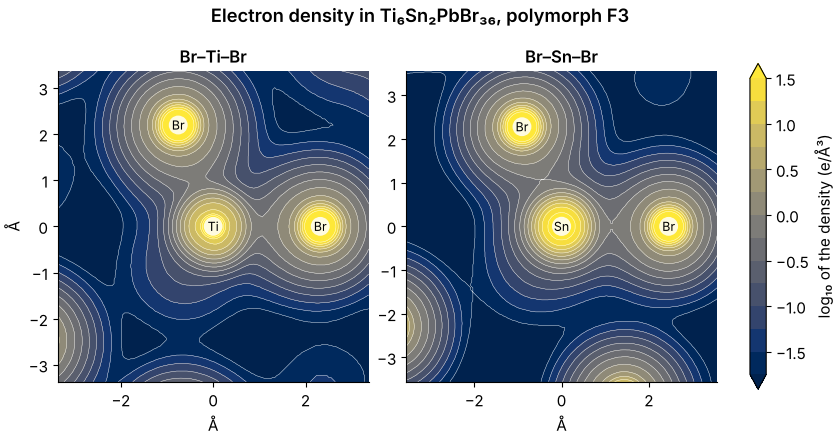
Ordering F3-55 (P1). The density of all electrons in planes through Br–Ti–Br and Br–Sn–Br, with contours a quarter of a decade apart. Atoms within 0.35 Å of a plane are labelled.

The electron localisation function, ELF, is near 1 where electrons pair, 0.5 in a uniform gas, and near 0 between closed shells. It was found from the smooth valence orbitals on a grid of 64×70×84 points, so it is only qualitative near a nucleus, and means nothing inside the cores. These are its values along the same lines.

| Share | Ti–Br | Sn–Br | Pb–Br |
| --- | --- | --- | --- |
| 0.25 | 0.76 | 0.11 | 0.15 |
| 0.30 | 0.59 | 0.22 | 0.25 |
| 0.35 | 0.35 | 0.30 | 0.36 |
| 0.40 | 0.25 | 0.33 | 0.38 |
| 0.45 | 0.35 | 0.41 | 0.36 |
| 0.50 | 0.57 | 0.58 | 0.45 |
| 0.55 | 0.75 | 0.72 | 0.61 |
| 0.60 | 0.82 | 0.78 | 0.72 |
| 0.65 | 0.84 | 0.79 | 0.76 |
| 0.70 | 0.82 | 0.77 | 0.76 |
| 0.75 | 0.78 | 0.72 | 0.72 |

| Pair | Mean ELF where the density is least |
| --- | --- |
| Ti–Br | 0.38 |
| Sn–Br | 0.47 |
| Pb–Br | 0.43 |

Its maxima above 0.6 that lie over 0.45 Å from every nucleus mark bonding pairs, lone pairs, or the closed outer shell of an anion or a cation. One this close to a heavy atom can lie inside its core. In a void with almost no density the function is unreliable. Those over 0.5 Å beyond the nearest atom's covalent radius aren't listed. This is the highest beside each site.

| Nearest site | ELF | Fractional position | Distance (Å) | Next nearest | Its distance (Å) |
| --- | --- | --- | --- | --- | --- |
| Br1 | 0.91 | 0.250 0.114 0.345 | 0.84 | Sn1 | 2.78 |
| Br3 | 0.91 | 0.484 0.943 0.476 | 0.85 | Pb | 2.83 |
| Br4 | 0.91 | 0.922 0.971 0.560 | 0.84 | Pb | 2.78 |
| Br2 | 0.91 | 0.812 0.757 0.369 | 0.85 | Pb | 2.81 |
| Br18 | 0.91 | 0.797 0.214 0.310 | 0.86 | Pb | 2.79 |
| Br25 | 0.91 | 0.578 0.786 0.679 | 0.82 | Sn2 | 2.71 |
| Br24 | 0.91 | 0.094 0.457 0.393 | 0.84 | Sn1 | 2.75 |
| Br12 | 0.91 | 0.422 0.100 0.702 | 0.81 | Sn2 | 2.75 |
| Br8 | 0.91 | 0.016 0.086 0.667 | 0.81 | Sn1 | 2.76 |
| Br32 | 0.91 | 0.344 0.743 0.000 | 0.82 | Sn2 | 2.79 |
| Br5 | 0.91 | 0.359 0.371 0.536 | 0.83 | Sn1 | 2.80 |
| Br29 | 0.91 | 0.766 0.957 0.798 | 0.83 | Sn2 | 2.83 |
| Br13 | 0.90 | 0.797 0.386 0.060 | 0.84 | Ti4 | 2.85 |
| Br9 | 0.90 | 0.844 0.571 0.536 | 0.82 | Ti1 | 2.84 |
| Br34 | 0.90 | 0.109 0.900 0.893 | 0.84 | Ti5 | 2.80 |
| Br35 | 0.90 | 0.078 0.686 0.429 | 0.84 | Ti2 | 2.81 |
| Br23 | 0.90 | 0.406 0.357 0.774 | 0.82 | Ti1 | 2.86 |
| Br33 | 0.90 | 0.172 0.243 0.869 | 0.82 | Ti5 | 2.86 |
| Br22 | 0.90 | 0.328 0.514 0.274 | 0.82 | Ti2 | 2.84 |
| Br11 | 0.90 | 0.734 0.029 0.071 | 0.81 | Ti5 | 2.82 |
| Br21 | 0.90 | 0.516 0.929 0.250 | 0.83 | Ti2 | 2.83 |
| Br16 | 0.90 | 0.531 0.300 0.262 | 0.82 | Ti3 | 2.82 |
| Br28 | 0.90 | 0.266 0.600 0.893 | 0.82 | Ti6 | 2.84 |
| Br36 | 0.90 | 0.750 0.786 0.048 | 0.82 | Ti4 | 2.84 |
| Br7 | 0.90 | 0.484 0.714 0.500 | 0.82 | Ti2 | 2.80 |
| Br27 | 0.90 | 0.812 0.614 0.821 | 0.82 | Ti6 | 2.86 |
| Br20 | 0.90 | 0.750 0.457 0.369 | 0.81 | Ti4 | 2.79 |
| Br17 | 0.90 | 0.078 0.686 0.119 | 0.82 | Ti4 | 2.84 |
| Br15 | 0.90 | 0.156 0.286 0.190 | 0.82 | Ti3 | 2.84 |
| Br31 | 0.90 | 0.797 0.257 0.833 | 0.81 | Ti1 | 2.80 |
| Br6 | 0.90 | 0.266 0.829 0.631 | 0.83 | Ti6 | 2.81 |
| Br19 | 0.90 | 0.156 0.043 0.167 | 0.84 | Ti5 | 2.82 |
| Br30 | 0.90 | 0.594 0.486 0.952 | 0.81 | Ti3 | 2.76 |
| Br10 | 0.90 | 0.688 0.171 0.619 | 0.84 | Ti1 | 2.79 |
| Br26 | 0.90 | 0.078 0.500 0.619 | 0.82 | Ti6 | 2.84 |
| Br14 | 0.90 | 0.438 0.186 0.940 | 0.82 | Ti3 | 2.77 |
| Ti2 | 0.86 | 0.328 0.686 0.369 | 0.49 | Br7 | 2.18 |
| Ti5 | 0.86 | 0.000 0.086 0.036 | 0.50 | Br11 | 2.16 |
| Ti1 | 0.86 | 0.672 0.414 0.702 | 0.49 | Br31 | 2.17 |
| Ti3 | 0.86 | 0.422 0.343 0.107 | 0.48 | Br30 | 2.18 |
| Ti6 | 0.86 | 0.141 0.643 0.750 | 0.51 | Br28 | 2.15 |
| Ti4 | 0.86 | 0.859 0.586 0.131 | 0.49 | Br17 | 2.12 |

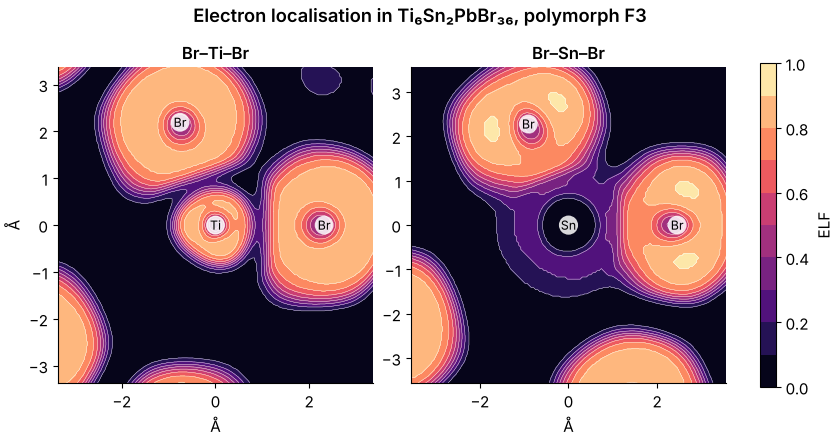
Ordering F3-55 (P1). The electron localisation function of the valence electrons in planes through Br–Ti–Br and Br–Sn–Br. Atoms within 0.35 Å of a plane are labelled, and values inside their cores mean nothing. Any specks or ragged edges where the density is low are numerical noise.

VASP averages an electron's electrostatic energy in the smooth density over a small sphere round each nucleus. Between atoms of one element, a lower energy tends to bind the core electrons more tightly. It isn't a core level, which also feels exchange and correlation, and the true shape of the atom's own shells inside its sphere. So calculated core levels can split by more or less. These are VASP's values in eV, with the atoms in order of atomic number.

```
 average (electrostatic) potential at core
       1-110.1672       2-110.1560       3-110.1507       4-110.1797       5-110.1560
       6-110.1639       7 -69.9784       8 -69.9232       9 -69.9046      10 -69.8987
      11 -69.9326      12 -69.8854      13 -69.8644      14 -69.9411      15 -69.8877
      16 -69.8934      17 -69.8719      18 -69.9327      19 -69.9142      20 -69.8797
      21 -69.8732      22 -69.8724      23 -69.9215      24 -69.8934      25 -69.8609
      26 -69.9172      27 -69.8793      28 -69.8907      29 -69.8882      30 -69.9516
      31 -69.9472      32 -69.8939      33 -69.8913      34 -69.8852      35 -69.9114
      36 -69.8700      37 -69.8679      38 -69.9101      39 -69.8749      40 -69.8968
      41 -69.8840      42 -69.9026      43 -86.8698      44 -86.8440      45 -61.7839
```

| Site | Energy at the core (eV) | Below the element's mean (eV) | Madelung potential of the Bader charges (V) | Of the nominal charges (V) |
| --- | --- | --- | --- | --- |
| Ti1 | -110.167 | 0.00 | -12.96 | -28.26 |
| Ti2 | -110.156 | -0.01 | -12.97 | -28.31 |
| Ti3 | -110.151 | -0.01 | -12.91 | -28.17 |
| Ti4 | -110.180 | +0.02 | -12.89 | -28.50 |
| Ti5 | -110.156 | -0.01 | -12.98 | -28.38 |
| Ti6 | -110.164 | 0.00 | -12.87 | -28.20 |
| Sn1 | -86.870 | +0.01 | -11.56 | -27.01 |
| Sn2 | -86.844 | -0.01 | -11.56 | -26.93 |
| Pb | -61.784 | 0.00 | -9.24 | -25.92 |
| Br1 | -69.978 | +0.08 | +4.10 | +9.73 |
| Br2 | -69.923 | +0.02 | +3.22 | +9.87 |
| Br3 | -69.905 | 0.00 | +2.95 | +9.45 |
| Br4 | -69.899 | 0.00 | +2.94 | +9.41 |
| Br5 | -69.933 | +0.03 | +3.90 | +9.14 |
| Br6 | -69.885 | -0.01 | +4.90 | +10.43 |
| Br7 | -69.864 | -0.04 | +4.93 | +10.69 |
| Br8 | -69.941 | +0.04 | +3.88 | +9.05 |
| Br9 | -69.888 | -0.01 | +4.58 | +9.93 |
| Br10 | -69.893 | -0.01 | +5.10 | +11.16 |
| Br11 | -69.872 | -0.03 | +4.62 | +10.00 |
| Br12 | -69.933 | +0.03 | +4.22 | +9.94 |
| Br13 | -69.914 | +0.01 | +4.80 | +10.22 |
| Br14 | -69.880 | -0.02 | +5.08 | +10.94 |
| Br15 | -69.873 | -0.03 | +4.85 | +10.32 |
| Br16 | -69.872 | -0.03 | +4.83 | +10.52 |
| Br17 | -69.921 | +0.02 | +4.53 | +9.56 |
| Br18 | -69.893 | -0.01 | +2.98 | +9.42 |
| Br19 | -69.861 | -0.04 | +4.92 | +10.69 |
| Br20 | -69.917 | +0.02 | +4.60 | +9.76 |
| Br21 | -69.879 | -0.02 | +4.60 | +9.98 |
| Br22 | -69.891 | -0.01 | +5.06 | +10.78 |
| Br23 | -69.888 | -0.01 | +4.63 | +9.93 |
| Br24 | -69.952 | +0.05 | +4.20 | +9.84 |
| Br25 | -69.947 | +0.05 | +4.14 | +9.86 |
| Br26 | -69.894 | -0.01 | +5.12 | +10.95 |
| Br27 | -69.891 | -0.01 | +4.86 | +10.36 |
| Br28 | -69.885 | -0.01 | +4.86 | +10.41 |
| Br29 | -69.911 | +0.01 | +3.88 | +9.09 |
| Br30 | -69.870 | -0.03 | +4.88 | +10.47 |
| Br31 | -69.868 | -0.03 | +4.94 | +10.62 |
| Br32 | -69.910 | +0.01 | +3.89 | +9.12 |
| Br33 | -69.875 | -0.02 | +4.60 | +9.80 |
| Br34 | -69.897 | 0.00 | +5.02 | +10.63 |
| Br35 | -69.884 | -0.02 | +4.62 | +9.98 |
| Br36 | -69.903 | 0.00 | +4.91 | +10.54 |

The Madelung potentials are Ewald sums over point charges at the other nuclei. A higher one binds electrons more tightly, but it leaves out the atom's own charge and the shapes of its neighbours, so it need not follow small shifts. Their energy, E = ½ Σ qV, is -2.96 eV per atom with the Bader charges and -15.13 with the nominal ones.

### Means over the orderings

The weights are scaled to add to one: 0.460, 0.337 and 0.203. The spread is the weighted standard deviation.

| Element | Bader charge (e) | Spread between orderings (e) | Volume (Å³) |
| --- | --- | --- | --- |
| Ti | +1.838 | 0.000 | 10.79 |
| Sn | +1.715 | 0.000 | 18.72 |
| Pb | +1.369 | 0.001 | 23.73 |
| Br | -0.440 | 0.000 | 40.38 |

| Pair | Distance (Å) | Least density (e/Å³) | Orderings that have it |
| --- | --- | --- | --- |
| Ti–Br | 2.322 | 0.613 | F3-28 (P1), F3-1 (P1) and F3-55 (P1) |
| Sn–Br | 2.454 | 0.569 | F3-28 (P1), F3-1 (P1) and F3-55 (P1) |
| Pb–Br | 2.549 | 0.521 | F3-28 (P1), F3-1 (P1) and F3-55 (P1) |

## Thermal conductivity of the lattice of polymorph F3

The phonons here are calculated in the learned interatomic potential that was used for the structure search.

Phonons carry heat in two ways. Each mode travels as a particle until it is scattered, which gives κ = Σ c·v·v·τ/V from its heat capacity c, group velocity v and lifetime τ. Where branches lie closer together than their widths, heat also passes between them like a wave. That second part, the coherence, comes from the terms of the Green–Kubo formula that join two different branches at one wave vector, each weighted by a Lorentzian of their difference in frequency with the sum of their widths. It is negligible in simple crystals, but its share grows with temperature, and it can dominate in large or soft cells. Both need the modes' widths, and so the cubic part of the energy.

Polymorph F3 is an ensemble of orderings. The values are for ordering F3-28 (P1, 45 atoms), ordering F3-1 (P1, 45 atoms), ordering F3-55 (P1, 45 atoms) and ordering F3-78 (P1, 45 atoms), which stand for 41%, 30%, 18% and 10% of its weight at 300 K, each for itself and for any uncalculated orderings that are assigned to it. Its values are their averages with those weights, scaled to add up to one, at every temperature, and a spread is their weighted standard deviation. Each is a periodic ordering, so disorder within a crystal isn't included.

### Ordering F3-28

The structure (45 atoms in the primitive cell) is at rest in the potential, and its harmonic constants come from a supercell of 1170 atoms.

#### How anharmonic it is

Six supercells were drawn at each temperature from the harmonic phonons' own distribution of displacements, with zero-point motion and without modes under 0.3 THz. The measure is the rms of the force that the harmonic constants miss, over the rms of the whole force. The test's supercell is smaller than the phonons', and has harmonic constants of its own. Perturbation theory is taken here to be rough where that passes 0.4.

| T (K) | All atoms | Sn | Br | Ti | Pb |
| --- | --- | --- | --- | --- | --- |
| 100 | 0.186 | 0.148 | 0.204 | 0.170 | 0.183 |
| 300 | 0.390 | 0.291 | 0.435 | 0.332 | 0.321 |
| 600 | 0.547 | 0.393 | 0.602 | 0.454 | 0.424 |

#### Third-order force constants

Each atom of the primitive cell was moved by ±0.03 Å along each axis, together with each atom within 7.02 Å of it, in a supercell of 90 atoms. That took 74,916 supercells. From the force F on a third atom, Φ = −[F(+,+) − F(+,−) − F(−,+) + F(−,−)]/(4h²), where h is the step. The constants were kept for the 56,733 ordered sets of three atoms, the first in the primitive cell, that all lie within that range of one another. They should not depend on the order of the three, and averaging over the orders changed them by 0.34%. They should also sum to zero over any one atom, since moving the whole crystal costs nothing. The cut-off breaks that rule slightly, and restoring it changed them by 0.36%.

#### Widths

A mode decays into two others, or merges with one, at a rate given by the golden rule, and its width is that rate over 2π. The sum runs over a mesh of 100 wave vectors, of which 51 are distinct, with tetrahedra for the conservation of energy. Natural isotopes add a width that doesn't depend on temperature. Widths here are full widths in THz, and a lifetime is τ = 1/(2π × width). These are the optical modes at Γ. The rule fails for a mode that is wider than its frequency, and overstates the isotopes' width in a flat branch. No separate long-range electric term is added to the phonons, so the splitting of longitudinal from transverse optical modes is missing at Γ and rough near it.

| Mode | THz | Width at 100 K | 300 K | 600 K | From isotopes | Lifetime at 300 K (ps) |
| --- | --- | --- | --- | --- | --- | --- |
| 4 | 0.67 | 0.0118 | 0.0361 | 0.0723 | 0.0000 | 4.41 |
| 5 | 0.69 | 0.0116 | 0.0356 | 0.0713 | 0.0001 | 4.47 |
| 6 | 0.70 | 0.0143 | 0.0438 | 0.0877 | 0.0001 | 3.63 |
| 7 | 0.71 | 0.0119 | 0.0364 | 0.0730 | 0.0001 | 4.36 |
| 8 | 0.75 | 0.0102 | 0.0313 | 0.0628 | 0.0001 | 5.06 |
| 9 | 0.79 | 0.0123 | 0.0379 | 0.0760 | 0.0001 | 4.19 |
| 10 | 0.81 | 0.0123 | 0.0377 | 0.0756 | 0.0001 | 4.21 |
| 11 | 0.84 | 0.0133 | 0.0410 | 0.0823 | 0.0001 | 3.87 |
| 12 | 0.84 | 0.0117 | 0.0359 | 0.0720 | 0.0001 | 4.41 |
| 13 | 0.85 | 0.0114 | 0.0350 | 0.0701 | 0.0001 | 4.54 |
| 14 | 0.88 | 0.0124 | 0.0382 | 0.0765 | 0.0001 | 4.16 |
| 15 | 0.90 | 0.0131 | 0.0405 | 0.0811 | 0.0001 | 3.93 |
| 16 | 0.91 | 0.0129 | 0.0400 | 0.0802 | 0.0001 | 3.97 |
| 17 | 0.92 | 0.0134 | 0.0414 | 0.0830 | 0.0001 | 3.84 |
| 18 | 0.96 | 0.0136 | 0.0422 | 0.0846 | 0.0002 | 3.76 |
| 19 | 0.98 | 0.0148 | 0.0458 | 0.0919 | 0.0002 | 3.46 |
| 20 | 1.00 | 0.0154 | 0.0478 | 0.0958 | 0.0002 | 3.31 |
| 21 | 1.01 | 0.0176 | 0.0546 | 0.1095 | 0.0002 | 2.90 |
| 22 | 1.03 | 0.0146 | 0.0451 | 0.0906 | 0.0002 | 3.51 |
| 23 | 1.06 | 0.0159 | 0.0499 | 0.1003 | 0.0003 | 3.17 |
| 24 | 1.08 | 0.0143 | 0.0444 | 0.0890 | 0.0004 | 3.55 |
| 25 | 1.08 | 0.0184 | 0.0573 | 0.1149 | 0.0002 | 2.77 |
| 26 | 1.10 | 0.0192 | 0.0595 | 0.1194 | 0.0003 | 2.66 |
| 27 | 1.10 | 0.0200 | 0.0619 | 0.1242 | 0.0002 | 2.56 |
| 28 | 1.11 | 0.0213 | 0.0661 | 0.1326 | 0.0002 | 2.40 |
| 29 | 1.11 | 0.0236 | 0.0733 | 0.1471 | 0.0002 | 2.16 |
| 30 | 1.13 | 0.0208 | 0.0643 | 0.1291 | 0.0003 | 2.46 |
| 31 | 1.15 | 0.0203 | 0.0631 | 0.1265 | 0.0004 | 2.51 |
| 32 | 1.16 | 0.0231 | 0.0716 | 0.1436 | 0.0004 | 2.21 |
| 33 | 1.17 | 0.0234 | 0.0726 | 0.1457 | 0.0004 | 2.18 |
| 34 | 1.19 | 0.0258 | 0.0792 | 0.1589 | 0.0002 | 2.00 |
| 35 | 1.22 | 0.0308 | 0.0954 | 0.1914 | 0.0002 | 1.66 |
| 36 | 1.22 | 0.0235 | 0.0728 | 0.1460 | 0.0002 | 2.18 |
| 37 | 1.23 | 0.0286 | 0.0885 | 0.1775 | 0.0003 | 1.79 |
| 38 | 1.24 | 0.0273 | 0.0846 | 0.1696 | 0.0002 | 1.88 |
| 39 | 1.27 | 0.0341 | 0.1058 | 0.2123 | 0.0003 | 1.50 |
| 40 | 1.28 | 0.0324 | 0.1006 | 0.2020 | 0.0003 | 1.58 |
| 41 | 1.28 | 0.0318 | 0.0985 | 0.1977 | 0.0002 | 1.61 |
| 42 | 1.30 | 0.0361 | 0.1118 | 0.2243 | 0.0005 | 1.42 |
| 43 | 1.32 | 0.0401 | 0.1237 | 0.2481 | 0.0003 | 1.28 |
| 44 | 1.33 | 0.0333 | 0.1032 | 0.2070 | 0.0006 | 1.53 |
| 45 | 1.33 | 0.0358 | 0.1102 | 0.2210 | 0.0005 | 1.44 |
| 46 | 1.34 | 0.0399 | 0.1237 | 0.2482 | 0.0001 | 1.29 |
| 47 | 1.36 | 0.0430 | 0.1327 | 0.2661 | 0.0002 | 1.20 |
| 48 | 1.37 | 0.0437 | 0.1348 | 0.2704 | 0.0004 | 1.18 |
| 49 | 1.39 | 0.0397 | 0.1225 | 0.2457 | 0.0003 | 1.30 |
| 50 | 1.40 | 0.0454 | 0.1401 | 0.2809 | 0.0004 | 1.13 |
| 51 | 1.43 | 0.0414 | 0.1280 | 0.2568 | 0.0003 | 1.24 |
| 52 | 1.45 | 0.0432 | 0.1328 | 0.2663 | 0.0002 | 1.20 |
| 53 | 1.49 | 0.0503 | 0.1538 | 0.3081 | 0.0005 | 1.03 |
| 54 | 1.62 | 0.0537 | 0.1632 | 0.3269 | 0.0000 | 0.975 |
| 55 | 1.85 | 0.0521 | 0.1557 | 0.3114 | 0.0056 | 0.987 |
| 56 | 1.92 | 0.0659 | 0.1957 | 0.3910 | 0.0004 | 0.812 |
| 57 | 2.04 | 0.0656 | 0.1943 | 0.3880 | 0.0151 | 0.760 |
| 58 | 2.04 | 0.0588 | 0.1740 | 0.3475 | 0.0029 | 0.900 |
| 59 | 2.06 | 0.0656 | 0.1942 | 0.3878 | 0.0000 | 0.820 |
| 60 | 2.09 | 0.0622 | 0.1837 | 0.3668 | 0.0070 | 0.835 |
| 61 | 2.16 | 0.0420 | 0.1240 | 0.2476 | 0.0024 | 1.26 |
| 62 | 2.16 | 0.0449 | 0.1323 | 0.2642 | 0.0060 | 1.15 |
| 63 | 2.23 | 0.0509 | 0.1497 | 0.2989 | 0.0001 | 1.06 |
| 64 | 2.24 | 0.0590 | 0.1737 | 0.3467 | 0.0030 | 0.901 |
| 65 | 2.27 | 0.0526 | 0.1546 | 0.3086 | 0.0028 | 1.01 |
| 66 | 2.29 | 0.0531 | 0.1560 | 0.3114 | 0.0032 | 1.000 |
| 67 | 2.30 | 0.0570 | 0.1674 | 0.3341 | 0.0001 | 0.950 |
| 68 | 2.30 | 0.0561 | 0.1649 | 0.3291 | 0.0018 | 0.955 |
| 69 | 2.31 | 0.0614 | 0.1803 | 0.3599 | 0.0009 | 0.878 |
| 70 | 2.33 | 0.0524 | 0.1540 | 0.3073 | 0.0045 | 1.00 |
| 71 | 2.35 | 0.0611 | 0.1794 | 0.3580 | 0.0024 | 0.876 |
| 72 | 2.38 | 0.0586 | 0.1719 | 0.3431 | 0.0036 | 0.906 |
| 73 | 2.39 | 0.0627 | 0.1839 | 0.3669 | 0.0053 | 0.842 |
| 74 | 2.40 | 0.0628 | 0.1841 | 0.3674 | 0.0044 | 0.844 |
| 75 | 2.42 | 0.0656 | 0.1923 | 0.3836 | 0.0010 | 0.824 |
| 76 | 2.55 | 0.0277 | 0.0809 | 0.1613 | 0.0056 | 1.84 |
| 77 | 2.57 | 0.0329 | 0.0960 | 0.1916 | 0.0039 | 1.59 |
| 78 | 2.57 | 0.0284 | 0.0831 | 0.1658 | 0.0060 | 1.79 |
| 79 | 2.59 | 0.0229 | 0.0670 | 0.1337 | 0.0022 | 2.30 |
| 80 | 2.60 | 0.0272 | 0.0793 | 0.1582 | 0.0060 | 1.87 |
| 81 | 2.62 | 0.0378 | 0.1103 | 0.2200 | 0.0001 | 1.44 |
| 82 | 2.65 | 0.0200 | 0.0584 | 0.1165 | 0.0061 | 2.47 |
| 83 | 2.67 | 0.0164 | 0.0478 | 0.0954 | 0.0000 | 3.33 |
| 84 | 2.67 | 0.0134 | 0.0391 | 0.0779 | 0.0044 | 3.66 |
| 85 | 2.68 | 0.0245 | 0.0715 | 0.1427 | 0.0007 | 2.20 |
| 86 | 2.69 | 0.0192 | 0.0558 | 0.1114 | 0.0122 | 2.34 |
| 87 | 2.70 | 0.0236 | 0.0689 | 0.1374 | 0.0051 | 2.15 |
| 88 | 2.70 | 0.0208 | 0.0607 | 0.1210 | 0.0050 | 2.42 |
| 89 | 2.71 | 0.0326 | 0.0949 | 0.1892 | 0.0047 | 1.60 |
| 90 | 2.72 | 0.0272 | 0.0793 | 0.1581 | 0.0052 | 1.88 |
| 91 | 2.73 | 0.0269 | 0.0784 | 0.1563 | 0.0033 | 1.95 |
| 92 | 2.73 | 0.0394 | 0.1147 | 0.2288 | 0.0047 | 1.33 |
| 93 | 2.74 | 0.0233 | 0.0678 | 0.1352 | 0.0058 | 2.16 |
| 94 | 2.75 | 0.0286 | 0.0834 | 0.1663 | 0.0068 | 1.76 |
| 95 | 2.76 | 0.0220 | 0.0640 | 0.1277 | 0.0102 | 2.14 |
| 96 | 2.77 | 0.0234 | 0.0680 | 0.1356 | 0.0004 | 2.33 |
| 97 | 2.78 | 0.0208 | 0.0606 | 0.1208 | 0.0025 | 2.52 |
| 98 | 2.79 | 0.0189 | 0.0550 | 0.1098 | 0.0145 | 2.29 |
| 99 | 2.80 | 0.0163 | 0.0474 | 0.0945 | 0.0092 | 2.81 |
| 100 | 6.06 | 0.0071 | 0.0236 | 0.0478 | 0.3054 | 0.484 |
| 101 | 6.68 | 0.0023 | 0.0087 | 0.0179 | the rule fails | none |
| 102 | 6.69 | 0.0003 | 0.0011 | 0.0023 | the rule fails | none |
| 103 | 7.00 | 0.0050 | 0.0140 | 0.0278 | 0.0000 | 11.4 |
| 104 | 7.02 | 0.0019 | 0.0054 | 0.0106 | 0.0017 | 22.7 |
| 105 | 7.03 | 0.0000 | 0.0001 | 0.0002 | 0.3596 | 0.442 |
| 106 | 7.03 | 0.0001 | 0.0003 | 0.0006 | 0.4518 | 0.352 |
| 107 | 7.04 | 0.0001 | 0.0002 | 0.0005 | 0.2480 | 0.641 |
| 108 | 7.04 | 0.0000 | 0.0001 | 0.0002 | 0.4357 | 0.365 |
| 109 | 7.04 | 0.0002 | 0.0006 | 0.0011 | 0.2431 | 0.653 |
| 110 | 7.05 | 0.0016 | 0.0044 | 0.0088 | 0.0220 | 6.01 |
| 111 | 7.11 | 0.0049 | 0.0137 | 0.0271 | 0.0044 | 8.80 |
| 112 | 8.39 | 0.0002 | 0.0007 | 0.0013 | 0.0817 | 1.93 |
| 113 | 8.43 | 0.0002 | 0.0006 | 0.0011 | 0.2961 | 0.537 |
| 114 | 8.44 | 0.0002 | 0.0005 | 0.0009 | 0.0000 | 354 |
| 115 | 8.47 | 0.0002 | 0.0005 | 0.0009 | 0.0711 | 2.22 |
| 116 | 8.54 | 0.0057 | 0.0145 | 0.0284 | 0.3054 | 0.498 |
| 117 | 8.57 | 0.0002 | 0.0006 | 0.0011 | 0.1276 | 1.24 |
| 118 | 11.49 | 0.0010 | 0.0032 | 0.0064 | 0.0750 | 2.04 |
| 119 | 11.50 | 0.0011 | 0.0037 | 0.0075 | 0.0608 | 2.47 |
| 120 | 11.54 | 0.0009 | 0.0029 | 0.0059 | 0.0965 | 1.60 |
| 121 | 11.57 | 0.0008 | 0.0026 | 0.0052 | 0.0921 | 1.68 |
| 122 | 11.60 | 0.0008 | 0.0026 | 0.0052 | 0.0697 | 2.20 |
| 123 | 11.62 | 0.0006 | 0.0018 | 0.0037 | 0.0516 | 2.98 |
| 124 | 11.66 | 0.0005 | 0.0015 | 0.0030 | 0.0719 | 2.17 |
| 125 | 11.70 | 0.0004 | 0.0011 | 0.0023 | 0.0799 | 1.97 |
| 126 | 11.72 | 0.0006 | 0.0018 | 0.0037 | 0.0994 | 1.57 |
| 127 | 11.76 | 0.0005 | 0.0016 | 0.0033 | 0.0672 | 2.31 |
| 128 | 11.80 | 0.0004 | 0.0011 | 0.0021 | 0.0192 | 7.85 |
| 129 | 11.84 | 0.0004 | 0.0011 | 0.0022 | 0.0324 | 4.76 |
| 130 | 11.88 | 0.0004 | 0.0013 | 0.0025 | 0.0226 | 6.67 |
| 131 | 11.92 | 0.0006 | 0.0017 | 0.0034 | 0.0174 | 8.34 |
| 132 | 11.94 | 0.0005 | 0.0015 | 0.0029 | 0.0797 | 1.96 |
| 133 | 11.99 | 0.0010 | 0.0030 | 0.0059 | 0.0369 | 3.99 |
| 134 | 12.04 | 0.0011 | 0.0030 | 0.0060 | 0.0842 | 1.82 |
| 135 | 12.09 | 0.0015 | 0.0042 | 0.0083 | 0.0344 | 4.13 |

Over the whole mesh at 300 K, with the branches numbered by frequency and the means weighted by heat capacity:

| Branch | Mean THz | Heat capacity (kJ/(m³ K)) | Mean speed (km/s) | Mean width (THz) | Particle conductivity (mW/(m K)) |
| --- | --- | --- | --- | --- | --- |
| 1 | 0.42 | 8.9 | 0.985 | 0.0329 | 17.2 |
| 2 | 0.47 | 8.9 | 0.940 | 0.0329 | 16.7 |
| 3 | 0.56 | 8.9 | 0.789 | 0.0348 | 17.7 |
| 4 | 0.62 | 9.0 | 0.559 | 0.0378 | 5.5 |
| 5 | 0.67 | 9.0 | 0.444 | 0.0379 | 3.1 |
| 6 | 0.69 | 9.0 | 0.437 | 0.0375 | 3.3 |
| 7 | 0.72 | 9.0 | 0.325 | 0.0364 | 1.8 |
| 8 | 0.75 | 9.0 | 0.266 | 0.0355 | 1.2 |
| 9 | 0.78 | 9.0 | 0.301 | 0.0357 | 1.6 |
| 10 | 0.80 | 9.0 | 0.240 | 0.0352 | 1.1 |
| 11 | 0.82 | 9.0 | 0.198 | 0.0359 | 0.7 |
| 12 | 0.85 | 9.0 | 0.213 | 0.0359 | 1.0 |
| 13 | 0.87 | 9.0 | 0.189 | 0.0362 | 0.6 |
| 14 | 0.89 | 9.0 | 0.180 | 0.0377 | 0.5 |
| 15 | 0.91 | 9.0 | 0.214 | 0.0408 | 0.7 |
| 16 | 0.93 | 9.0 | 0.198 | 0.0415 | 0.6 |
| 17 | 0.95 | 9.0 | 0.164 | 0.0442 | 0.4 |
| 18 | 0.96 | 9.0 | 0.154 | 0.0444 | 0.3 |
| 19 | 0.98 | 9.0 | 0.121 | 0.0466 | 0.2 |
| 20 | 1.00 | 9.0 | 0.125 | 0.0487 | 0.2 |
| 21 | 1.01 | 9.0 | 0.128 | 0.0488 | 0.2 |
| 22 | 1.02 | 9.0 | 0.113 | 0.0518 | 0.1 |
| 23 | 1.04 | 9.0 | 0.128 | 0.0538 | 0.2 |
| 24 | 1.05 | 9.0 | 0.140 | 0.0532 | 0.2 |
| 25 | 1.06 | 9.0 | 0.117 | 0.0547 | 0.2 |
| 26 | 1.07 | 9.0 | 0.117 | 0.0555 | 0.1 |
| 27 | 1.09 | 9.0 | 0.119 | 0.0571 | 0.1 |
| 28 | 1.10 | 9.0 | 0.115 | 0.0590 | 0.1 |
| 29 | 1.11 | 9.0 | 0.121 | 0.0615 | 0.1 |
| 30 | 1.13 | 9.0 | 0.122 | 0.0639 | 0.1 |
| 31 | 1.14 | 9.0 | 0.115 | 0.0646 | 0.1 |
| 32 | 1.15 | 9.0 | 0.112 | 0.0686 | 0.1 |
| 33 | 1.16 | 9.0 | 0.117 | 0.0710 | 0.1 |
| 34 | 1.17 | 9.0 | 0.131 | 0.0731 | 0.1 |
| 35 | 1.19 | 9.0 | 0.109 | 0.0766 | 0.1 |
| 36 | 1.20 | 9.0 | 0.108 | 0.0782 | 0.1 |
| 37 | 1.21 | 9.0 | 0.120 | 0.0820 | 0.1 |
| 38 | 1.23 | 9.0 | 0.125 | 0.0864 | 0.1 |
| 39 | 1.25 | 9.0 | 0.144 | 0.0887 | 0.1 |
| 40 | 1.26 | 9.0 | 0.124 | 0.0921 | 0.1 |
| 41 | 1.28 | 9.0 | 0.120 | 0.0967 | 0.1 |
| 42 | 1.29 | 8.9 | 0.102 | 0.1032 | 0.1 |
| 43 | 1.31 | 8.9 | 0.112 | 0.1077 | 0.1 |
| 44 | 1.33 | 8.9 | 0.099 | 0.1105 | 0.0 |
| 45 | 1.34 | 8.9 | 0.103 | 0.1179 | 0.1 |
| 46 | 1.35 | 8.9 | 0.104 | 0.1260 | 0.1 |
| 47 | 1.37 | 8.9 | 0.108 | 0.1297 | 0.1 |
| 48 | 1.38 | 8.9 | 0.091 | 0.1384 | 0.0 |
| 49 | 1.40 | 8.9 | 0.116 | 0.1401 | 0.1 |
| 50 | 1.42 | 8.9 | 0.127 | 0.1417 | 0.1 |
| 51 | 1.44 | 8.9 | 0.158 | 0.1385 | 0.1 |
| 52 | 1.47 | 8.9 | 0.163 | 0.1472 | 0.1 |
| 53 | 1.50 | 8.9 | 0.152 | 0.1452 | 0.1 |
| 54 | 1.56 | 8.9 | 0.170 | 0.1417 | 0.1 |
| 55 | 1.85 | 8.9 | 0.054 | 0.1565 | 0.0 |
| 56 | 1.91 | 8.9 | 0.037 | 0.2008 | 0.0 |
| 57 | 2.03 | 8.9 | 0.055 | 0.1891 | 0.0 |
| 58 | 2.04 | 8.9 | 0.039 | 0.2080 | 0.0 |
| 59 | 2.07 | 8.9 | 0.044 | 0.1959 | 0.0 |
| 60 | 2.09 | 8.9 | 0.036 | 0.1935 | 0.0 |
| 61 | 2.15 | 8.9 | 0.045 | 0.1316 | 0.0 |
| 62 | 2.16 | 8.9 | 0.039 | 0.1320 | 0.0 |
| 63 | 2.21 | 8.9 | 0.064 | 0.1519 | 0.0 |
| 64 | 2.24 | 8.9 | 0.031 | 0.1472 | 0.0 |
| 65 | 2.26 | 8.9 | 0.041 | 0.1631 | 0.0 |
| 66 | 2.28 | 8.9 | 0.045 | 0.1649 | 0.0 |
| 67 | 2.29 | 8.9 | 0.043 | 0.1710 | 0.0 |
| 68 | 2.30 | 8.9 | 0.052 | 0.1664 | 0.0 |
| 69 | 2.32 | 8.9 | 0.044 | 0.1810 | 0.0 |
| 70 | 2.34 | 8.9 | 0.051 | 0.1744 | 0.0 |
| 71 | 2.35 | 8.9 | 0.059 | 0.1764 | 0.0 |
| 72 | 2.37 | 8.9 | 0.048 | 0.1783 | 0.0 |
| 73 | 2.38 | 8.9 | 0.045 | 0.1842 | 0.0 |
| 74 | 2.40 | 8.9 | 0.075 | 0.1939 | 0.0 |
| 75 | 2.43 | 8.9 | 0.059 | 0.1945 | 0.0 |
| 76 | 2.55 | 8.9 | 0.058 | 0.0843 | 0.0 |
| 77 | 2.57 | 8.9 | 0.049 | 0.0924 | 0.0 |
| 78 | 2.58 | 8.9 | 0.047 | 0.0827 | 0.0 |
| 79 | 2.60 | 8.9 | 0.046 | 0.0837 | 0.0 |
| 80 | 2.61 | 8.9 | 0.054 | 0.0799 | 0.0 |
| 81 | 2.63 | 8.9 | 0.035 | 0.1048 | 0.0 |
| 82 | 2.65 | 8.8 | 0.049 | 0.0603 | 0.0 |
| 83 | 2.66 | 8.8 | 0.063 | 0.0535 | 0.0 |
| 84 | 2.67 | 8.8 | 0.036 | 0.0533 | 0.0 |
| 85 | 2.69 | 8.8 | 0.036 | 0.0686 | 0.0 |
| 86 | 2.69 | 8.8 | 0.032 | 0.0698 | 0.0 |
| 87 | 2.70 | 8.8 | 0.036 | 0.0823 | 0.0 |
| 88 | 2.71 | 8.8 | 0.034 | 0.0858 | 0.0 |
| 89 | 2.71 | 8.8 | 0.031 | 0.0866 | 0.0 |
| 90 | 2.72 | 8.8 | 0.041 | 0.0871 | 0.0 |
| 91 | 2.73 | 8.8 | 0.038 | 0.0840 | 0.0 |
| 92 | 2.74 | 8.8 | 0.034 | 0.0809 | 0.0 |
| 93 | 2.74 | 8.8 | 0.029 | 0.0814 | 0.0 |
| 94 | 2.75 | 8.8 | 0.023 | 0.0823 | 0.0 |
| 95 | 2.76 | 8.8 | 0.028 | 0.0710 | 0.0 |
| 96 | 2.76 | 8.8 | 0.033 | 0.0761 | 0.0 |
| 97 | 2.78 | 8.8 | 0.035 | 0.0686 | 0.0 |
| 98 | 2.79 | 8.8 | 0.041 | 0.0668 | 0.0 |
| 99 | 2.80 | 8.8 | 0.060 | 0.0646 | 0.0 |
| 100 | 6.06 | 8.3 | 0.019 | 0.2910 | 0.0 |
| 101 | 6.68 | 8.2 | 0.007 | the rule fails | 0.0 |
| 102 | 6.69 | 8.2 | 0.008 | the rule fails | 0.0 |
| 103 | 7.01 | 8.1 | 0.041 | 0.1584 | 0.0 |
| 104 | 7.03 | 8.1 | 0.019 | 0.2327 | 0.0 |
| 105 | 7.03 | 8.1 | 0.016 | 0.2273 | 0.0 |
| 106 | 7.03 | 8.1 | 0.016 | 0.2017 | 0.0 |
| 107 | 7.04 | 8.1 | 0.016 | 0.1645 | 0.0 |
| 108 | 7.04 | 8.1 | 0.017 | 0.2365 | 0.0 |
| 109 | 7.04 | 8.1 | 0.021 | 0.2003 | 0.0 |
| 110 | 7.06 | 8.1 | 0.044 | 0.0981 | 0.0 |
| 111 | 7.12 | 8.1 | 0.048 | 0.1789 | 0.0 |
| 112 | 8.41 | 7.7 | 0.070 | 0.1409 | 0.1 |
| 113 | 8.43 | 7.7 | 0.036 | 0.3082 | 0.0 |
| 114 | 8.46 | 7.7 | 0.061 | 0.2558 | 0.0 |
| 115 | 8.50 | 7.7 | 0.081 | 0.1632 | 0.1 |
| 116 | 8.53 | 7.7 | 0.071 | 0.2046 | 0.0 |
| 117 | 8.58 | 7.7 | 0.098 | 0.1540 | 0.1 |
| 118 | 11.50 | 6.8 | 0.104 | 0.1061 | 0.1 |
| 119 | 11.54 | 6.8 | 0.108 | 0.1067 | 0.1 |
| 120 | 11.56 | 6.8 | 0.119 | 0.1075 | 0.1 |
| 121 | 11.58 | 6.8 | 0.103 | 0.0990 | 0.1 |
| 122 | 11.61 | 6.8 | 0.125 | 0.0976 | 0.1 |
| 123 | 11.65 | 6.8 | 0.158 | 0.0784 | 0.2 |
| 124 | 11.67 | 6.8 | 0.164 | 0.0827 | 0.1 |
| 125 | 11.70 | 6.8 | 0.125 | 0.1146 | 0.1 |
| 126 | 11.73 | 6.8 | 0.113 | 0.0972 | 0.1 |
| 127 | 11.76 | 6.7 | 0.138 | 0.0713 | 0.2 |
| 128 | 11.82 | 6.7 | 0.174 | 0.0694 | 0.3 |
| 129 | 11.86 | 6.7 | 0.159 | 0.0954 | 0.2 |
| 130 | 11.90 | 6.7 | 0.173 | 0.0716 | 0.3 |
| 131 | 11.94 | 6.7 | 0.155 | 0.0691 | 0.3 |
| 132 | 11.98 | 6.7 | 0.166 | 0.0672 | 0.2 |
| 133 | 12.03 | 6.7 | 0.172 | 0.0608 | 0.3 |
| 134 | 12.09 | 6.6 | 0.315 | 0.0411 | 1.3 |
| 135 | 12.18 | 6.6 | 0.333 | 0.0463 | 1.2 |

The heat capacity comes to 1.15 MJ/(m³ K), and the last column to 0.0840 W/(m K). The mean mode moves at 0.12 km/s and has a width of 0.12 THz, against a mean spacing between branches of 12.27/135 = 0.091 THz. Weighted by the particle conductivity, the median speed is 1.00 km/s, the median lifetime 4.8 ps and the median mean free path 4.6 nm.

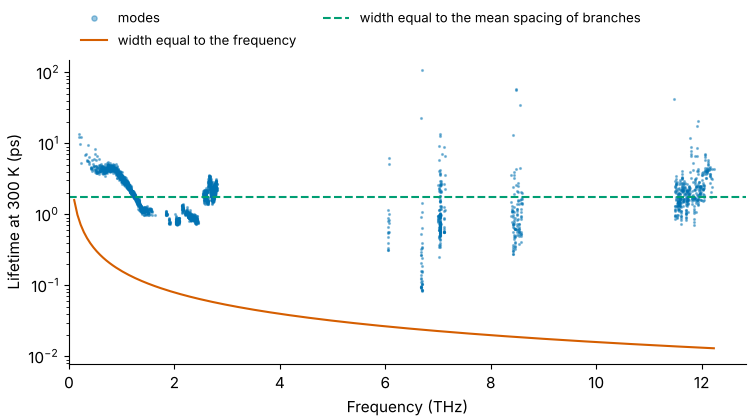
The lifetimes at 300 K of 2,500 modes of ordering F3-28, picked at random from the mesh's distinct wave vectors. Modes below the dashed line overlap their neighbours, as do some above it where branches crowd. Below the solid line a mode would hardly oscillate, and none of those drawn lies there. The short lifetimes in flat branches from 6.7 THz up are probably artefacts of the rule for isotopes, which fails there.

#### The conductivity

Conductivities are in W/(m K). x, y and z are the Cartesian axes in which the conventional cell's unit vectors are a = (1.000, 0.000, 0.001), b = (0.009, 1.000, 0.000), c = (0.212, 0.241, 0.947).

| T (K) | xx | yy | zz | yz | xz | xy | Mean as particles | Mean between branches | Mean in total | Width ÷ frequency, capped at 100%, mean by heat capacity |
| --- | --- | --- | --- | --- | --- | --- | --- | --- | --- | --- |
| 50 | 0.559 | 0.624 | 0.514 | 0.023 | 0.012 | −0.006 | 0.500 | 0.065 | 0.566 | 0.9% |
| 100 | 0.324 | 0.357 | 0.309 | 0.011 | 0.005 | −0.002 | 0.240 | 0.090 | 0.330 | 1.8% |
| 150 | 0.257 | 0.280 | 0.249 | 0.007 | 0.003 | −0.001 | 0.161 | 0.101 | 0.262 | 2.4% |
| 200 | 0.224 | 0.243 | 0.221 | 0.006 | 0.002 | −0.001 | 0.122 | 0.107 | 0.229 | 3.1% |
| 300 | 0.192 | 0.206 | 0.191 | 0.004 | 0.001 | −0.001 | 0.084 | 0.113 | 0.197 | 4.5% |
| 400 | 0.176 | 0.187 | 0.176 | 0.003 | 0.000 | 0.000 | 0.065 | 0.115 | 0.180 | 5.8% |
| 500 | 0.166 | 0.175 | 0.167 | 0.003 | 0.000 | 0.000 | 0.053 | 0.116 | 0.170 | 7.2% |
| 600 | 0.160 | 0.168 | 0.161 | 0.002 | −0.001 | 0.000 | 0.045 | 0.118 | 0.163 | 8.6% |
| 750 | 0.154 | 0.160 | 0.155 | 0.001 | −0.001 | 0.000 | 0.037 | 0.119 | 0.156 | 10.7% |
| 900 | 0.150 | 0.155 | 0.151 | 0.001 | −0.001 | 0.000 | 0.032 | 0.120 | 0.152 | 12.8% |

At 300 K the principal values are 0.190, 0.193 and 0.207, and the terms between branches give 57% of the mean. From 300 to 600 K the mean goes as T to the power −0.27, where particles with a classical heat capacity would give −1. The value at 50 K hangs on few modes, and is the least sure.

With the heat capacity C, the mean conductivity gives the diffusivity κ/C, which sets how fast a change of temperature spreads, and the effusivity √(κC), which sets how much heat a surface takes up.

| T (K) | κ (W/(m K)) | C (MJ/(m³ K)) | Diffusivity (mm²/s) | Effusivity (W √s/(m² K)) |
| --- | --- | --- | --- | --- |
| 100 | 0.330 | 0.914 | 0.361 | 550 |
| 300 | 0.197 | 1.15 | 0.171 | 470 |
| 600 | 0.163 | 1.19 | 0.136 | 440 |

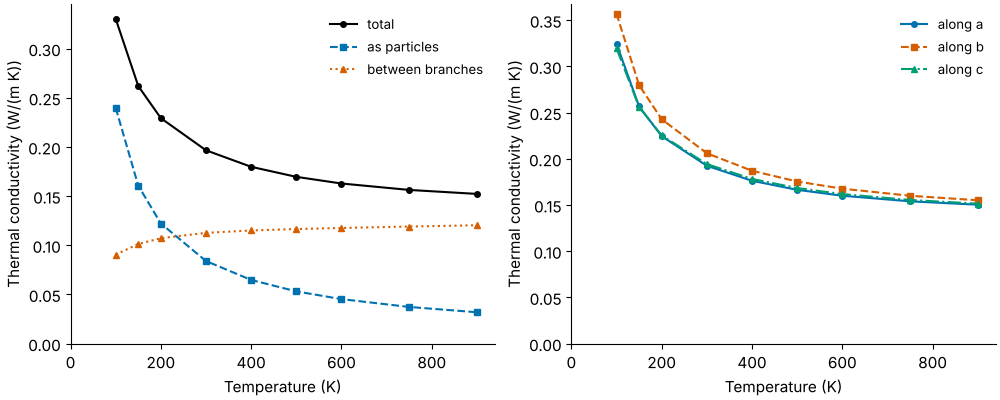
The lattice's thermal conductivity of ordering F3-28, from the first run (on a mesh, with Lorentzian lines), as the mean over directions with its two parts (left), and in total along the conventional cell's axes (right).

#### Which phonons carry it

| Frequency (THz) | Particle conductivity at 300 K (mW/(m K)) |
| --- | --- |
| 0.00 to 0.61 | 53.7 |
| 0.61 to 1.23 | 23.0 |
| 1.23 to 1.84 | 1.3 |
| 1.84 to 2.45 | 0.2 |
| 2.45 to 3.06 | 0.3 |
| 3.06 to 3.68 | 0.0 |
| 3.68 to 4.29 | 0.0 |
| 4.29 to 4.90 | 0.0 |
| 4.90 to 5.51 | 0.0 |
| 5.51 to 6.13 | 0.0 |
| 6.13 to 6.74 | 0.0 |
| 6.74 to 7.35 | 0.1 |
| 7.35 to 7.97 | 0.0 |
| 7.97 to 8.58 | 0.3 |
| 8.58 to 9.19 | 0.0 |
| 9.19 to 9.80 | 0.0 |
| 9.80 to 10.42 | 0.0 |
| 10.42 to 11.03 | 0.0 |
| 11.03 to 11.64 | 0.5 |
| 11.64 to 12.25 | 4.6 |

| Mean free path up to (nm) | Share of the particle conductivity |
| --- | --- |
| 0.12 | 0.6% |
| 0.24 | 2.0% |
| 0.48 | 5.7% |
| 0.96 | 10.5% |
| 1.9 | 20.3% |
| 3.9 | 40.6% |
| 7.7 | 65.5% |
| 15 | 87.1% |

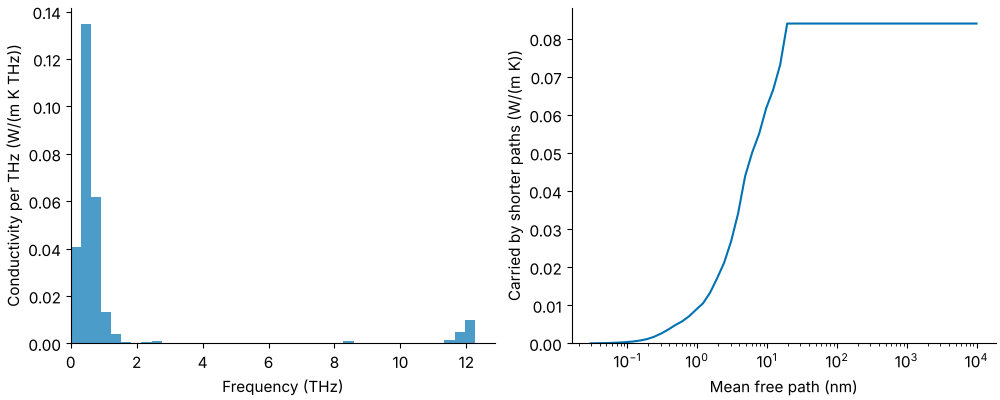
Which phonons of ordering F3-28 carry the particle part of the conductivity at 300 K, by frequency (left) and accumulated over mean free path (right). Half of it comes from under 0.5 THz, and half from paths shorter than 4.6 nm.

Walls a distance L apart add a rate of about v/L to each mode. This is the mean conductivity with them, taking the terms between branches as unchanged, beside that of an isotopically pure crystal.

| T (K) | Large crystal | L = 10 nm | L = 30 nm | L = 100 nm | L = 1,000 nm | No isotopes |
| --- | --- | --- | --- | --- | --- | --- |
| 100 | 0.330 | 0.191 | 0.245 | 0.292 | 0.325 | unbounded in this theory |
| 300 | 0.197 | 0.168 | 0.183 | 0.192 | 0.196 | unbounded in this theory |
| 600 | 0.163 | 0.153 | 0.159 | 0.161 | 0.163 | unbounded in this theory |

#### Convergence

At 300 K, as means over directions in W/(m K):

| Run | Wave vectors | Range of the constants (Å) | As particles | Between branches | Total |
| --- | --- | --- | --- | --- | --- |
| Main | 100 | 7.02 | 0.084 | 0.113 | 0.197 |
| Coarser mesh | 36 | 7.02 | 0.081 | 0.110 | 0.192 |
| Coarser mesh and shorter range | 36 | 5.83 | 0.098 | 0.110 | 0.208 |

The runs' differences give an error bar on the mean at 300 K. Where the finer mesh gives more, what a mesh misses is taken to go as its spacing.

| Source | Arithmetic | Change (W/(m K)) |
| --- | --- | --- |
| Mesh, carried on to an endless one | (0.197 − 0.192)/(∛(100/36) − 1) | 0.012 |
| Range of the constants | 0.208 − 0.192 | 0.016 |

The root of the sum of their squares is 0.020 W/(m K).

A finite mesh misses the longest sound waves, and relaxation times treat collisions that keep the crystal momentum as if they resisted the flow. Both tend to make the value too low, and leaving out four-phonon scattering and defects makes it too high.

### Ordering F3-1

The structure (45 atoms in the primitive cell) is at rest in the potential, and its harmonic constants come from a supercell of 1170 atoms.

#### How anharmonic it is

Six supercells were drawn at each temperature from the harmonic phonons' own distribution of displacements, with zero-point motion and without modes under 0.3 THz. The measure is the rms of the force that the harmonic constants miss, over the rms of the whole force. The test's supercell is smaller than the phonons', and has harmonic constants of its own. Perturbation theory is taken here to be rough where that passes 0.4.

| T (K) | All atoms | Ti | Br | Sn | Pb |
| --- | --- | --- | --- | --- | --- |
| 100 | 0.184 | 0.161 | 0.203 | 0.164 | 0.204 |
| 300 | 0.384 | 0.308 | 0.437 | 0.289 | 0.332 |
| 600 | 0.527 | 0.437 | 0.581 | 0.394 | 0.393 |

#### Third-order force constants

Each atom of the primitive cell was moved by ±0.03 Å along each axis, together with each atom within 6.58 Å of it, in a supercell of 90 atoms. That took 47,052 supercells. From the force F on a third atom, Φ = −[F(+,+) − F(+,−) − F(−,+) + F(−,−)]/(4h²), where h is the step. The constants were kept for the 19,143 ordered sets of three atoms, the first in the primitive cell, that all lie within that range of one another. They should not depend on the order of the three, and averaging over the orders changed them by 0.26%. They should also sum to zero over any one atom, since moving the whole crystal costs nothing. The cut-off breaks that rule slightly, and restoring it changed them by 0.52%.

#### Widths

A mode decays into two others, or merges with one, at a rate given by the golden rule, and its width is that rate over 2π. The sum runs over a mesh of 100 wave vectors, of which 51 are distinct, with tetrahedra for the conservation of energy. Natural isotopes add a width that doesn't depend on temperature. Widths here are full widths in THz, and a lifetime is τ = 1/(2π × width). These are the optical modes at Γ. The rule fails for a mode that is wider than its frequency, and overstates the isotopes' width in a flat branch. No separate long-range electric term is added to the phonons, so the splitting of longitudinal from transverse optical modes is missing at Γ and rough near it.

| Mode | THz | Width at 100 K | 300 K | 600 K | From isotopes | Lifetime at 300 K (ps) |
| --- | --- | --- | --- | --- | --- | --- |
| 4 | 0.67 | 0.0110 | 0.0338 | 0.0678 | 0.0000 | 4.70 |
| 5 | 0.68 | 0.0102 | 0.0312 | 0.0626 | 0.0000 | 5.09 |
| 6 | 0.70 | 0.0141 | 0.0433 | 0.0867 | 0.0001 | 3.67 |
| 7 | 0.72 | 0.0105 | 0.0323 | 0.0648 | 0.0001 | 4.91 |
| 8 | 0.74 | 0.0114 | 0.0350 | 0.0701 | 0.0001 | 4.54 |
| 9 | 0.80 | 0.0131 | 0.0402 | 0.0806 | 0.0001 | 3.95 |
| 10 | 0.82 | 0.0112 | 0.0344 | 0.0689 | 0.0001 | 4.62 |
| 11 | 0.83 | 0.0103 | 0.0318 | 0.0638 | 0.0001 | 4.98 |
| 12 | 0.85 | 0.0100 | 0.0308 | 0.0619 | 0.0001 | 5.14 |
| 13 | 0.87 | 0.0108 | 0.0334 | 0.0670 | 0.0001 | 4.75 |
| 14 | 0.89 | 0.0109 | 0.0339 | 0.0680 | 0.0001 | 4.69 |
| 15 | 0.90 | 0.0114 | 0.0352 | 0.0707 | 0.0001 | 4.51 |
| 16 | 0.91 | 0.0119 | 0.0369 | 0.0740 | 0.0001 | 4.30 |
| 17 | 0.93 | 0.0112 | 0.0347 | 0.0695 | 0.0001 | 4.58 |
| 18 | 0.96 | 0.0134 | 0.0417 | 0.0836 | 0.0002 | 3.80 |
| 19 | 0.98 | 0.0138 | 0.0429 | 0.0861 | 0.0002 | 3.69 |
| 20 | 0.99 | 0.0112 | 0.0347 | 0.0696 | 0.0002 | 4.56 |
| 21 | 1.01 | 0.0164 | 0.0509 | 0.1021 | 0.0003 | 3.11 |
| 22 | 1.02 | 0.0162 | 0.0502 | 0.1008 | 0.0002 | 3.16 |
| 23 | 1.05 | 0.0157 | 0.0487 | 0.0978 | 0.0002 | 3.25 |
| 24 | 1.08 | 0.0184 | 0.0571 | 0.1145 | 0.0002 | 2.78 |
| 25 | 1.08 | 0.0128 | 0.0397 | 0.0797 | 0.0003 | 3.98 |
| 26 | 1.09 | 0.0200 | 0.0622 | 0.1249 | 0.0003 | 2.55 |
| 27 | 1.10 | 0.0176 | 0.0547 | 0.1097 | 0.0003 | 2.90 |
| 28 | 1.11 | 0.0167 | 0.0518 | 0.1039 | 0.0002 | 3.06 |
| 29 | 1.12 | 0.0204 | 0.0632 | 0.1269 | 0.0003 | 2.50 |
| 30 | 1.13 | 0.0227 | 0.0704 | 0.1413 | 0.0003 | 2.25 |
| 31 | 1.15 | 0.0232 | 0.0722 | 0.1448 | 0.0003 | 2.20 |
| 32 | 1.16 | 0.0192 | 0.0597 | 0.1198 | 0.0004 | 2.65 |
| 33 | 1.17 | 0.0262 | 0.0812 | 0.1630 | 0.0003 | 1.95 |
| 34 | 1.19 | 0.0243 | 0.0746 | 0.1496 | 0.0003 | 2.12 |
| 35 | 1.21 | 0.0286 | 0.0885 | 0.1775 | 0.0003 | 1.79 |
| 36 | 1.22 | 0.0259 | 0.0802 | 0.1609 | 0.0002 | 1.98 |
| 37 | 1.23 | 0.0256 | 0.0796 | 0.1598 | 0.0003 | 1.99 |
| 38 | 1.26 | 0.0265 | 0.0823 | 0.1651 | 0.0002 | 1.93 |
| 39 | 1.26 | 0.0261 | 0.0811 | 0.1626 | 0.0004 | 1.95 |
| 40 | 1.28 | 0.0295 | 0.0915 | 0.1837 | 0.0004 | 1.73 |
| 41 | 1.28 | 0.0333 | 0.1030 | 0.2066 | 0.0002 | 1.54 |
| 42 | 1.29 | 0.0303 | 0.0939 | 0.1885 | 0.0001 | 1.69 |
| 43 | 1.33 | 0.0340 | 0.1050 | 0.2106 | 0.0002 | 1.51 |
| 44 | 1.33 | 0.0344 | 0.1065 | 0.2136 | 0.0002 | 1.49 |
| 45 | 1.35 | 0.0356 | 0.1099 | 0.2205 | 0.0002 | 1.44 |
| 46 | 1.35 | 0.0345 | 0.1065 | 0.2135 | 0.0002 | 1.49 |
| 47 | 1.36 | 0.0379 | 0.1167 | 0.2341 | 0.0003 | 1.36 |
| 48 | 1.39 | 0.0420 | 0.1301 | 0.2611 | 0.0004 | 1.22 |
| 49 | 1.39 | 0.0340 | 0.1051 | 0.2109 | 0.0002 | 1.51 |
| 50 | 1.42 | 0.0384 | 0.1188 | 0.2383 | 0.0003 | 1.34 |
| 51 | 1.43 | 0.0393 | 0.1211 | 0.2428 | 0.0002 | 1.31 |
| 52 | 1.46 | 0.0440 | 0.1347 | 0.2700 | 0.0004 | 1.18 |
| 53 | 1.48 | 0.0413 | 0.1265 | 0.2535 | 0.0003 | 1.26 |
| 54 | 1.61 | 0.0455 | 0.1390 | 0.2784 | 0.0000 | 1.15 |
| 55 | 1.89 | 0.0624 | 0.1857 | 0.3711 | 0.0074 | 0.824 |
| 56 | 1.93 | 0.0632 | 0.1876 | 0.3749 | 0.0000 | 0.848 |
| 57 | 2.02 | 0.0581 | 0.1723 | 0.3442 | 0.0062 | 0.892 |
| 58 | 2.04 | 0.0470 | 0.1391 | 0.2779 | 0.0034 | 1.12 |
| 59 | 2.08 | 0.0635 | 0.1879 | 0.3752 | 0.0063 | 0.820 |
| 60 | 2.12 | 0.0546 | 0.1612 | 0.3220 | 0.0036 | 0.966 |
| 61 | 2.14 | 0.0498 | 0.1470 | 0.2935 | 0.0182 | 0.963 |
| 62 | 2.17 | 0.0492 | 0.1451 | 0.2898 | 0.0027 | 1.08 |
| 63 | 2.22 | 0.0475 | 0.1399 | 0.2794 | 0.0062 | 1.09 |
| 64 | 2.24 | 0.0442 | 0.1300 | 0.2595 | 0.0081 | 1.15 |
| 65 | 2.24 | 0.0500 | 0.1471 | 0.2936 | 0.0001 | 1.08 |
| 66 | 2.29 | 0.0489 | 0.1436 | 0.2867 | 0.0071 | 1.06 |
| 67 | 2.30 | 0.0611 | 0.1795 | 0.3584 | 0.0000 | 0.886 |
| 68 | 2.31 | 0.0564 | 0.1658 | 0.3309 | 0.0068 | 0.922 |
| 69 | 2.33 | 0.0583 | 0.1712 | 0.3417 | 0.0027 | 0.915 |
| 70 | 2.35 | 0.0638 | 0.1872 | 0.3736 | 0.0016 | 0.843 |
| 71 | 2.36 | 0.0556 | 0.1631 | 0.3255 | 0.0026 | 0.961 |
| 72 | 2.37 | 0.0634 | 0.1861 | 0.3713 | 0.0027 | 0.843 |
| 73 | 2.39 | 0.0520 | 0.1526 | 0.3045 | 0.0002 | 1.04 |
| 74 | 2.39 | 0.0611 | 0.1791 | 0.3574 | 0.0028 | 0.875 |
| 75 | 2.41 | 0.0760 | 0.2226 | 0.4441 | 0.0003 | 0.714 |
| 76 | 2.52 | 0.0261 | 0.0763 | 0.1522 | 0.0000 | 2.09 |
| 77 | 2.58 | 0.0283 | 0.0827 | 0.1649 | 0.0092 | 1.73 |
| 78 | 2.59 | 0.0251 | 0.0734 | 0.1464 | 0.0044 | 2.05 |
| 79 | 2.59 | 0.0239 | 0.0699 | 0.1395 | 0.0047 | 2.13 |
| 80 | 2.62 | 0.0323 | 0.0942 | 0.1880 | 0.0013 | 1.67 |
| 81 | 2.66 | 0.0236 | 0.0689 | 0.1374 | 0.0012 | 2.27 |
| 82 | 2.66 | 0.0202 | 0.0590 | 0.1176 | 0.0034 | 2.55 |
| 83 | 2.67 | 0.0198 | 0.0579 | 0.1154 | 0.0028 | 2.62 |
| 84 | 2.68 | 0.0172 | 0.0501 | 0.1000 | 0.0063 | 2.82 |
| 85 | 2.68 | 0.0231 | 0.0675 | 0.1346 | 0.0048 | 2.20 |
| 86 | 2.69 | 0.0197 | 0.0574 | 0.1146 | 0.0029 | 2.64 |
| 87 | 2.70 | 0.0185 | 0.0539 | 0.1076 | 0.0025 | 2.82 |
| 88 | 2.70 | 0.0224 | 0.0653 | 0.1302 | 0.0034 | 2.32 |
| 89 | 2.71 | 0.0192 | 0.0558 | 0.1114 | 0.0023 | 2.74 |
| 90 | 2.71 | 0.0249 | 0.0726 | 0.1448 | 0.0039 | 2.08 |
| 91 | 2.73 | 0.0308 | 0.0898 | 0.1791 | 0.0065 | 1.65 |
| 92 | 2.74 | 0.0245 | 0.0714 | 0.1424 | 0.0037 | 2.12 |
| 93 | 2.74 | 0.0258 | 0.0751 | 0.1498 | 0.0047 | 1.99 |
| 94 | 2.74 | 0.0195 | 0.0568 | 0.1133 | 0.0035 | 2.64 |
| 95 | 2.75 | 0.0262 | 0.0761 | 0.1519 | 0.0057 | 1.94 |
| 96 | 2.76 | 0.0220 | 0.0640 | 0.1275 | 0.0022 | 2.40 |
| 97 | 2.78 | 0.0212 | 0.0616 | 0.1229 | 0.0043 | 2.42 |
| 98 | 2.78 | 0.0164 | 0.0477 | 0.0951 | 0.0110 | 2.71 |
| 99 | 2.80 | 0.0161 | 0.0469 | 0.0936 | 0.0121 | 2.70 |
| 100 | 6.06 | 0.0065 | 0.0218 | 0.0440 | 0.3828 | 0.393 |
| 101 | 6.67 | 0.0001 | 0.0004 | 0.0007 | the rule fails | none |
| 102 | 6.68 | 0.0016 | 0.0059 | 0.0120 | the rule fails | none |
| 103 | 7.00 | 0.0045 | 0.0125 | 0.0249 | 0.0000 | 12.7 |
| 104 | 7.03 | 0.0009 | 0.0024 | 0.0048 | 0.0769 | 2.01 |
| 105 | 7.03 | 0.0001 | 0.0002 | 0.0004 | the rule fails | none |
| 106 | 7.04 | 0.0001 | 0.0003 | 0.0007 | the rule fails | none |
| 107 | 7.04 | 0.0001 | 0.0002 | 0.0004 | 0.2247 | 0.708 |
| 108 | 7.04 | 0.0001 | 0.0002 | 0.0003 | 0.3325 | 0.478 |
| 109 | 7.04 | 0.0001 | 0.0003 | 0.0007 | 0.2208 | 0.720 |
| 110 | 7.05 | 0.0014 | 0.0038 | 0.0076 | 0.0000 | 41.5 |
| 111 | 7.12 | 0.0051 | 0.0142 | 0.0281 | 0.1471 | 0.987 |
| 112 | 8.37 | 0.0004 | 0.0010 | 0.0020 | 0.0000 | 161 |
| 113 | 8.40 | 0.0002 | 0.0006 | 0.0012 | 0.0294 | 5.31 |
| 114 | 8.45 | 0.0002 | 0.0004 | 0.0008 | 0.0842 | 1.88 |
| 115 | 8.48 | 0.0002 | 0.0006 | 0.0013 | 0.0086 | 17.3 |
| 116 | 8.53 | 0.0002 | 0.0005 | 0.0010 | 0.0218 | 7.14 |
| 117 | 8.57 | 0.0018 | 0.0045 | 0.0088 | 0.0000 | 35.5 |
| 118 | 11.48 | 0.0009 | 0.0029 | 0.0059 | 0.0010 | 40.2 |
| 119 | 11.50 | 0.0009 | 0.0030 | 0.0060 | 0.1437 | 1.08 |
| 120 | 11.55 | 0.0010 | 0.0031 | 0.0063 | 0.1285 | 1.21 |
| 121 | 11.57 | 0.0008 | 0.0024 | 0.0049 | 0.1472 | 1.06 |
| 122 | 11.60 | 0.0006 | 0.0019 | 0.0038 | 0.0237 | 6.22 |
| 123 | 11.65 | 0.0005 | 0.0016 | 0.0031 | 0.0873 | 1.79 |
| 124 | 11.68 | 0.0004 | 0.0014 | 0.0028 | 0.1503 | 1.05 |
| 125 | 11.70 | 0.0003 | 0.0011 | 0.0022 | 0.0316 | 4.87 |
| 126 | 11.71 | 0.0004 | 0.0013 | 0.0026 | 0.0348 | 4.41 |
| 127 | 11.75 | 0.0005 | 0.0014 | 0.0029 | 0.0307 | 4.96 |
| 128 | 11.76 | 0.0004 | 0.0013 | 0.0026 | 0.0607 | 2.57 |
| 129 | 11.83 | 0.0004 | 0.0012 | 0.0024 | 0.0489 | 3.18 |
| 130 | 11.86 | 0.0004 | 0.0010 | 0.0021 | 0.0343 | 4.50 |
| 131 | 11.92 | 0.0004 | 0.0011 | 0.0022 | 0.0495 | 3.15 |
| 132 | 11.99 | 0.0007 | 0.0019 | 0.0037 | 0.0877 | 1.78 |
| 133 | 11.99 | 0.0008 | 0.0023 | 0.0045 | 0.0696 | 2.21 |
| 134 | 12.06 | 0.0011 | 0.0030 | 0.0059 | 0.0385 | 3.83 |
| 135 | 12.07 | 0.0014 | 0.0038 | 0.0076 | 0.0437 | 3.35 |

Over the whole mesh at 300 K, with the branches numbered by frequency and the means weighted by heat capacity:

| Branch | Mean THz | Heat capacity (kJ/(m³ K)) | Mean speed (km/s) | Mean width (THz) | Particle conductivity (mW/(m K)) |
| --- | --- | --- | --- | --- | --- |
| 1 | 0.42 | 8.9 | 0.986 | 0.0296 | 19.4 |
| 2 | 0.47 | 8.9 | 0.921 | 0.0298 | 17.3 |
| 3 | 0.56 | 8.9 | 0.822 | 0.0313 | 20.1 |
| 4 | 0.63 | 9.0 | 0.549 | 0.0338 | 5.7 |
| 5 | 0.67 | 9.0 | 0.439 | 0.0346 | 3.5 |
| 6 | 0.70 | 9.0 | 0.392 | 0.0336 | 2.9 |
| 7 | 0.73 | 9.0 | 0.354 | 0.0326 | 2.3 |
| 8 | 0.75 | 9.0 | 0.254 | 0.0327 | 1.2 |
| 9 | 0.78 | 9.0 | 0.309 | 0.0322 | 1.9 |
| 10 | 0.81 | 9.0 | 0.242 | 0.0325 | 1.4 |
| 11 | 0.83 | 9.0 | 0.217 | 0.0327 | 0.9 |
| 12 | 0.85 | 9.0 | 0.232 | 0.0327 | 1.4 |
| 13 | 0.87 | 9.0 | 0.197 | 0.0339 | 0.7 |
| 14 | 0.89 | 9.0 | 0.181 | 0.0343 | 0.6 |
| 15 | 0.91 | 9.0 | 0.208 | 0.0369 | 0.7 |
| 16 | 0.93 | 9.0 | 0.179 | 0.0386 | 0.6 |
| 17 | 0.95 | 9.0 | 0.169 | 0.0411 | 0.4 |
| 18 | 0.97 | 9.0 | 0.127 | 0.0409 | 0.2 |
| 19 | 0.98 | 9.0 | 0.131 | 0.0428 | 0.3 |
| 20 | 0.99 | 9.0 | 0.106 | 0.0435 | 0.2 |
| 21 | 1.01 | 9.0 | 0.128 | 0.0447 | 0.2 |
| 22 | 1.02 | 9.0 | 0.106 | 0.0466 | 0.1 |
| 23 | 1.03 | 9.0 | 0.114 | 0.0478 | 0.2 |
| 24 | 1.05 | 9.0 | 0.137 | 0.0488 | 0.2 |
| 25 | 1.06 | 9.0 | 0.126 | 0.0498 | 0.2 |
| 26 | 1.07 | 9.0 | 0.119 | 0.0520 | 0.2 |
| 27 | 1.09 | 9.0 | 0.115 | 0.0527 | 0.1 |
| 28 | 1.10 | 9.0 | 0.125 | 0.0555 | 0.2 |
| 29 | 1.11 | 9.0 | 0.121 | 0.0580 | 0.1 |
| 30 | 1.13 | 9.0 | 0.128 | 0.0595 | 0.2 |
| 31 | 1.14 | 9.0 | 0.123 | 0.0628 | 0.1 |
| 32 | 1.15 | 9.0 | 0.127 | 0.0653 | 0.1 |
| 33 | 1.16 | 9.0 | 0.116 | 0.0679 | 0.1 |
| 34 | 1.18 | 9.0 | 0.121 | 0.0702 | 0.1 |
| 35 | 1.19 | 9.0 | 0.106 | 0.0735 | 0.1 |
| 36 | 1.20 | 9.0 | 0.110 | 0.0747 | 0.1 |
| 37 | 1.21 | 9.0 | 0.118 | 0.0776 | 0.1 |
| 38 | 1.23 | 9.0 | 0.124 | 0.0805 | 0.1 |
| 39 | 1.24 | 9.0 | 0.124 | 0.0838 | 0.1 |
| 40 | 1.26 | 9.0 | 0.129 | 0.0872 | 0.1 |
| 41 | 1.28 | 9.0 | 0.114 | 0.0896 | 0.1 |
| 42 | 1.29 | 9.0 | 0.096 | 0.0950 | 0.1 |
| 43 | 1.31 | 9.0 | 0.111 | 0.0976 | 0.1 |
| 44 | 1.33 | 9.0 | 0.107 | 0.1031 | 0.1 |
| 45 | 1.34 | 9.0 | 0.091 | 0.1096 | 0.0 |
| 46 | 1.35 | 9.0 | 0.110 | 0.1156 | 0.1 |
| 47 | 1.37 | 8.9 | 0.107 | 0.1214 | 0.1 |
| 48 | 1.39 | 8.9 | 0.104 | 0.1231 | 0.1 |
| 49 | 1.40 | 8.9 | 0.113 | 0.1259 | 0.1 |
| 50 | 1.42 | 8.9 | 0.133 | 0.1278 | 0.1 |
| 51 | 1.44 | 8.9 | 0.161 | 0.1270 | 0.1 |
| 52 | 1.47 | 8.9 | 0.159 | 0.1304 | 0.1 |
| 53 | 1.50 | 8.9 | 0.150 | 0.1307 | 0.1 |
| 54 | 1.55 | 8.9 | 0.156 | 0.1289 | 0.1 |
| 55 | 1.88 | 8.9 | 0.046 | 0.1739 | 0.0 |
| 56 | 1.92 | 8.9 | 0.032 | 0.1958 | 0.0 |
| 57 | 2.02 | 8.9 | 0.030 | 0.1652 | 0.0 |
| 58 | 2.04 | 8.9 | 0.047 | 0.1691 | 0.0 |
| 59 | 2.08 | 8.9 | 0.054 | 0.1923 | 0.0 |
| 60 | 2.12 | 8.9 | 0.058 | 0.1815 | 0.0 |
| 61 | 2.14 | 8.9 | 0.030 | 0.1514 | 0.0 |
| 62 | 2.16 | 8.9 | 0.062 | 0.1380 | 0.0 |
| 63 | 2.22 | 8.9 | 0.036 | 0.1421 | 0.0 |
| 64 | 2.24 | 8.9 | 0.040 | 0.1330 | 0.0 |
| 65 | 2.25 | 8.9 | 0.047 | 0.1443 | 0.0 |
| 66 | 2.27 | 8.9 | 0.040 | 0.1623 | 0.0 |
| 67 | 2.29 | 8.9 | 0.036 | 0.1729 | 0.0 |
| 68 | 2.31 | 8.9 | 0.039 | 0.1696 | 0.0 |
| 69 | 2.33 | 8.9 | 0.057 | 0.1634 | 0.0 |
| 70 | 2.34 | 8.9 | 0.060 | 0.1644 | 0.0 |
| 71 | 2.36 | 8.9 | 0.055 | 0.1724 | 0.0 |
| 72 | 2.37 | 8.9 | 0.056 | 0.1757 | 0.0 |
| 73 | 2.38 | 8.9 | 0.052 | 0.1756 | 0.0 |
| 74 | 2.40 | 8.9 | 0.069 | 0.1842 | 0.0 |
| 75 | 2.43 | 8.9 | 0.079 | 0.1887 | 0.0 |
| 76 | 2.53 | 8.9 | 0.048 | 0.0881 | 0.0 |
| 77 | 2.57 | 8.9 | 0.032 | 0.0861 | 0.0 |
| 78 | 2.59 | 8.9 | 0.038 | 0.0782 | 0.0 |
| 79 | 2.60 | 8.9 | 0.044 | 0.0891 | 0.0 |
| 80 | 2.62 | 8.9 | 0.057 | 0.0895 | 0.0 |
| 81 | 2.65 | 8.9 | 0.049 | 0.0564 | 0.0 |
| 82 | 2.66 | 8.9 | 0.041 | 0.0613 | 0.0 |
| 83 | 2.67 | 8.8 | 0.038 | 0.0602 | 0.0 |
| 84 | 2.68 | 8.8 | 0.034 | 0.0621 | 0.0 |
| 85 | 2.68 | 8.8 | 0.037 | 0.0656 | 0.0 |
| 86 | 2.69 | 8.8 | 0.045 | 0.0647 | 0.0 |
| 87 | 2.70 | 8.8 | 0.038 | 0.0651 | 0.0 |
| 88 | 2.71 | 8.8 | 0.035 | 0.0713 | 0.0 |
| 89 | 2.72 | 8.8 | 0.044 | 0.0714 | 0.0 |
| 90 | 2.72 | 8.8 | 0.039 | 0.0747 | 0.0 |
| 91 | 2.73 | 8.8 | 0.038 | 0.0753 | 0.0 |
| 92 | 2.74 | 8.8 | 0.036 | 0.0786 | 0.0 |
| 93 | 2.74 | 8.8 | 0.028 | 0.0764 | 0.0 |
| 94 | 2.75 | 8.8 | 0.035 | 0.0726 | 0.0 |
| 95 | 2.75 | 8.8 | 0.037 | 0.0753 | 0.0 |
| 96 | 2.76 | 8.8 | 0.043 | 0.0691 | 0.0 |
| 97 | 2.77 | 8.8 | 0.030 | 0.0677 | 0.0 |
| 98 | 2.79 | 8.8 | 0.041 | 0.0560 | 0.0 |
| 99 | 2.80 | 8.8 | 0.053 | 0.0627 | 0.0 |
| 100 | 6.06 | 8.3 | 0.018 | 0.2847 | 0.0 |
| 101 | 6.67 | 8.2 | 0.006 | the rule fails | 0.0 |
| 102 | 6.69 | 8.2 | 0.007 | the rule fails | 0.0 |
| 103 | 7.01 | 8.1 | 0.047 | 0.1264 | 0.0 |
| 104 | 7.03 | 8.1 | 0.017 | 0.1992 | 0.0 |
| 105 | 7.03 | 8.1 | 0.017 | the rule fails | 0.0 |
| 106 | 7.04 | 8.1 | 0.016 | the rule fails | 0.0 |
| 107 | 7.04 | 8.1 | 0.015 | 0.2391 | 0.0 |
| 108 | 7.04 | 8.1 | 0.019 | 0.2534 | 0.0 |
| 109 | 7.05 | 8.1 | 0.022 | 0.1816 | 0.0 |
| 110 | 7.06 | 8.1 | 0.050 | 0.0752 | 0.0 |
| 111 | 7.13 | 8.1 | 0.053 | 0.1627 | 0.0 |
| 112 | 8.38 | 7.8 | 0.054 | 0.2418 | 0.0 |
| 113 | 8.40 | 7.7 | 0.051 | 0.1785 | 0.0 |
| 114 | 8.45 | 7.7 | 0.090 | 0.0967 | 0.1 |
| 115 | 8.50 | 7.7 | 0.064 | 0.1262 | 0.0 |
| 116 | 8.54 | 7.7 | 0.081 | 0.1426 | 0.1 |
| 117 | 8.59 | 7.7 | 0.110 | 0.1398 | 0.1 |
| 118 | 11.50 | 6.8 | 0.101 | 0.1031 | 0.1 |
| 119 | 11.54 | 6.8 | 0.114 | 0.1049 | 0.1 |
| 120 | 11.56 | 6.8 | 0.088 | 0.1282 | 0.0 |
| 121 | 11.59 | 6.8 | 0.105 | 0.1452 | 0.1 |
| 122 | 11.61 | 6.8 | 0.114 | 0.1000 | 0.1 |
| 123 | 11.64 | 6.8 | 0.105 | 0.0955 | 0.1 |
| 124 | 11.67 | 6.8 | 0.109 | 0.1072 | 0.0 |
| 125 | 11.69 | 6.8 | 0.103 | 0.1171 | 0.1 |
| 126 | 11.72 | 6.8 | 0.118 | 0.1282 | 0.1 |
| 127 | 11.76 | 6.7 | 0.158 | 0.0726 | 0.2 |
| 128 | 11.80 | 6.7 | 0.162 | 0.0792 | 0.2 |
| 129 | 11.84 | 6.7 | 0.187 | 0.0600 | 0.3 |
| 130 | 11.90 | 6.7 | 0.190 | 0.0668 | 0.4 |
| 131 | 11.96 | 6.7 | 0.176 | 0.0635 | 0.3 |
| 132 | 12.00 | 6.7 | 0.165 | 0.0880 | 0.2 |
| 133 | 12.04 | 6.7 | 0.167 | 0.0718 | 0.2 |
| 134 | 12.09 | 6.6 | 0.272 | 0.0493 | 0.9 |
| 135 | 12.18 | 6.6 | 0.343 | 0.0471 | 1.7 |

The heat capacity comes to 1.15 MJ/(m³ K), and the last column to 0.0917 W/(m K). The mean mode moves at 0.12 km/s and has a width of 0.12 THz, against a mean spacing between branches of 12.27/135 = 0.091 THz. Weighted by the particle conductivity, the median speed is 0.98 km/s, the median lifetime 5.3 ps and the median mean free path 5.1 nm.

#### The conductivity

Conductivities are in W/(m K). x, y and z are the Cartesian axes in which the conventional cell's unit vectors are a = (1.000, 0.000, 0.000), b = (0.009, 1.000, 0.000), c = (0.212, 0.240, 0.947).

| T (K) | xx | yy | zz | yz | xz | xy | Mean as particles | Mean between branches | Mean in total | Width ÷ frequency, capped at 100%, mean by heat capacity |
| --- | --- | --- | --- | --- | --- | --- | --- | --- | --- | --- |
| 50 | 0.607 | 0.696 | 0.535 | 0.016 | 0.027 | −0.027 | 0.550 | 0.063 | 0.613 | 0.9% |
| 100 | 0.348 | 0.394 | 0.319 | 0.009 | 0.012 | −0.011 | 0.263 | 0.090 | 0.354 | 1.6% |
| 150 | 0.273 | 0.306 | 0.257 | 0.007 | 0.008 | −0.007 | 0.176 | 0.103 | 0.279 | 2.3% |
| 200 | 0.238 | 0.264 | 0.228 | 0.006 | 0.005 | −0.005 | 0.134 | 0.110 | 0.243 | 2.9% |
| 300 | 0.203 | 0.221 | 0.197 | 0.005 | 0.003 | −0.003 | 0.092 | 0.116 | 0.207 | 4.1% |
| 400 | 0.186 | 0.199 | 0.181 | 0.004 | 0.001 | −0.002 | 0.071 | 0.118 | 0.189 | 5.4% |
| 500 | 0.175 | 0.186 | 0.171 | 0.003 | 0.000 | −0.002 | 0.058 | 0.119 | 0.177 | 6.7% |
| 600 | 0.168 | 0.177 | 0.164 | 0.002 | 0.000 | −0.001 | 0.049 | 0.120 | 0.169 | 8.0% |
| 750 | 0.161 | 0.167 | 0.157 | 0.002 | −0.001 | −0.001 | 0.040 | 0.122 | 0.162 | 10.0% |
| 900 | 0.157 | 0.162 | 0.153 | 0.001 | −0.001 | −0.001 | 0.034 | 0.123 | 0.157 | 11.9% |

At 300 K the principal values are 0.195, 0.204 and 0.223, and the terms between branches give 56% of the mean. From 300 to 600 K the mean goes as T to the power −0.29, where particles with a classical heat capacity would give −1. The value at 50 K hangs on few modes, and is the least sure.

With the heat capacity C, the mean conductivity gives the diffusivity κ/C, which sets how fast a change of temperature spreads, and the effusivity √(κC), which sets how much heat a surface takes up.

| T (K) | κ (W/(m K)) | C (MJ/(m³ K)) | Diffusivity (mm²/s) | Effusivity (W √s/(m² K)) |
| --- | --- | --- | --- | --- |
| 100 | 0.354 | 0.914 | 0.387 | 570 |
| 300 | 0.207 | 1.15 | 0.181 | 490 |
| 600 | 0.169 | 1.19 | 0.142 | 450 |

#### Which phonons carry it

| Frequency (THz) | Particle conductivity at 300 K (mW/(m K)) |
| --- | --- |
| 0.00 to 0.61 | 58.1 |
| 0.61 to 1.23 | 26.4 |
| 1.23 to 1.84 | 1.3 |
| 1.84 to 2.45 | 0.2 |
| 2.45 to 3.06 | 0.3 |
| 3.06 to 3.68 | 0.0 |
| 3.68 to 4.29 | 0.0 |
| 4.29 to 4.90 | 0.0 |
| 4.90 to 5.52 | 0.0 |
| 5.52 to 6.13 | 0.0 |
| 6.13 to 6.74 | 0.0 |
| 6.74 to 7.35 | 0.1 |
| 7.35 to 7.97 | 0.0 |
| 7.97 to 8.58 | 0.3 |
| 8.58 to 9.19 | 0.0 |
| 9.19 to 9.81 | 0.0 |
| 9.81 to 10.42 | 0.0 |
| 10.42 to 11.03 | 0.0 |
| 11.03 to 11.64 | 0.5 |
| 11.64 to 12.26 | 4.5 |

| Mean free path up to (nm) | Share of the particle conductivity |
| --- | --- |
| 0.12 | 0.6% |
| 0.24 | 1.9% |
| 0.48 | 4.9% |
| 0.96 | 9.2% |
| 1.9 | 17.2% |
| 3.9 | 35.4% |
| 7.7 | 65.6% |
| 15 | 86.3% |

Walls a distance L apart add a rate of about v/L to each mode. This is the mean conductivity with them, taking the terms between branches as unchanged, beside that of an isotopically pure crystal.

| T (K) | Large crystal | L = 10 nm | L = 30 nm | L = 100 nm | L = 1,000 nm | No isotopes |
| --- | --- | --- | --- | --- | --- | --- |
| 100 | 0.354 | 0.196 | 0.255 | 0.309 | 0.348 | unbounded in this theory |
| 300 | 0.207 | 0.174 | 0.191 | 0.201 | 0.207 | unbounded in this theory |
| 600 | 0.169 | 0.158 | 0.165 | 0.168 | 0.169 | unbounded in this theory |

#### Convergence

At 300 K, as means over directions in W/(m K):

| Run | Wave vectors | Range of the constants (Å) | As particles | Between branches | Total |
| --- | --- | --- | --- | --- | --- |
| Main | 100 | 6.58 | 0.092 | 0.116 | 0.207 |
| Coarser mesh | 36 | 6.58 | 0.090 | 0.113 | 0.202 |
| Coarser mesh and shorter range | 36 | 5.41 | 0.095 | 0.113 | 0.208 |

The runs' differences give an error bar on the mean at 300 K. Where the finer mesh gives more, what a mesh misses is taken to go as its spacing.

| Source | Arithmetic | Change (W/(m K)) |
| --- | --- | --- |
| Mesh, carried on to an endless one | (0.207 − 0.202)/(∛(100/36) − 1) | 0.012 |
| Range of the constants | 0.208 − 0.202 | 0.006 |

The root of the sum of their squares is 0.013 W/(m K).

A finite mesh misses the longest sound waves, and relaxation times treat collisions that keep the crystal momentum as if they resisted the flow. Both tend to make the value too low, and leaving out four-phonon scattering and defects makes it too high.

### Ordering F3-55

The structure (45 atoms in the primitive cell) is at rest in the potential, and its harmonic constants come from a supercell of 1170 atoms.

#### How anharmonic it is

Six supercells were drawn at each temperature from the harmonic phonons' own distribution of displacements, with zero-point motion and without modes under 0.3 THz. The measure is the rms of the force that the harmonic constants miss, over the rms of the whole force. The test's supercell is smaller than the phonons', and has harmonic constants of its own. Perturbation theory is taken here to be rough where that passes 0.4.

| T (K) | All atoms | Ti | Br | Pb | Sn |
| --- | --- | --- | --- | --- | --- |
| 100 | 0.187 | 0.160 | 0.210 | 0.214 | 0.166 |
| 300 | 0.390 | 0.321 | 0.438 | 0.346 | 0.258 |
| 600 | 0.524 | 0.414 | 0.581 | 0.399 | 0.412 |

#### Third-order force constants

Each atom of the primitive cell was moved by ±0.03 Å along each axis, together with each atom within 7.01 Å of it, in a supercell of 90 atoms. That took 75,060 supercells. From the force F on a third atom, Φ = −[F(+,+) − F(+,−) − F(−,+) + F(−,−)]/(4h²), where h is the step. The constants were kept for the 57,033 ordered sets of three atoms, the first in the primitive cell, that all lie within that range of one another. They should not depend on the order of the three, and averaging over the orders changed them by 0.30%. They should also sum to zero over any one atom, since moving the whole crystal costs nothing. The cut-off breaks that rule slightly, and restoring it changed them by 0.35%.

#### Widths

A mode decays into two others, or merges with one, at a rate given by the golden rule, and its width is that rate over 2π. The sum runs over a mesh of 100 wave vectors, of which 51 are distinct, with tetrahedra for the conservation of energy. Natural isotopes add a width that doesn't depend on temperature. Widths here are full widths in THz, and a lifetime is τ = 1/(2π × width). These are the optical modes at Γ. The rule fails for a mode that is wider than its frequency, and overstates the isotopes' width in a flat branch. No separate long-range electric term is added to the phonons, so the splitting of longitudinal from transverse optical modes is missing at Γ and rough near it.

| Mode | THz | Width at 100 K | 300 K | 600 K | From isotopes | Lifetime at 300 K (ps) |
| --- | --- | --- | --- | --- | --- | --- |
| 4 | 0.65 | 0.0114 | 0.0349 | 0.0699 | 0.0000 | 4.56 |
| 5 | 0.67 | 0.0113 | 0.0347 | 0.0695 | 0.0000 | 4.58 |
| 6 | 0.72 | 0.0127 | 0.0390 | 0.0781 | 0.0001 | 4.08 |
| 7 | 0.73 | 0.0119 | 0.0365 | 0.0731 | 0.0001 | 4.36 |
| 8 | 0.79 | 0.0129 | 0.0396 | 0.0794 | 0.0001 | 4.01 |
| 9 | 0.79 | 0.0131 | 0.0402 | 0.0806 | 0.0001 | 3.95 |
| 10 | 0.82 | 0.0120 | 0.0369 | 0.0739 | 0.0001 | 4.30 |
| 11 | 0.83 | 0.0100 | 0.0307 | 0.0617 | 0.0001 | 5.16 |
| 12 | 0.86 | 0.0131 | 0.0405 | 0.0811 | 0.0001 | 3.92 |
| 13 | 0.86 | 0.0123 | 0.0377 | 0.0756 | 0.0001 | 4.21 |
| 14 | 0.88 | 0.0133 | 0.0411 | 0.0824 | 0.0001 | 3.86 |
| 15 | 0.91 | 0.0140 | 0.0435 | 0.0873 | 0.0001 | 3.65 |
| 16 | 0.92 | 0.0150 | 0.0463 | 0.0929 | 0.0001 | 3.43 |
| 17 | 0.94 | 0.0135 | 0.0417 | 0.0837 | 0.0001 | 3.80 |
| 18 | 0.94 | 0.0124 | 0.0384 | 0.0770 | 0.0001 | 4.13 |
| 19 | 0.98 | 0.0151 | 0.0469 | 0.0941 | 0.0002 | 3.38 |
| 20 | 0.99 | 0.0146 | 0.0451 | 0.0906 | 0.0002 | 3.51 |
| 21 | 1.00 | 0.0171 | 0.0529 | 0.1062 | 0.0002 | 3.00 |
| 22 | 1.03 | 0.0186 | 0.0578 | 0.1161 | 0.0003 | 2.74 |
| 23 | 1.06 | 0.0186 | 0.0580 | 0.1163 | 0.0002 | 2.74 |
| 24 | 1.06 | 0.0179 | 0.0555 | 0.1114 | 0.0003 | 2.85 |
| 25 | 1.08 | 0.0187 | 0.0578 | 0.1159 | 0.0002 | 2.74 |
| 26 | 1.10 | 0.0198 | 0.0616 | 0.1235 | 0.0002 | 2.58 |
| 27 | 1.12 | 0.0198 | 0.0614 | 0.1232 | 0.0002 | 2.58 |
| 28 | 1.12 | 0.0221 | 0.0686 | 0.1377 | 0.0004 | 2.31 |
| 29 | 1.13 | 0.0198 | 0.0615 | 0.1234 | 0.0003 | 2.57 |
| 30 | 1.14 | 0.0201 | 0.0624 | 0.1253 | 0.0003 | 2.54 |
| 31 | 1.14 | 0.0217 | 0.0671 | 0.1347 | 0.0002 | 2.36 |
| 32 | 1.15 | 0.0209 | 0.0649 | 0.1302 | 0.0002 | 2.44 |
| 33 | 1.18 | 0.0244 | 0.0756 | 0.1517 | 0.0003 | 2.10 |
| 34 | 1.20 | 0.0249 | 0.0772 | 0.1549 | 0.0004 | 2.05 |
| 35 | 1.22 | 0.0274 | 0.0849 | 0.1703 | 0.0004 | 1.87 |
| 36 | 1.23 | 0.0280 | 0.0865 | 0.1736 | 0.0002 | 1.83 |
| 37 | 1.24 | 0.0288 | 0.0892 | 0.1790 | 0.0004 | 1.78 |
| 38 | 1.25 | 0.0290 | 0.0902 | 0.1809 | 0.0003 | 1.76 |
| 39 | 1.26 | 0.0310 | 0.0962 | 0.1929 | 0.0003 | 1.65 |
| 40 | 1.27 | 0.0323 | 0.1003 | 0.2012 | 0.0003 | 1.58 |
| 41 | 1.28 | 0.0307 | 0.0952 | 0.1909 | 0.0002 | 1.67 |
| 42 | 1.29 | 0.0375 | 0.1159 | 0.2324 | 0.0004 | 1.37 |
| 43 | 1.30 | 0.0320 | 0.0993 | 0.1993 | 0.0004 | 1.60 |
| 44 | 1.31 | 0.0352 | 0.1088 | 0.2182 | 0.0003 | 1.46 |
| 45 | 1.31 | 0.0350 | 0.1083 | 0.2173 | 0.0001 | 1.47 |
| 46 | 1.33 | 0.0357 | 0.1104 | 0.2213 | 0.0003 | 1.44 |
| 47 | 1.34 | 0.0411 | 0.1272 | 0.2551 | 0.0003 | 1.25 |
| 48 | 1.35 | 0.0429 | 0.1324 | 0.2656 | 0.0004 | 1.20 |
| 49 | 1.36 | 0.0427 | 0.1318 | 0.2644 | 0.0004 | 1.20 |
| 50 | 1.40 | 0.0393 | 0.1215 | 0.2436 | 0.0003 | 1.31 |
| 51 | 1.44 | 0.0478 | 0.1477 | 0.2962 | 0.0003 | 1.08 |
| 52 | 1.47 | 0.0488 | 0.1496 | 0.2997 | 0.0004 | 1.06 |
| 53 | 1.49 | 0.0483 | 0.1478 | 0.2961 | 0.0003 | 1.07 |
| 54 | 1.60 | 0.0523 | 0.1595 | 0.3196 | 0.0000 | 0.998 |
| 55 | 1.87 | 0.0636 | 0.1894 | 0.3787 | 0.0025 | 0.829 |
| 56 | 1.89 | 0.0542 | 0.1615 | 0.3228 | 0.0000 | 0.985 |
| 57 | 2.03 | 0.0568 | 0.1682 | 0.3359 | 0.0028 | 0.931 |
| 58 | 2.07 | 0.0576 | 0.1702 | 0.3399 | 0.0009 | 0.930 |
| 59 | 2.08 | 0.0576 | 0.1703 | 0.3401 | 0.0032 | 0.917 |
| 60 | 2.10 | 0.0444 | 0.1311 | 0.2618 | 0.0060 | 1.16 |
| 61 | 2.13 | 0.0597 | 0.1761 | 0.3517 | 0.0033 | 0.887 |
| 62 | 2.19 | 0.0674 | 0.1986 | 0.3965 | 0.0024 | 0.792 |
| 63 | 2.20 | 0.0600 | 0.1768 | 0.3531 | 0.0011 | 0.895 |
| 64 | 2.23 | 0.0531 | 0.1562 | 0.3119 | 0.0057 | 0.983 |
| 65 | 2.25 | 0.0579 | 0.1703 | 0.3400 | 0.0032 | 0.917 |
| 66 | 2.26 | 0.0592 | 0.1742 | 0.3478 | 0.0010 | 0.908 |
| 67 | 2.26 | 0.0558 | 0.1642 | 0.3278 | 0.0031 | 0.951 |
| 68 | 2.28 | 0.0547 | 0.1608 | 0.3211 | 0.0024 | 0.975 |
| 69 | 2.31 | 0.0611 | 0.1795 | 0.3583 | 0.0025 | 0.874 |
| 70 | 2.34 | 0.0725 | 0.2127 | 0.4244 | 0.0014 | 0.744 |
| 71 | 2.35 | 0.0673 | 0.1975 | 0.3941 | 0.0007 | 0.803 |
| 72 | 2.37 | 0.0694 | 0.2035 | 0.4062 | 0.0004 | 0.781 |
| 73 | 2.38 | 0.0682 | 0.2000 | 0.3990 | 0.0006 | 0.794 |
| 74 | 2.39 | 0.0795 | 0.2330 | 0.4649 | 0.0014 | 0.679 |
| 75 | 2.41 | 0.0735 | 0.2153 | 0.4296 | 0.0029 | 0.730 |
| 76 | 2.53 | 0.0234 | 0.0683 | 0.1362 | 0.0118 | 1.99 |
| 77 | 2.56 | 0.0281 | 0.0821 | 0.1637 | 0.0054 | 1.82 |
| 78 | 2.57 | 0.0341 | 0.0997 | 0.1989 | 0.0068 | 1.49 |
| 79 | 2.61 | 0.0275 | 0.0802 | 0.1599 | 0.0064 | 1.84 |
| 80 | 2.62 | 0.0292 | 0.0852 | 0.1700 | 0.0014 | 1.84 |
| 81 | 2.62 | 0.0276 | 0.0804 | 0.1604 | 0.0036 | 1.89 |
| 82 | 2.64 | 0.0197 | 0.0574 | 0.1146 | 0.0043 | 2.58 |
| 83 | 2.65 | 0.0142 | 0.0415 | 0.0828 | 0.0070 | 3.28 |
| 84 | 2.68 | 0.0248 | 0.0722 | 0.1439 | 0.0005 | 2.19 |
| 85 | 2.68 | 0.0227 | 0.0663 | 0.1322 | 0.0163 | 1.93 |
| 86 | 2.68 | 0.0227 | 0.0661 | 0.1318 | 0.0040 | 2.27 |
| 87 | 2.69 | 0.0184 | 0.0536 | 0.1070 | 0.0096 | 2.51 |
| 88 | 2.69 | 0.0227 | 0.0662 | 0.1320 | 0.0017 | 2.34 |
| 89 | 2.70 | 0.0281 | 0.0820 | 0.1636 | 0.0031 | 1.87 |
| 90 | 2.70 | 0.0235 | 0.0685 | 0.1366 | 0.0065 | 2.12 |
| 91 | 2.71 | 0.0208 | 0.0607 | 0.1210 | 0.0029 | 2.50 |
| 92 | 2.72 | 0.0222 | 0.0647 | 0.1291 | 0.0030 | 2.35 |
| 93 | 2.73 | 0.0348 | 0.1012 | 0.2019 | 0.0095 | 1.44 |
| 94 | 2.74 | 0.0346 | 0.1006 | 0.2006 | 0.0024 | 1.54 |
| 95 | 2.74 | 0.0186 | 0.0542 | 0.1081 | 0.0059 | 2.65 |
| 96 | 2.76 | 0.0293 | 0.0853 | 0.1702 | 0.0074 | 1.72 |
| 97 | 2.77 | 0.0205 | 0.0595 | 0.1187 | 0.0106 | 2.27 |
| 98 | 2.78 | 0.0175 | 0.0510 | 0.1017 | 0.0153 | 2.40 |
| 99 | 2.79 | 0.0256 | 0.0745 | 0.1485 | 0.0246 | 1.61 |
| 100 | 6.10 | 0.0061 | 0.0202 | 0.0409 | the rule fails | none |
| 101 | 6.67 | 0.0002 | 0.0006 | 0.0011 | the rule fails | none |
| 102 | 6.68 | 0.0001 | 0.0005 | 0.0010 | the rule fails | none |
| 103 | 7.02 | 0.0001 | 0.0002 | 0.0004 | 0.4874 | 0.326 |
| 104 | 7.03 | 0.0000 | 0.0001 | 0.0002 | 0.4932 | 0.323 |
| 105 | 7.03 | 0.0000 | 0.0001 | 0.0003 | 0.4060 | 0.392 |
| 106 | 7.03 | 0.0002 | 0.0005 | 0.0009 | the rule fails | none |
| 107 | 7.05 | 0.0001 | 0.0004 | 0.0008 | the rule fails | none |
| 108 | 7.05 | 0.0000 | 0.0001 | 0.0003 | the rule fails | none |
| 109 | 7.07 | 0.0025 | 0.0072 | 0.0143 | 0.0000 | 22.1 |
| 110 | 7.10 | 0.0039 | 0.0108 | 0.0215 | 0.0951 | 1.50 |
| 111 | 7.12 | 0.0038 | 0.0109 | 0.0217 | 0.0000 | 14.6 |
| 112 | 8.39 | 0.0003 | 0.0009 | 0.0018 | 0.0000 | 174 |
| 113 | 8.41 | 0.0005 | 0.0012 | 0.0024 | 0.1894 | 0.835 |
| 114 | 8.44 | 0.0005 | 0.0012 | 0.0024 | 0.2478 | 0.639 |
| 115 | 8.45 | 0.0004 | 0.0011 | 0.0021 | 0.0219 | 6.94 |
| 116 | 8.52 | 0.0003 | 0.0009 | 0.0017 | 0.0068 | 20.9 |
| 117 | 8.55 | 0.0008 | 0.0021 | 0.0042 | 0.0934 | 1.67 |
| 118 | 11.47 | 0.0013 | 0.0041 | 0.0082 | 0.0000 | 39.1 |
| 119 | 11.51 | 0.0010 | 0.0033 | 0.0067 | 0.0203 | 6.72 |
| 120 | 11.53 | 0.0013 | 0.0043 | 0.0088 | 0.0774 | 1.95 |
| 121 | 11.59 | 0.0008 | 0.0025 | 0.0051 | 0.0967 | 1.60 |
| 122 | 11.62 | 0.0007 | 0.0022 | 0.0044 | 0.0850 | 1.83 |
| 123 | 11.65 | 0.0004 | 0.0013 | 0.0027 | 0.1084 | 1.45 |
| 124 | 11.68 | 0.0006 | 0.0019 | 0.0039 | 0.1285 | 1.22 |
| 125 | 11.69 | 0.0004 | 0.0014 | 0.0028 | 0.0975 | 1.61 |
| 126 | 11.71 | 0.0004 | 0.0012 | 0.0023 | 0.0475 | 3.27 |
| 127 | 11.74 | 0.0003 | 0.0010 | 0.0020 | 0.0493 | 3.16 |
| 128 | 11.77 | 0.0003 | 0.0009 | 0.0019 | 0.0581 | 2.70 |
| 129 | 11.81 | 0.0004 | 0.0011 | 0.0023 | 0.0803 | 1.95 |
| 130 | 11.87 | 0.0004 | 0.0013 | 0.0026 | 0.0418 | 3.69 |
| 131 | 11.92 | 0.0004 | 0.0012 | 0.0024 | 0.0670 | 2.33 |
| 132 | 11.95 | 0.0007 | 0.0019 | 0.0038 | 0.0439 | 3.47 |
| 133 | 11.99 | 0.0009 | 0.0025 | 0.0049 | 0.0496 | 3.06 |
| 134 | 12.03 | 0.0013 | 0.0036 | 0.0072 | 0.0340 | 4.23 |
| 135 | 12.11 | 0.0014 | 0.0040 | 0.0080 | 0.0640 | 2.34 |

Over the whole mesh at 300 K, with the branches numbered by frequency and the means weighted by heat capacity:

| Branch | Mean THz | Heat capacity (kJ/(m³ K)) | Mean speed (km/s) | Mean width (THz) | Particle conductivity (mW/(m K)) |
| --- | --- | --- | --- | --- | --- |
| 1 | 0.42 | 8.9 | 0.950 | 0.0331 | 16.6 |
| 2 | 0.47 | 8.9 | 0.866 | 0.0336 | 14.8 |
| 3 | 0.56 | 8.9 | 0.758 | 0.0348 | 16.9 |
| 4 | 0.62 | 9.0 | 0.546 | 0.0373 | 5.1 |
| 5 | 0.67 | 9.0 | 0.388 | 0.0367 | 2.8 |
| 6 | 0.70 | 9.0 | 0.426 | 0.0364 | 3.1 |
| 7 | 0.73 | 9.0 | 0.307 | 0.0366 | 1.6 |
| 8 | 0.75 | 9.0 | 0.251 | 0.0358 | 1.1 |
| 9 | 0.78 | 9.0 | 0.262 | 0.0356 | 1.3 |
| 10 | 0.81 | 9.0 | 0.230 | 0.0361 | 0.9 |
| 11 | 0.83 | 9.0 | 0.192 | 0.0368 | 0.6 |
| 12 | 0.85 | 9.0 | 0.199 | 0.0381 | 0.7 |
| 13 | 0.87 | 9.0 | 0.180 | 0.0387 | 0.5 |
| 14 | 0.89 | 9.0 | 0.156 | 0.0400 | 0.4 |
| 15 | 0.91 | 9.0 | 0.157 | 0.0412 | 0.3 |
| 16 | 0.93 | 9.0 | 0.180 | 0.0427 | 0.4 |
| 17 | 0.95 | 9.0 | 0.166 | 0.0444 | 0.4 |
| 18 | 0.96 | 9.0 | 0.172 | 0.0467 | 0.4 |
| 19 | 0.98 | 9.0 | 0.158 | 0.0489 | 0.3 |
| 20 | 1.00 | 9.0 | 0.123 | 0.0498 | 0.2 |
| 21 | 1.01 | 9.0 | 0.128 | 0.0513 | 0.2 |
| 22 | 1.03 | 9.0 | 0.144 | 0.0538 | 0.2 |
| 23 | 1.04 | 9.0 | 0.122 | 0.0552 | 0.2 |
| 24 | 1.05 | 9.0 | 0.113 | 0.0559 | 0.1 |
| 25 | 1.07 | 9.0 | 0.118 | 0.0559 | 0.1 |
| 26 | 1.08 | 9.0 | 0.125 | 0.0569 | 0.2 |
| 27 | 1.09 | 9.0 | 0.127 | 0.0591 | 0.2 |
| 28 | 1.11 | 9.0 | 0.131 | 0.0593 | 0.2 |
| 29 | 1.12 | 8.9 | 0.113 | 0.0619 | 0.1 |
| 30 | 1.13 | 8.9 | 0.111 | 0.0641 | 0.1 |
| 31 | 1.14 | 8.9 | 0.113 | 0.0668 | 0.1 |
| 32 | 1.15 | 8.9 | 0.127 | 0.0682 | 0.1 |
| 33 | 1.17 | 8.9 | 0.108 | 0.0703 | 0.1 |
| 34 | 1.18 | 8.9 | 0.112 | 0.0733 | 0.1 |
| 35 | 1.19 | 8.9 | 0.121 | 0.0769 | 0.1 |
| 36 | 1.21 | 8.9 | 0.124 | 0.0800 | 0.1 |
| 37 | 1.22 | 8.9 | 0.115 | 0.0843 | 0.1 |
| 38 | 1.23 | 8.9 | 0.112 | 0.0860 | 0.1 |
| 39 | 1.24 | 8.9 | 0.115 | 0.0896 | 0.1 |
| 40 | 1.26 | 8.9 | 0.111 | 0.0936 | 0.1 |
| 41 | 1.27 | 8.9 | 0.123 | 0.1002 | 0.1 |
| 42 | 1.29 | 8.9 | 0.124 | 0.1067 | 0.1 |
| 43 | 1.30 | 8.9 | 0.111 | 0.1099 | 0.1 |
| 44 | 1.32 | 8.9 | 0.113 | 0.1131 | 0.1 |
| 45 | 1.33 | 8.9 | 0.097 | 0.1189 | 0.0 |
| 46 | 1.35 | 8.9 | 0.106 | 0.1245 | 0.1 |
| 47 | 1.36 | 8.9 | 0.117 | 0.1335 | 0.1 |
| 48 | 1.38 | 8.9 | 0.112 | 0.1381 | 0.1 |
| 49 | 1.39 | 8.9 | 0.116 | 0.1383 | 0.1 |
| 50 | 1.41 | 8.9 | 0.108 | 0.1409 | 0.1 |
| 51 | 1.44 | 8.9 | 0.126 | 0.1484 | 0.1 |
| 52 | 1.46 | 8.9 | 0.148 | 0.1451 | 0.1 |
| 53 | 1.48 | 8.9 | 0.145 | 0.1466 | 0.1 |
| 54 | 1.53 | 8.9 | 0.188 | 0.1505 | 0.1 |
| 55 | 1.87 | 8.9 | 0.038 | 0.1757 | 0.0 |
| 56 | 1.88 | 8.9 | 0.034 | 0.1698 | 0.0 |
| 57 | 2.03 | 8.9 | 0.053 | 0.1522 | 0.0 |
| 58 | 2.06 | 8.9 | 0.076 | 0.1540 | 0.0 |
| 59 | 2.08 | 8.9 | 0.040 | 0.1638 | 0.0 |
| 60 | 2.10 | 8.9 | 0.045 | 0.1634 | 0.0 |
| 61 | 2.13 | 8.9 | 0.063 | 0.1849 | 0.0 |
| 62 | 2.18 | 8.9 | 0.061 | 0.1667 | 0.0 |
| 63 | 2.20 | 8.9 | 0.051 | 0.1760 | 0.0 |
| 64 | 2.23 | 8.9 | 0.041 | 0.1525 | 0.0 |
| 65 | 2.25 | 8.9 | 0.041 | 0.1537 | 0.0 |
| 66 | 2.26 | 8.9 | 0.050 | 0.1678 | 0.0 |
| 67 | 2.28 | 8.9 | 0.056 | 0.1790 | 0.0 |
| 68 | 2.29 | 8.9 | 0.055 | 0.1810 | 0.0 |
| 69 | 2.31 | 8.9 | 0.060 | 0.1884 | 0.0 |
| 70 | 2.33 | 8.9 | 0.054 | 0.1937 | 0.0 |
| 71 | 2.35 | 8.9 | 0.056 | 0.1969 | 0.0 |
| 72 | 2.36 | 8.9 | 0.045 | 0.2155 | 0.0 |
| 73 | 2.38 | 8.9 | 0.056 | 0.2034 | 0.0 |
| 74 | 2.40 | 8.9 | 0.076 | 0.2122 | 0.0 |
| 75 | 2.42 | 8.9 | 0.085 | 0.2126 | 0.0 |
| 76 | 2.53 | 8.9 | 0.039 | 0.0781 | 0.0 |
| 77 | 2.56 | 8.8 | 0.058 | 0.0843 | 0.0 |
| 78 | 2.58 | 8.8 | 0.055 | 0.0929 | 0.0 |
| 79 | 2.61 | 8.8 | 0.047 | 0.0897 | 0.0 |
| 80 | 2.62 | 8.8 | 0.041 | 0.1002 | 0.0 |
| 81 | 2.63 | 8.8 | 0.044 | 0.0842 | 0.0 |
| 82 | 2.65 | 8.8 | 0.041 | 0.0692 | 0.0 |
| 83 | 2.66 | 8.8 | 0.032 | 0.0594 | 0.0 |
| 84 | 2.67 | 8.8 | 0.042 | 0.0567 | 0.0 |
| 85 | 2.68 | 8.8 | 0.029 | 0.0716 | 0.0 |
| 86 | 2.68 | 8.8 | 0.030 | 0.0699 | 0.0 |
| 87 | 2.69 | 8.8 | 0.028 | 0.0694 | 0.0 |
| 88 | 2.70 | 8.8 | 0.041 | 0.0682 | 0.0 |
| 89 | 2.70 | 8.8 | 0.033 | 0.0745 | 0.0 |
| 90 | 2.71 | 8.8 | 0.041 | 0.0756 | 0.0 |
| 91 | 2.72 | 8.8 | 0.039 | 0.0815 | 0.0 |
| 92 | 2.73 | 8.8 | 0.038 | 0.0803 | 0.0 |
| 93 | 2.73 | 8.8 | 0.036 | 0.0850 | 0.0 |
| 94 | 2.74 | 8.8 | 0.033 | 0.0846 | 0.0 |
| 95 | 2.75 | 8.8 | 0.030 | 0.0806 | 0.0 |
| 96 | 2.76 | 8.8 | 0.035 | 0.0846 | 0.0 |
| 97 | 2.77 | 8.8 | 0.036 | 0.0675 | 0.0 |
| 98 | 2.78 | 8.8 | 0.048 | 0.0683 | 0.0 |
| 99 | 2.79 | 8.8 | 0.036 | 0.1022 | 0.0 |
| 100 | 6.10 | 8.3 | 0.012 | the rule fails | 0.0 |
| 101 | 6.67 | 8.2 | 0.008 | the rule fails | 0.0 |
| 102 | 6.68 | 8.2 | 0.009 | the rule fails | 0.0 |
| 103 | 7.02 | 8.1 | 0.016 | 0.4584 | 0.0 |
| 104 | 7.03 | 8.1 | 0.017 | 0.3088 | 0.0 |
| 105 | 7.03 | 8.1 | 0.021 | 0.3016 | 0.0 |
| 106 | 7.03 | 8.1 | 0.013 | the rule fails | 0.0 |
| 107 | 7.05 | 8.1 | 0.013 | the rule fails | 0.0 |
| 108 | 7.05 | 8.1 | 0.016 | the rule fails | 0.0 |
| 109 | 7.08 | 8.1 | 0.046 | 0.1454 | 0.0 |
| 110 | 7.11 | 8.1 | 0.056 | 0.1303 | 0.0 |
| 111 | 7.14 | 8.1 | 0.051 | 0.1158 | 0.0 |
| 112 | 8.39 | 7.7 | 0.043 | 0.3691 | 0.0 |
| 113 | 8.42 | 7.7 | 0.048 | 0.2450 | 0.0 |
| 114 | 8.44 | 7.7 | 0.063 | 0.1784 | 0.0 |
| 115 | 8.48 | 7.7 | 0.103 | 0.0954 | 0.1 |
| 116 | 8.53 | 7.7 | 0.103 | 0.1431 | 0.2 |
| 117 | 8.58 | 7.7 | 0.101 | 0.1303 | 0.1 |
| 118 | 11.50 | 6.8 | 0.085 | 0.1607 | 0.0 |
| 119 | 11.54 | 6.8 | 0.110 | 0.0936 | 0.1 |
| 120 | 11.57 | 6.8 | 0.100 | 0.1145 | 0.0 |
| 121 | 11.59 | 6.8 | 0.113 | 0.1061 | 0.1 |
| 122 | 11.62 | 6.8 | 0.115 | 0.1286 | 0.1 |
| 123 | 11.65 | 6.8 | 0.103 | 0.1486 | 0.1 |
| 124 | 11.67 | 6.8 | 0.113 | 0.1321 | 0.1 |
| 125 | 11.70 | 6.8 | 0.115 | 0.1040 | 0.1 |
| 126 | 11.73 | 6.7 | 0.120 | 0.1028 | 0.1 |
| 127 | 11.76 | 6.7 | 0.161 | 0.0642 | 0.2 |
| 128 | 11.81 | 6.7 | 0.167 | 0.0601 | 0.3 |
| 129 | 11.86 | 6.7 | 0.158 | 0.0730 | 0.4 |
| 130 | 11.90 | 6.7 | 0.157 | 0.0851 | 0.1 |
| 131 | 11.94 | 6.7 | 0.159 | 0.0722 | 0.2 |
| 132 | 11.98 | 6.7 | 0.157 | 0.0805 | 0.1 |
| 133 | 12.02 | 6.7 | 0.253 | 0.0471 | 0.8 |
| 134 | 12.09 | 6.6 | 0.172 | 0.0802 | 0.3 |
| 135 | 12.18 | 6.6 | 0.322 | 0.0509 | 1.5 |

The heat capacity comes to 1.15 MJ/(m³ K), and the last column to 0.0777 W/(m K). The mean mode moves at 0.12 km/s and has a width of 0.13 THz, against a mean spacing between branches of 12.26/135 = 0.091 THz. Weighted by the particle conductivity, the median speed is 1.01 km/s, the median lifetime 4.8 ps and the median mean free path 4.8 nm.

#### The conductivity

Conductivities are in W/(m K). x, y and z are the Cartesian axes in which the conventional cell's unit vectors are a = (1.000, 0.000, −0.001), b = (0.009, 1.000, −0.001), c = (0.210, 0.240, 0.948).

| T (K) | xx | yy | zz | yz | xz | xy | Mean as particles | Mean between branches | Mean in total | Width ÷ frequency, capped at 100%, mean by heat capacity |
| --- | --- | --- | --- | --- | --- | --- | --- | --- | --- | --- |
| 50 | 0.523 | 0.571 | 0.487 | 0.025 | 0.017 | 0.003 | 0.463 | 0.064 | 0.527 | 1.0% |
| 100 | 0.309 | 0.335 | 0.297 | 0.015 | 0.007 | 0.005 | 0.222 | 0.092 | 0.314 | 1.8% |
| 150 | 0.248 | 0.268 | 0.243 | 0.012 | 0.004 | 0.005 | 0.149 | 0.104 | 0.253 | 2.5% |
| 200 | 0.220 | 0.235 | 0.218 | 0.010 | 0.003 | 0.005 | 0.113 | 0.111 | 0.224 | 3.2% |
| 300 | 0.191 | 0.202 | 0.192 | 0.007 | 0.001 | 0.004 | 0.078 | 0.117 | 0.195 | 4.6% |
| 400 | 0.176 | 0.185 | 0.178 | 0.006 | 0.001 | 0.004 | 0.060 | 0.120 | 0.180 | 6.0% |
| 500 | 0.168 | 0.174 | 0.170 | 0.005 | 0.000 | 0.004 | 0.049 | 0.122 | 0.171 | 7.4% |
| 600 | 0.162 | 0.167 | 0.164 | 0.004 | 0.000 | 0.004 | 0.042 | 0.123 | 0.164 | 8.8% |
| 750 | 0.156 | 0.160 | 0.158 | 0.003 | 0.000 | 0.003 | 0.034 | 0.124 | 0.158 | 11.0% |
| 900 | 0.153 | 0.155 | 0.154 | 0.002 | −0.001 | 0.003 | 0.029 | 0.125 | 0.154 | 13.1% |

At 300 K the principal values are 0.188, 0.190 and 0.207, and the terms between branches give 60% of the mean. From 300 to 600 K the mean goes as T to the power −0.25, where particles with a classical heat capacity would give −1. The value at 50 K hangs on few modes, and is the least sure.

With the heat capacity C, the mean conductivity gives the diffusivity κ/C, which sets how fast a change of temperature spreads, and the effusivity √(κC), which sets how much heat a surface takes up.

| T (K) | κ (W/(m K)) | C (MJ/(m³ K)) | Diffusivity (mm²/s) | Effusivity (W √s/(m² K)) |
| --- | --- | --- | --- | --- |
| 100 | 0.314 | 0.913 | 0.344 | 540 |
| 300 | 0.195 | 1.15 | 0.170 | 470 |
| 600 | 0.164 | 1.19 | 0.138 | 440 |

#### Which phonons carry it

| Frequency (THz) | Particle conductivity at 300 K (mW/(m K)) |
| --- | --- |
| 0.00 to 0.61 | 50.7 |
| 0.61 to 1.23 | 20.3 |
| 1.23 to 1.84 | 1.2 |
| 1.84 to 2.45 | 0.2 |
| 2.45 to 3.06 | 0.3 |
| 3.06 to 3.68 | 0.0 |
| 3.68 to 4.29 | 0.0 |
| 4.29 to 4.90 | 0.0 |
| 4.90 to 5.51 | 0.0 |
| 5.51 to 6.13 | 0.0 |
| 6.13 to 6.74 | 0.0 |
| 6.74 to 7.35 | 0.1 |
| 7.35 to 7.97 | 0.0 |
| 7.97 to 8.58 | 0.4 |
| 8.58 to 9.19 | 0.0 |
| 9.19 to 9.80 | 0.0 |
| 9.80 to 10.42 | 0.0 |
| 10.42 to 11.03 | 0.0 |
| 11.03 to 11.64 | 0.3 |
| 11.64 to 12.25 | 4.1 |

| Mean free path up to (nm) | Share of the particle conductivity |
| --- | --- |
| 0.12 | 0.7% |
| 0.24 | 2.4% |
| 0.48 | 5.9% |
| 0.96 | 11.1% |
| 1.9 | 20.6% |
| 3.9 | 40.7% |
| 7.7 | 65.8% |
| 15 | 91.0% |

Walls a distance L apart add a rate of about v/L to each mode. This is the mean conductivity with them, taking the terms between branches as unchanged, beside that of an isotopically pure crystal.

| T (K) | Large crystal | L = 10 nm | L = 30 nm | L = 100 nm | L = 1,000 nm | No isotopes |
| --- | --- | --- | --- | --- | --- | --- |
| 100 | 0.314 | 0.185 | 0.235 | 0.278 | 0.309 | unbounded in this theory |
| 300 | 0.195 | 0.169 | 0.182 | 0.191 | 0.195 | unbounded in this theory |
| 600 | 0.164 | 0.155 | 0.160 | 0.163 | 0.164 | unbounded in this theory |

#### Convergence

At 300 K, as means over directions in W/(m K):

| Run | Wave vectors | Range of the constants (Å) | As particles | Between branches | Total |
| --- | --- | --- | --- | --- | --- |
| Main | 100 | 7.01 | 0.078 | 0.117 | 0.195 |
| Coarser mesh | 36 | 7.01 | 0.075 | 0.115 | 0.189 |
| Coarser mesh and shorter range | 36 | 5.74 | 0.090 | 0.115 | 0.204 |

The runs' differences give an error bar on the mean at 300 K. Where the finer mesh gives more, what a mesh misses is taken to go as its spacing.

| Source | Arithmetic | Change (W/(m K)) |
| --- | --- | --- |
| Mesh, carried on to an endless one | (0.195 − 0.189)/(∛(100/36) − 1) | 0.015 |
| Range of the constants | 0.204 − 0.189 | 0.015 |

The root of the sum of their squares is 0.021 W/(m K).

A finite mesh misses the longest sound waves, and relaxation times treat collisions that keep the crystal momentum as if they resisted the flow. Both tend to make the value too low, and leaving out four-phonon scattering and defects makes it too high.

### Ordering F3-78

The structure (45 atoms in the primitive cell) is at rest in the potential, and its harmonic constants come from a supercell of 1170 atoms.

#### How anharmonic it is

Six supercells were drawn at each temperature from the harmonic phonons' own distribution of displacements, with zero-point motion and without modes under 0.3 THz. The measure is the rms of the force that the harmonic constants miss, over the rms of the whole force. The test's supercell is smaller than the phonons', and has harmonic constants of its own. Perturbation theory is taken here to be rough where that passes 0.4.

| T (K) | All atoms | Ti | Br | Pb | Sn |
| --- | --- | --- | --- | --- | --- |
| 100 | 0.187 | 0.162 | 0.210 | 0.176 | 0.166 |
| 300 | 0.373 | 0.288 | 0.430 | 0.318 | 0.277 |
| 600 | 0.562 | 0.411 | 0.628 | 0.431 | 0.438 |

#### Third-order force constants

Each atom of the primitive cell was moved by ±0.03 Å along each axis, together with each atom within 7.03 Å of it, in a supercell of 90 atoms. That took 75,060 supercells. From the force F on a third atom, Φ = −[F(+,+) − F(+,−) − F(−,+) + F(−,−)]/(4h²), where h is the step. The constants were kept for the 57,033 ordered sets of three atoms, the first in the primitive cell, that all lie within that range of one another. They should not depend on the order of the three, and averaging over the orders changed them by 0.30%. They should also sum to zero over any one atom, since moving the whole crystal costs nothing. The cut-off breaks that rule slightly, and restoring it changed them by 0.35%.

#### Widths

A mode decays into two others, or merges with one, at a rate given by the golden rule, and its width is that rate over 2π. The sum runs over a mesh of 100 wave vectors, of which 51 are distinct, with tetrahedra for the conservation of energy. Natural isotopes add a width that doesn't depend on temperature. Widths here are full widths in THz, and a lifetime is τ = 1/(2π × width). These are the optical modes at Γ. The rule fails for a mode that is wider than its frequency, and overstates the isotopes' width in a flat branch. No separate long-range electric term is added to the phonons, so the splitting of longitudinal from transverse optical modes is missing at Γ and rough near it.

| Mode | THz | Width at 100 K | 300 K | 600 K | From isotopes | Lifetime at 300 K (ps) |
| --- | --- | --- | --- | --- | --- | --- |
| 4 | 0.66 | 0.0123 | 0.0378 | 0.0757 | 0.0000 | 4.21 |
| 5 | 0.68 | 0.0115 | 0.0351 | 0.0704 | 0.0001 | 4.52 |
| 6 | 0.72 | 0.0133 | 0.0407 | 0.0816 | 0.0001 | 3.90 |
| 7 | 0.73 | 0.0128 | 0.0390 | 0.0782 | 0.0001 | 4.07 |
| 8 | 0.77 | 0.0119 | 0.0365 | 0.0731 | 0.0001 | 4.35 |
| 9 | 0.79 | 0.0117 | 0.0360 | 0.0722 | 0.0001 | 4.41 |
| 10 | 0.81 | 0.0119 | 0.0367 | 0.0737 | 0.0001 | 4.31 |
| 11 | 0.82 | 0.0142 | 0.0436 | 0.0875 | 0.0001 | 3.64 |
| 12 | 0.85 | 0.0121 | 0.0373 | 0.0748 | 0.0002 | 4.25 |
| 13 | 0.86 | 0.0123 | 0.0380 | 0.0763 | 0.0001 | 4.17 |
| 14 | 0.88 | 0.0117 | 0.0362 | 0.0726 | 0.0001 | 4.38 |
| 15 | 0.89 | 0.0136 | 0.0422 | 0.0846 | 0.0001 | 3.77 |
| 16 | 0.91 | 0.0146 | 0.0453 | 0.0909 | 0.0001 | 3.51 |
| 17 | 0.92 | 0.0136 | 0.0421 | 0.0844 | 0.0001 | 3.78 |
| 18 | 0.94 | 0.0127 | 0.0391 | 0.0785 | 0.0001 | 4.06 |
| 19 | 0.98 | 0.0156 | 0.0484 | 0.0971 | 0.0002 | 3.28 |
| 20 | 0.99 | 0.0148 | 0.0460 | 0.0923 | 0.0002 | 3.44 |
| 21 | 1.00 | 0.0155 | 0.0481 | 0.0964 | 0.0001 | 3.30 |
| 22 | 1.04 | 0.0181 | 0.0563 | 0.1130 | 0.0003 | 2.81 |
| 23 | 1.06 | 0.0197 | 0.0611 | 0.1226 | 0.0003 | 2.59 |
| 24 | 1.06 | 0.0185 | 0.0573 | 0.1149 | 0.0004 | 2.76 |
| 25 | 1.10 | 0.0192 | 0.0596 | 0.1196 | 0.0003 | 2.66 |
| 26 | 1.10 | 0.0186 | 0.0577 | 0.1157 | 0.0003 | 2.75 |
| 27 | 1.11 | 0.0222 | 0.0689 | 0.1382 | 0.0003 | 2.30 |
| 28 | 1.12 | 0.0220 | 0.0682 | 0.1369 | 0.0004 | 2.32 |
| 29 | 1.12 | 0.0233 | 0.0723 | 0.1450 | 0.0003 | 2.19 |
| 30 | 1.13 | 0.0190 | 0.0588 | 0.1181 | 0.0003 | 2.69 |
| 31 | 1.14 | 0.0199 | 0.0617 | 0.1237 | 0.0002 | 2.57 |
| 32 | 1.16 | 0.0212 | 0.0658 | 0.1320 | 0.0004 | 2.41 |
| 33 | 1.18 | 0.0248 | 0.0768 | 0.1542 | 0.0003 | 2.06 |
| 34 | 1.20 | 0.0275 | 0.0853 | 0.1711 | 0.0003 | 1.86 |
| 35 | 1.21 | 0.0280 | 0.0865 | 0.1735 | 0.0003 | 1.83 |
| 36 | 1.23 | 0.0252 | 0.0781 | 0.1566 | 0.0003 | 2.03 |
| 37 | 1.24 | 0.0278 | 0.0859 | 0.1723 | 0.0002 | 1.85 |
| 38 | 1.24 | 0.0304 | 0.0943 | 0.1892 | 0.0002 | 1.68 |
| 39 | 1.26 | 0.0327 | 0.1010 | 0.2025 | 0.0002 | 1.57 |
| 40 | 1.27 | 0.0323 | 0.1003 | 0.2011 | 0.0003 | 1.58 |
| 41 | 1.28 | 0.0334 | 0.1034 | 0.2075 | 0.0003 | 1.53 |
| 42 | 1.29 | 0.0325 | 0.1005 | 0.2016 | 0.0004 | 1.58 |
| 43 | 1.29 | 0.0292 | 0.0908 | 0.1821 | 0.0002 | 1.75 |
| 44 | 1.30 | 0.0343 | 0.1064 | 0.2135 | 0.0005 | 1.49 |
| 45 | 1.32 | 0.0345 | 0.1068 | 0.2143 | 0.0004 | 1.48 |
| 46 | 1.33 | 0.0411 | 0.1269 | 0.2545 | 0.0004 | 1.25 |
| 47 | 1.35 | 0.0450 | 0.1392 | 0.2793 | 0.0005 | 1.14 |
| 48 | 1.36 | 0.0413 | 0.1274 | 0.2554 | 0.0002 | 1.25 |
| 49 | 1.37 | 0.0402 | 0.1236 | 0.2478 | 0.0003 | 1.28 |
| 50 | 1.41 | 0.0435 | 0.1349 | 0.2706 | 0.0004 | 1.18 |
| 51 | 1.43 | 0.0475 | 0.1466 | 0.2940 | 0.0004 | 1.08 |
| 52 | 1.46 | 0.0474 | 0.1453 | 0.2912 | 0.0004 | 1.09 |
| 53 | 1.49 | 0.0499 | 0.1522 | 0.3048 | 0.0004 | 1.04 |
| 54 | 1.60 | 0.0533 | 0.1624 | 0.3254 | 0.0000 | 0.980 |
| 55 | 1.88 | 0.0627 | 0.1868 | 0.3734 | 0.0167 | 0.782 |
| 56 | 1.91 | 0.0671 | 0.1995 | 0.3986 | 0.0000 | 0.798 |
| 57 | 2.03 | 0.0491 | 0.1454 | 0.2904 | 0.0083 | 1.04 |
| 58 | 2.06 | 0.0609 | 0.1800 | 0.3594 | 0.0100 | 0.838 |
| 59 | 2.07 | 0.0638 | 0.1886 | 0.3766 | 0.0008 | 0.840 |
| 60 | 2.10 | 0.0409 | 0.1207 | 0.2410 | 0.0059 | 1.26 |
| 61 | 2.12 | 0.0567 | 0.1674 | 0.3343 | 0.0013 | 0.943 |
| 62 | 2.16 | 0.0555 | 0.1636 | 0.3266 | 0.0036 | 0.952 |
| 63 | 2.18 | 0.0637 | 0.1876 | 0.3745 | 0.0012 | 0.843 |
| 64 | 2.23 | 0.0541 | 0.1592 | 0.3177 | 0.0000 | 1.00 |
| 65 | 2.24 | 0.0541 | 0.1591 | 0.3176 | 0.0002 | 0.999 |
| 66 | 2.27 | 0.0538 | 0.1581 | 0.3157 | 0.0024 | 0.991 |
| 67 | 2.28 | 0.0532 | 0.1565 | 0.3124 | 0.0021 | 1.00 |
| 68 | 2.30 | 0.0611 | 0.1794 | 0.3580 | 0.0034 | 0.871 |
| 69 | 2.32 | 0.0611 | 0.1793 | 0.3578 | 0.0013 | 0.881 |
| 70 | 2.33 | 0.0734 | 0.2155 | 0.4301 | 0.0022 | 0.731 |
| 71 | 2.34 | 0.0625 | 0.1834 | 0.3660 | 0.0018 | 0.859 |
| 72 | 2.35 | 0.0652 | 0.1913 | 0.3818 | 0.0032 | 0.818 |
| 73 | 2.38 | 0.0596 | 0.1748 | 0.3488 | 0.0050 | 0.885 |
| 74 | 2.39 | 0.0625 | 0.1832 | 0.3657 | 0.0090 | 0.828 |
| 75 | 2.41 | 0.0662 | 0.1941 | 0.3874 | 0.0063 | 0.794 |
| 76 | 2.52 | 0.0382 | 0.1117 | 0.2228 | 0.0048 | 1.37 |
| 77 | 2.55 | 0.0344 | 0.1004 | 0.2004 | 0.0109 | 1.43 |
| 78 | 2.55 | 0.0278 | 0.0813 | 0.1623 | 0.0012 | 1.93 |
| 79 | 2.56 | 0.0269 | 0.0786 | 0.1567 | 0.0048 | 1.91 |
| 80 | 2.61 | 0.0310 | 0.0906 | 0.1808 | 0.0147 | 1.51 |
| 81 | 2.64 | 0.0245 | 0.0715 | 0.1427 | 0.0058 | 2.06 |
| 82 | 2.64 | 0.0129 | 0.0377 | 0.0751 | 0.0051 | 3.72 |
| 83 | 2.66 | 0.0148 | 0.0433 | 0.0863 | 0.0054 | 3.27 |
| 84 | 2.66 | 0.0221 | 0.0644 | 0.1284 | 0.0062 | 2.25 |
| 85 | 2.67 | 0.0131 | 0.0383 | 0.0765 | 0.0104 | 3.27 |
| 86 | 2.68 | 0.0137 | 0.0399 | 0.0795 | 0.0038 | 3.64 |
| 87 | 2.68 | 0.0229 | 0.0667 | 0.1330 | 0.0076 | 2.14 |
| 88 | 2.69 | 0.0277 | 0.0807 | 0.1609 | 0.0033 | 1.89 |
| 89 | 2.70 | 0.0221 | 0.0645 | 0.1287 | 0.0171 | 1.95 |
| 90 | 2.71 | 0.0333 | 0.0970 | 0.1935 | 0.0058 | 1.55 |
| 91 | 2.72 | 0.0304 | 0.0885 | 0.1765 | 0.0039 | 1.72 |
| 92 | 2.72 | 0.0320 | 0.0931 | 0.1857 | 0.0075 | 1.58 |
| 93 | 2.73 | 0.0246 | 0.0717 | 0.1430 | 0.0002 | 2.22 |
| 94 | 2.74 | 0.0215 | 0.0628 | 0.1252 | 0.0023 | 2.45 |
| 95 | 2.74 | 0.0199 | 0.0580 | 0.1158 | 0.0034 | 2.59 |
| 96 | 2.76 | 0.0258 | 0.0751 | 0.1499 | 0.0069 | 1.94 |
| 97 | 2.76 | 0.0234 | 0.0680 | 0.1356 | 0.0148 | 1.92 |
| 98 | 2.78 | 0.0223 | 0.0649 | 0.1293 | 0.0145 | 2.01 |
| 99 | 2.79 | 0.0241 | 0.0701 | 0.1398 | 0.0271 | 1.64 |
| 100 | 6.10 | 0.0052 | 0.0174 | 0.0351 | the rule fails | none |
| 101 | 6.67 | 0.0003 | 0.0012 | 0.0024 | the rule fails | none |
| 102 | 6.70 | 0.0010 | 0.0037 | 0.0076 | the rule fails | none |
| 103 | 7.02 | 0.0001 | 0.0002 | 0.0005 | the rule fails | none |
| 104 | 7.02 | 0.0000 | 0.0001 | 0.0002 | 0.4131 | 0.385 |
| 105 | 7.03 | 0.0001 | 0.0003 | 0.0005 | 0.1811 | 0.878 |
| 106 | 7.03 | 0.0000 | 0.0001 | 0.0002 | 0.3152 | 0.505 |
| 107 | 7.03 | 0.0000 | 0.0001 | 0.0002 | 0.4528 | 0.351 |
| 108 | 7.05 | 0.0005 | 0.0014 | 0.0029 | the rule fails | none |
| 109 | 7.06 | 0.0016 | 0.0047 | 0.0093 | 0.0000 | 34.0 |
| 110 | 7.11 | 0.0072 | 0.0199 | 0.0395 | 0.1249 | 1.10 |
| 111 | 7.12 | 0.0039 | 0.0109 | 0.0216 | 0.0068 | 9.01 |
| 112 | 8.38 | 0.0004 | 0.0011 | 0.0022 | 0.0000 | 141 |
| 113 | 8.40 | 0.0003 | 0.0008 | 0.0016 | 0.0307 | 5.05 |
| 114 | 8.48 | 0.0003 | 0.0008 | 0.0015 | 0.0000 | 203 |
| 115 | 8.49 | 0.0003 | 0.0007 | 0.0014 | 0.2983 | 0.532 |
| 116 | 8.53 | 0.0002 | 0.0005 | 0.0009 | 0.1719 | 0.923 |
| 117 | 8.56 | 0.0006 | 0.0015 | 0.0029 | 0.0000 | 110 |
| 118 | 11.48 | 0.0012 | 0.0040 | 0.0081 | 0.0352 | 4.06 |
| 119 | 11.51 | 0.0009 | 0.0029 | 0.0059 | 0.0300 | 4.83 |
| 120 | 11.53 | 0.0011 | 0.0035 | 0.0070 | 0.1107 | 1.39 |
| 121 | 11.56 | 0.0012 | 0.0037 | 0.0075 | 0.1209 | 1.28 |
| 122 | 11.59 | 0.0008 | 0.0024 | 0.0049 | 0.0858 | 1.80 |
| 123 | 11.63 | 0.0006 | 0.0019 | 0.0038 | 0.0661 | 2.34 |
| 124 | 11.67 | 0.0004 | 0.0014 | 0.0027 | 0.1491 | 1.06 |
| 125 | 11.70 | 0.0004 | 0.0012 | 0.0025 | 0.0783 | 2.00 |
| 126 | 11.71 | 0.0005 | 0.0017 | 0.0033 | 0.0403 | 3.80 |
| 127 | 11.74 | 0.0006 | 0.0017 | 0.0034 | 0.0146 | 9.77 |
| 128 | 11.79 | 0.0003 | 0.0010 | 0.0019 | 0.0884 | 1.78 |
| 129 | 11.81 | 0.0003 | 0.0010 | 0.0021 | 0.0056 | 24.1 |
| 130 | 11.84 | 0.0004 | 0.0012 | 0.0023 | 0.0693 | 2.26 |
| 131 | 11.91 | 0.0006 | 0.0018 | 0.0036 | 0.0474 | 3.23 |
| 132 | 11.94 | 0.0007 | 0.0020 | 0.0039 | 0.0380 | 3.98 |
| 133 | 12.00 | 0.0011 | 0.0031 | 0.0061 | 0.0477 | 3.14 |
| 134 | 12.03 | 0.0013 | 0.0037 | 0.0074 | 0.0686 | 2.20 |
| 135 | 12.11 | 0.0015 | 0.0043 | 0.0085 | 0.0481 | 3.04 |

Over the whole mesh at 300 K, with the branches numbered by frequency and the means weighted by heat capacity:

| Branch | Mean THz | Heat capacity (kJ/(m³ K)) | Mean speed (km/s) | Mean width (THz) | Particle conductivity (mW/(m K)) |
| --- | --- | --- | --- | --- | --- |
| 1 | 0.42 | 8.9 | 0.945 | 0.0335 | 16.3 |
| 2 | 0.47 | 8.9 | 0.861 | 0.0345 | 14.3 |
| 3 | 0.56 | 8.9 | 0.777 | 0.0357 | 16.7 |
| 4 | 0.62 | 9.0 | 0.550 | 0.0386 | 5.0 |
| 5 | 0.67 | 9.0 | 0.408 | 0.0388 | 2.9 |
| 6 | 0.69 | 9.0 | 0.421 | 0.0381 | 3.1 |
| 7 | 0.73 | 9.0 | 0.347 | 0.0374 | 2.0 |
| 8 | 0.75 | 9.0 | 0.249 | 0.0369 | 1.0 |
| 9 | 0.78 | 9.0 | 0.251 | 0.0368 | 1.2 |
| 10 | 0.80 | 9.0 | 0.238 | 0.0370 | 1.1 |
| 11 | 0.82 | 9.0 | 0.193 | 0.0372 | 0.6 |
| 12 | 0.84 | 9.0 | 0.207 | 0.0376 | 0.9 |
| 13 | 0.86 | 9.0 | 0.179 | 0.0381 | 0.7 |
| 14 | 0.88 | 9.0 | 0.163 | 0.0394 | 0.4 |
| 15 | 0.90 | 9.0 | 0.197 | 0.0410 | 0.6 |
| 16 | 0.92 | 9.0 | 0.189 | 0.0436 | 0.5 |
| 17 | 0.94 | 9.0 | 0.166 | 0.0457 | 0.4 |
| 18 | 0.96 | 9.0 | 0.175 | 0.0462 | 0.4 |
| 19 | 0.98 | 8.9 | 0.156 | 0.0492 | 0.3 |
| 20 | 0.99 | 8.9 | 0.145 | 0.0504 | 0.2 |
| 21 | 1.01 | 8.9 | 0.132 | 0.0520 | 0.2 |
| 22 | 1.03 | 8.9 | 0.125 | 0.0545 | 0.2 |
| 23 | 1.04 | 8.9 | 0.118 | 0.0562 | 0.2 |
| 24 | 1.05 | 8.9 | 0.124 | 0.0568 | 0.2 |
| 25 | 1.07 | 8.9 | 0.126 | 0.0574 | 0.2 |
| 26 | 1.08 | 8.9 | 0.126 | 0.0586 | 0.2 |
| 27 | 1.09 | 8.9 | 0.131 | 0.0581 | 0.2 |
| 28 | 1.10 | 8.9 | 0.118 | 0.0600 | 0.1 |
| 29 | 1.12 | 8.9 | 0.106 | 0.0612 | 0.1 |
| 30 | 1.13 | 8.9 | 0.109 | 0.0651 | 0.1 |
| 31 | 1.14 | 8.9 | 0.111 | 0.0671 | 0.1 |
| 32 | 1.15 | 8.9 | 0.123 | 0.0685 | 0.1 |
| 33 | 1.16 | 8.9 | 0.109 | 0.0709 | 0.1 |
| 34 | 1.18 | 8.9 | 0.114 | 0.0729 | 0.1 |
| 35 | 1.19 | 8.9 | 0.117 | 0.0786 | 0.1 |
| 36 | 1.20 | 8.9 | 0.112 | 0.0814 | 0.1 |
| 37 | 1.22 | 8.9 | 0.126 | 0.0845 | 0.1 |
| 38 | 1.23 | 8.9 | 0.112 | 0.0884 | 0.1 |
| 39 | 1.24 | 8.9 | 0.140 | 0.0909 | 0.1 |
| 40 | 1.26 | 8.9 | 0.123 | 0.0941 | 0.1 |
| 41 | 1.27 | 8.9 | 0.136 | 0.0991 | 0.1 |
| 42 | 1.29 | 8.9 | 0.101 | 0.1026 | 0.1 |
| 43 | 1.30 | 8.9 | 0.104 | 0.1075 | 0.1 |
| 44 | 1.32 | 8.9 | 0.102 | 0.1151 | 0.1 |
| 45 | 1.33 | 8.9 | 0.117 | 0.1200 | 0.1 |
| 46 | 1.35 | 8.9 | 0.113 | 0.1239 | 0.1 |
| 47 | 1.36 | 8.9 | 0.096 | 0.1304 | 0.0 |
| 48 | 1.38 | 8.9 | 0.112 | 0.1351 | 0.1 |
| 49 | 1.40 | 8.9 | 0.113 | 0.1357 | 0.1 |
| 50 | 1.41 | 8.9 | 0.115 | 0.1430 | 0.1 |
| 51 | 1.43 | 8.9 | 0.131 | 0.1456 | 0.1 |
| 52 | 1.46 | 8.9 | 0.161 | 0.1443 | 0.1 |
| 53 | 1.49 | 8.9 | 0.159 | 0.1486 | 0.1 |
| 54 | 1.53 | 8.9 | 0.198 | 0.1520 | 0.1 |
| 55 | 1.87 | 8.9 | 0.025 | 0.1878 | 0.0 |
| 56 | 1.90 | 8.9 | 0.044 | 0.1974 | 0.0 |
| 57 | 2.03 | 8.9 | 0.044 | 0.1570 | 0.0 |
| 58 | 2.05 | 8.9 | 0.051 | 0.1743 | 0.0 |
| 59 | 2.06 | 8.9 | 0.052 | 0.1700 | 0.0 |
| 60 | 2.09 | 8.9 | 0.072 | 0.1503 | 0.0 |
| 61 | 2.11 | 8.9 | 0.059 | 0.1474 | 0.0 |
| 62 | 2.17 | 8.9 | 0.042 | 0.1687 | 0.0 |
| 63 | 2.19 | 8.9 | 0.048 | 0.1774 | 0.0 |
| 64 | 2.24 | 8.9 | 0.022 | 0.1581 | 0.0 |
| 65 | 2.25 | 8.9 | 0.045 | 0.1664 | 0.0 |
| 66 | 2.27 | 8.9 | 0.039 | 0.1760 | 0.0 |
| 67 | 2.28 | 8.9 | 0.053 | 0.1747 | 0.0 |
| 68 | 2.29 | 8.9 | 0.054 | 0.1850 | 0.0 |
| 69 | 2.31 | 8.9 | 0.042 | 0.1865 | 0.0 |
| 70 | 2.33 | 8.9 | 0.061 | 0.1845 | 0.0 |
| 71 | 2.34 | 8.9 | 0.046 | 0.1941 | 0.0 |
| 72 | 2.35 | 8.9 | 0.048 | 0.1956 | 0.0 |
| 73 | 2.38 | 8.9 | 0.046 | 0.1924 | 0.0 |
| 74 | 2.39 | 8.9 | 0.038 | 0.1936 | 0.0 |
| 75 | 2.42 | 8.9 | 0.075 | 0.1970 | 0.0 |
| 76 | 2.53 | 8.8 | 0.057 | 0.1092 | 0.0 |
| 77 | 2.55 | 8.8 | 0.040 | 0.0934 | 0.0 |
| 78 | 2.56 | 8.8 | 0.045 | 0.0860 | 0.0 |
| 79 | 2.58 | 8.8 | 0.054 | 0.0857 | 0.0 |
| 80 | 2.61 | 8.8 | 0.038 | 0.0949 | 0.0 |
| 81 | 2.64 | 8.8 | 0.044 | 0.0616 | 0.0 |
| 82 | 2.65 | 8.8 | 0.037 | 0.0634 | 0.0 |
| 83 | 2.66 | 8.8 | 0.034 | 0.0599 | 0.0 |
| 84 | 2.67 | 8.8 | 0.044 | 0.0603 | 0.0 |
| 85 | 2.67 | 8.8 | 0.039 | 0.0572 | 0.0 |
| 86 | 2.68 | 8.8 | 0.036 | 0.0628 | 0.0 |
| 87 | 2.69 | 8.8 | 0.040 | 0.0643 | 0.0 |
| 88 | 2.69 | 8.8 | 0.037 | 0.0701 | 0.0 |
| 89 | 2.70 | 8.8 | 0.030 | 0.0749 | 0.0 |
| 90 | 2.71 | 8.8 | 0.042 | 0.0801 | 0.0 |
| 91 | 2.72 | 8.8 | 0.042 | 0.0812 | 0.0 |
| 92 | 2.73 | 8.8 | 0.032 | 0.0799 | 0.0 |
| 93 | 2.73 | 8.8 | 0.035 | 0.0875 | 0.0 |
| 94 | 2.74 | 8.8 | 0.038 | 0.0814 | 0.0 |
| 95 | 2.75 | 8.8 | 0.028 | 0.0816 | 0.0 |
| 96 | 2.76 | 8.8 | 0.029 | 0.0797 | 0.0 |
| 97 | 2.76 | 8.8 | 0.029 | 0.0787 | 0.0 |
| 98 | 2.77 | 8.8 | 0.037 | 0.0692 | 0.0 |
| 99 | 2.79 | 8.8 | 0.038 | 0.0983 | 0.0 |
| 100 | 6.10 | 8.3 | 0.012 | the rule fails | 0.0 |
| 101 | 6.67 | 8.2 | 0.006 | the rule fails | 0.0 |
| 102 | 6.70 | 8.2 | 0.007 | the rule fails | 0.0 |
| 103 | 7.02 | 8.1 | 0.017 | the rule fails | 0.0 |
| 104 | 7.02 | 8.1 | 0.015 | 0.2751 | 0.0 |
| 105 | 7.03 | 8.1 | 0.018 | 0.2900 | 0.0 |
| 106 | 7.03 | 8.1 | 0.017 | 0.2515 | 0.0 |
| 107 | 7.03 | 8.1 | 0.018 | 0.3208 | 0.0 |
| 108 | 7.05 | 8.1 | 0.013 | the rule fails | 0.0 |
| 109 | 7.07 | 8.1 | 0.048 | 0.1468 | 0.0 |
| 110 | 7.11 | 8.1 | 0.051 | 0.1527 | 0.0 |
| 111 | 7.14 | 8.1 | 0.053 | 0.1124 | 0.0 |
| 112 | 8.39 | 7.7 | 0.043 | 0.3298 | 0.0 |
| 113 | 8.42 | 7.7 | 0.069 | 0.2145 | 0.1 |
| 114 | 8.49 | 7.7 | 0.055 | 0.2446 | 0.0 |
| 115 | 8.50 | 7.7 | 0.069 | 0.1850 | 0.0 |
| 116 | 8.53 | 7.7 | 0.085 | 0.1313 | 0.2 |
| 117 | 8.59 | 7.7 | 0.140 | 0.0879 | 0.5 |
| 118 | 11.50 | 6.8 | 0.093 | 0.1183 | 0.1 |
| 119 | 11.53 | 6.8 | 0.093 | 0.1153 | 0.0 |
| 120 | 11.55 | 6.8 | 0.100 | 0.1182 | 0.0 |
| 121 | 11.58 | 6.8 | 0.129 | 0.1010 | 0.1 |
| 122 | 11.60 | 6.8 | 0.135 | 0.0850 | 0.1 |
| 123 | 11.64 | 6.8 | 0.121 | 0.0920 | 0.1 |
| 124 | 11.67 | 6.8 | 0.133 | 0.1173 | 0.1 |
| 125 | 11.69 | 6.8 | 0.099 | 0.1177 | 0.1 |
| 126 | 11.73 | 6.7 | 0.130 | 0.0782 | 0.1 |
| 127 | 11.76 | 6.7 | 0.160 | 0.0916 | 0.2 |
| 128 | 11.80 | 6.7 | 0.140 | 0.0773 | 0.5 |
| 129 | 11.84 | 6.7 | 0.156 | 0.0707 | 0.4 |
| 130 | 11.89 | 6.7 | 0.193 | 0.0684 | 0.5 |
| 131 | 11.93 | 6.7 | 0.173 | 0.0725 | 0.2 |
| 132 | 11.99 | 6.7 | 0.165 | 0.0959 | 0.6 |
| 133 | 12.03 | 6.6 | 0.199 | 0.0573 | 0.4 |
| 134 | 12.09 | 6.6 | 0.262 | 0.0520 | 1.3 |
| 135 | 12.19 | 6.6 | 0.327 | 0.0470 | 1.4 |

The heat capacity comes to 1.15 MJ/(m³ K), and the last column to 0.0797 W/(m K). The mean mode moves at 0.12 km/s and has a width of 0.14 THz, against a mean spacing between branches of 12.28/135 = 0.091 THz. Weighted by the particle conductivity, the median speed is 0.96 km/s, the median lifetime 4.7 ps and the median mean free path 4.6 nm.

#### The conductivity

Conductivities are in W/(m K). x, y and z are the Cartesian axes in which the conventional cell's unit vectors are a = (1.000, 0.000, −0.001), b = (0.009, 1.000, 0.000), c = (0.210, 0.240, 0.948).

| T (K) | xx | yy | zz | yz | xz | xy | Mean as particles | Mean between branches | Mean in total | Width ÷ frequency, capped at 100%, mean by heat capacity |
| --- | --- | --- | --- | --- | --- | --- | --- | --- | --- | --- |
| 50 | 0.534 | 0.575 | 0.485 | 0.016 | 0.016 | 0.007 | 0.462 | 0.069 | 0.531 | 1.0% |
| 100 | 0.317 | 0.340 | 0.299 | 0.008 | 0.006 | 0.006 | 0.222 | 0.096 | 0.319 | 1.8% |
| 150 | 0.256 | 0.273 | 0.247 | 0.006 | 0.003 | 0.006 | 0.150 | 0.109 | 0.259 | 2.5% |
| 200 | 0.227 | 0.241 | 0.222 | 0.005 | 0.001 | 0.006 | 0.115 | 0.115 | 0.230 | 3.2% |
| 300 | 0.198 | 0.208 | 0.197 | 0.004 | 0.000 | 0.005 | 0.080 | 0.121 | 0.201 | 4.6% |
| 400 | 0.183 | 0.191 | 0.183 | 0.003 | −0.001 | 0.005 | 0.062 | 0.124 | 0.185 | 6.0% |
| 500 | 0.174 | 0.180 | 0.174 | 0.003 | −0.001 | 0.005 | 0.051 | 0.125 | 0.176 | 7.4% |
| 600 | 0.168 | 0.173 | 0.168 | 0.002 | −0.001 | 0.004 | 0.044 | 0.126 | 0.169 | 8.8% |
| 750 | 0.162 | 0.165 | 0.162 | 0.002 | −0.001 | 0.004 | 0.036 | 0.127 | 0.163 | 11.0% |
| 900 | 0.158 | 0.161 | 0.159 | 0.001 | −0.002 | 0.004 | 0.031 | 0.128 | 0.159 | 13.1% |

At 300 K the principal values are 0.194, 0.197 and 0.211, and the terms between branches give 60% of the mean. From 300 to 600 K the mean goes as T to the power −0.25, where particles with a classical heat capacity would give −1. The value at 50 K hangs on few modes, and is the least sure.

With the heat capacity C, the mean conductivity gives the diffusivity κ/C, which sets how fast a change of temperature spreads, and the effusivity √(κC), which sets how much heat a surface takes up.

| T (K) | κ (W/(m K)) | C (MJ/(m³ K)) | Diffusivity (mm²/s) | Effusivity (W √s/(m² K)) |
| --- | --- | --- | --- | --- |
| 100 | 0.319 | 0.913 | 0.349 | 540 |
| 300 | 0.201 | 1.15 | 0.175 | 480 |
| 600 | 0.169 | 1.19 | 0.142 | 450 |

#### Which phonons carry it

| Frequency (THz) | Particle conductivity at 300 K (mW/(m K)) |
| --- | --- |
| 0.00 to 0.61 | 49.4 |
| 0.61 to 1.23 | 21.5 |
| 1.23 to 1.84 | 1.3 |
| 1.84 to 2.45 | 0.2 |
| 2.45 to 3.07 | 0.3 |
| 3.07 to 3.68 | 0.0 |
| 3.68 to 4.29 | 0.0 |
| 4.29 to 4.90 | 0.0 |
| 4.90 to 5.52 | 0.0 |
| 5.52 to 6.13 | 0.0 |
| 6.13 to 6.74 | 0.0 |
| 6.74 to 7.36 | 0.1 |
| 7.36 to 7.97 | 0.0 |
| 7.97 to 8.58 | 0.4 |
| 8.58 to 9.20 | 0.4 |
| 9.20 to 9.81 | 0.0 |
| 9.81 to 10.42 | 0.0 |
| 10.42 to 11.03 | 0.0 |
| 11.03 to 11.65 | 0.4 |
| 11.65 to 12.26 | 5.7 |

| Mean free path up to (nm) | Share of the particle conductivity |
| --- | --- |
| 0.12 | 0.6% |
| 0.24 | 2.2% |
| 0.48 | 5.7% |
| 0.96 | 11.0% |
| 1.9 | 20.6% |
| 3.9 | 41.0% |
| 7.7 | 67.1% |
| 15 | 92.6% |
| 31 | 99.6% |

Walls a distance L apart add a rate of about v/L to each mode. This is the mean conductivity with them, taking the terms between branches as unchanged, beside that of an isotopically pure crystal.

| T (K) | Large crystal | L = 10 nm | L = 30 nm | L = 100 nm | L = 1,000 nm | No isotopes |
| --- | --- | --- | --- | --- | --- | --- |
| 100 | 0.319 | 0.191 | 0.241 | 0.284 | 0.314 | unbounded in this theory |
| 300 | 0.201 | 0.174 | 0.188 | 0.196 | 0.200 | unbounded in this theory |
| 600 | 0.169 | 0.160 | 0.165 | 0.168 | 0.169 | unbounded in this theory |

#### Convergence

At 300 K, as means over directions in W/(m K):

| Run | Wave vectors | Range of the constants (Å) | As particles | Between branches | Total |
| --- | --- | --- | --- | --- | --- |
| Main | 100 | 7.03 | 0.080 | 0.121 | 0.201 |
| Coarser mesh | 36 | 7.03 | 0.076 | 0.119 | 0.196 |
| Coarser mesh and shorter range | 36 | 5.84 | 0.091 | 0.119 | 0.210 |

The runs' differences give an error bar on the mean at 300 K. Where the finer mesh gives more, what a mesh misses is taken to go as its spacing.

| Source | Arithmetic | Change (W/(m K)) |
| --- | --- | --- |
| Mesh, carried on to an endless one | (0.201 − 0.196)/(∛(100/36) − 1) | 0.012 |
| Range of the constants | 0.210 − 0.196 | 0.014 |

The root of the sum of their squares is 0.018 W/(m K).

A finite mesh misses the longest sound waves, and relaxation times treat collisions that keep the crystal momentum as if they resisted the flow. Both tend to make the value too low, and leaving out four-phonon scattering and defects makes it too high.

### The polymorph's values

| T (K) | Mean over directions (W/(m K)) | Share from coherence between branches | Spread among orderings |
| --- | --- | --- | --- |
| 100 | 0.333 | 27% | 0.015 |
| 200 | 0.233 | 47% | 0.0073 |
| 300 | 0.200 | 58% | 0.0050 |
| 600 | 0.166 | 73% | 0.0031 |
| 900 | 0.155 | 79% | 0.0025 |

At 300 K the mean is 0.200 ± 0.018 W/(m K). That bar is the mean's alone, and covers the mesh and the range of the third-order constants, but those constants weren't tested against DFT for ordering F3-28, ordering F3-1, ordering F3-55 or ordering F3-78. It doesn't cover the harmonic supercell's size, four-phonon scattering, the shift of frequencies with temperature or defects, which may matter more.

At 300 K ordering F3-28 conducts 0.192, 0.206 and 0.194 W/(m K) along its conventional axes a, b and c. Half of its particle part comes from mean free paths under 4.6 nm, and grains of 30 nm would bring the average over the orderings down to 0.186 W/(m K).

The error bar is the weighted mean of the orderings' own, which are 0.020 for ordering F3-28, 0.013 for ordering F3-1, 0.021 for ordering F3-55 and 0.018 for ordering F3-78. The formula for the coherence counts beating within one layer, chain or molecular unit as flow, even where no force joins that unit to the next. So it can overstate the conductivity across weak bonds, and with it the mean, which the bar doesn't cover. The value of ordering F3-28 at 300 K is finite only because the isotopes' width, which is overstated in its flat branches, stops modes that have almost no three-phonon decay. In a real crystal four-phonon scattering would limit them too. The value of ordering F3-1 at 300 K is finite only because the isotopes' width, which is overstated in its flat branches, stops modes that have almost no three-phonon decay. In a real crystal four-phonon scattering would limit them too. The value of ordering F3-55 at 300 K is finite only because the isotopes' width, which is overstated in its flat branches, stops modes that have almost no three-phonon decay. In a real crystal four-phonon scattering would limit them too. The value of ordering F3-78 at 300 K is finite only because the isotopes' width, which is overstated in its flat branches, stops modes that have almost no three-phonon decay. In a real crystal four-phonon scattering would limit them too. With the force constants interpolated between the supercell's own wave vectors, ordering F3-28 has imaginary modes down to 0.06i THz, which are left out of any sum that meets them. At q = (−1/18, −1/18, 1/9) in the conventional cell's reciprocal axes, interpolation gives 0.06i THz, and a supercell that holds that wave vector gives 0.14 THz. So that mode is an artefact of the interpolation. With the force constants interpolated between the supercell's own wave vectors, ordering F3-1 has imaginary modes down to 0.06i THz, which are left out of any sum that meets them. At q = (−1/20, −1/20, 1/10) in the conventional cell's reciprocal axes, interpolation gives 0.06i THz, and a supercell that holds that wave vector gives 0.13 THz. So that mode is an artefact of the interpolation. With the force constants interpolated between the supercell's own wave vectors, ordering F3-55 has imaginary modes down to 0.02i THz, which are left out of any sum that meets them. They may be artefacts of that interpolation. With the force constants interpolated between the supercell's own wave vectors, ordering F3-78 has imaginary modes down to 0.03i THz, which are left out of any sum that meets them. They may be artefacts of that interpolation. In ordering F3-28 55% of the rms force at 600 K isn't harmonic, so its values at that temperature and above are rough. For Br in ordering F3-28 44% of the rms force isn't harmonic at 300 K, so that element's motion is rough from there. In ordering F3-1 53% of the rms force at 600 K isn't harmonic, so its values at that temperature and above are rough. For Br in ordering F3-1 44% of the rms force isn't harmonic at 300 K, so that element's motion is rough from there. In ordering F3-55 52% of the rms force at 600 K isn't harmonic, so its values at that temperature and above are rough. For Br in ordering F3-55 44% of the rms force isn't harmonic at 300 K, so that element's motion is rough from there. In ordering F3-78 56% of the rms force at 600 K isn't harmonic, so its values at that temperature and above are rough. For Br in ordering F3-78 43% of the rms force isn't harmonic at 300 K, so that element's motion is rough from there. No separate long-range electric term is added to the phonons, so the splitting of longitudinal from transverse optical modes is missing at Γ and rough near it. The values are for a perfect crystal, and assume that the phase survives at each temperature.



## Inelastic neutron scattering of polymorph F3

The phonons here are calculated in the learned interatomic potential that was used for the structure search.

A neutron that creates a phonon loses that phonon's energy, so the scattering at each momentum transfer Q maps the spectrum. For one mode of angular frequency ω and eigenvector e, the strength is |Σ b·exp(−Q·U·Q/2)·(Q·e)/√m|²·(n + 1)·ħ/(2ω). Σ runs over the primitive cell's N atoms, b is the natural element's coherent scattering length in pymatgen's table, U the atom's mean square displacement, m its mass and n the mode's occupation. The dynamical matrix is taken at Q with the atoms' positions in its phases, so e already holds the phase factor through which the atoms interfere. S(Q, E) is the sum of the strengths in an energy bin, averaged over the directions of Q, and divided by N and by the bin's width. Modes under 0.1 THz are left out.

Polymorph F3 is an ensemble of orderings. This covers ordering F3-28 (P1, 45 atoms), ordering F3-1 (P1, 45 atoms), ordering F3-55 (P1, 45 atoms) and ordering F3-78 (P1, 45 atoms), which stand for 41%, 30%, 18% and 10% of its weight at 300 K, each for itself and for any uncalculated orderings that are assigned to it.

### Ordering F3-28

The phonons are the learned potential's, from a supercell of 1170 atoms. In each of 40 shells of Q, 0.25 1/Å thick, 100 vectors were drawn at random. The table gives S(Q, E) in thousandths of fm² per meV and atom, averaged over ranges of Q in 1/Å. Empty rows are skipped. Below the optical modes the scattering comes from few of the vectors, and is the least sure. Warming fills the low modes, but its thermal factor also weakens every one-phonon line, so the warm spectrum can lie under the cold one at high energies.

| Energy (meV) | 20 K, Q 0 to 2 | 20 K, Q 2 to 4 | 20 K, Q 4 to 6 | 20 K, Q 6 to 8 | 20 K, Q 8 to 10 | 300 K, Q 2 to 10 |
| --- | --- | --- | --- | --- | --- | --- |
| 0.0 to 1.3 | 4.0 | 84.1 | 212.5 | 189.4 | 329.3 | 511.2 |
| 1.3 to 2.6 | 13.8 | 154.5 | 241.0 | 473.1 | 757.3 | 654.1 |
| 2.6 to 4.0 | 36.5 | 271.4 | 648.2 | 1154.0 | 1631.4 | 1091.2 |
| 4.0 to 5.3 | 46.6 | 314.3 | 804.5 | 1353.0 | 1930.2 | 1017.6 |
| 5.3 to 6.6 | 20.9 | 142.9 | 363.8 | 627.7 | 855.6 | 404.0 |
| 6.6 to 7.9 | 2.3 | 15.9 | 41.2 | 66.4 | 93.9 | 33.5 |
| 7.9 to 9.2 | 6.3 | 47.6 | 123.1 | 203.8 | 285.4 | 92.6 |
| 9.2 to 10.6 | 11.5 | 78.0 | 194.9 | 331.2 | 459.2 | 130.5 |
| 10.6 to 11.9 | 20.8 | 109.5 | 302.3 | 525.5 | 716.0 | 208.0 |
| 23.7 to 25.1 | 0.3 | 2.1 | 5.6 | 8.6 | 12.4 | 2.4 |
| 25.1 to 26.4 | 0.1 | 0.4 | 1.0 | 1.9 | 3.1 | 0.5 |
| 26.4 to 27.7 | 0.6 | 4.3 | 11.7 | 19.7 | 28.0 | 5.0 |
| 27.7 to 29.0 | 0.4 | 1.5 | 4.4 | 8.4 | 11.6 | 2.1 |
| 29.0 to 30.3 | 3.0 | 15.4 | 40.1 | 75.5 | 106.9 | 17.5 |
| 34.3 to 35.6 | 1.9 | 7.1 | 20.8 | 40.8 | 55.5 | 9.3 |
| 46.2 to 47.5 | 0.0 | 0.1 | 0.2 | 0.2 | 0.4 | 0.1 |
| 47.5 to 48.8 | 0.4 | 8.6 | 17.8 | 30.0 | 49.7 | 7.5 |
| 48.8 to 50.1 | 0.3 | 5.6 | 11.6 | 19.9 | 33.4 | 4.8 |
| 50.1 to 51.5 | 0.1 | 1.0 | 1.8 | 3.7 | 5.0 | 0.8 |

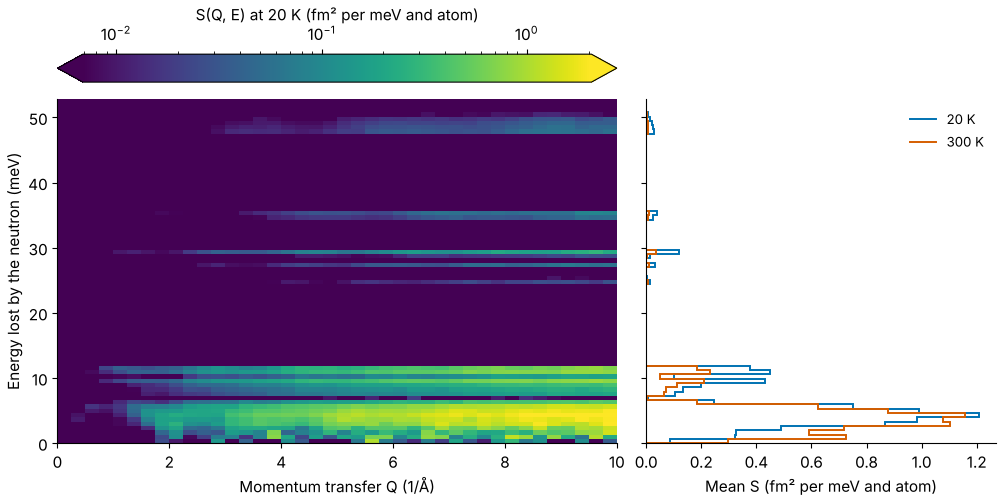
The coherent one-phonon scattering by a powder of ordering F3-28 at 20 K (left, on a logarithmic scale), and its mean over Q from 2 to 10 1/Å at two temperatures (right). The speckle comes from sampling 100 vectors in each shell of Q.

These are the peaks of the mean spectrum at 20 K. A peak is a bin, 0.66 meV wide, that stands over three combined standard errors above the dip between it and any higher one. The search starts after the first bin that lies wholly above 0.1 THz, and at most the ten highest are listed.

| Energy (meV) | THz | S (fm² per meV and atom) | Standard error of S over ten batches of directions |
| --- | --- | --- | --- |
| 4.3 | 1.04 | 1.2089 | ±0.0182 |
| 9.6 | 2.31 | 0.4318 | ±0.0037 |
| 10.9 | 2.63 | 0.4489 | ±0.0047 |
| 24.7 | 5.98 | 0.0143 | ±0.0003 |
| 27.4 | 6.62 | 0.0318 | ±0.0005 |
| 29.4 | 7.10 | 0.1190 | ±0.0012 |
| 35.3 | 8.53 | 0.0383 | ±0.0007 |
| 47.8 | 11.56 | 0.0282 | ±0.0004 |

### Ordering F3-1

The phonons are the learned potential's, from a supercell of 1170 atoms. In each of 40 shells of Q, 0.25 1/Å thick, 100 vectors were drawn at random. The table gives S(Q, E) in thousandths of fm² per meV and atom, averaged over ranges of Q in 1/Å. Empty rows are skipped. Below the optical modes the scattering comes from few of the vectors, and is the least sure. Warming fills the low modes, but its thermal factor also weakens every one-phonon line, so the warm spectrum can lie under the cold one at high energies.

| Energy (meV) | 20 K, Q 0 to 2 | 20 K, Q 2 to 4 | 20 K, Q 4 to 6 | 20 K, Q 6 to 8 | 20 K, Q 8 to 10 | 300 K, Q 2 to 10 |
| --- | --- | --- | --- | --- | --- | --- |
| 0.0 to 1.3 | 4.0 | 121.5 | 209.0 | 198.3 | 389.4 | 585.2 |
| 1.3 to 2.6 | 13.1 | 143.9 | 234.6 | 481.7 | 720.1 | 641.3 |
| 2.6 to 4.0 | 36.0 | 265.8 | 628.8 | 1130.1 | 1594.8 | 1071.1 |
| 4.0 to 5.3 | 46.8 | 320.7 | 820.5 | 1357.9 | 1952.4 | 1039.9 |
| 5.3 to 6.6 | 21.2 | 142.0 | 362.3 | 630.2 | 848.2 | 403.2 |
| 6.6 to 7.9 | 1.1 | 8.1 | 21.0 | 34.0 | 46.0 | 16.8 |
| 7.9 to 9.2 | 7.6 | 57.0 | 144.9 | 242.0 | 347.1 | 112.2 |
| 9.2 to 10.6 | 11.5 | 77.8 | 197.3 | 332.9 | 456.2 | 131.6 |
| 10.6 to 11.9 | 20.7 | 107.0 | 295.8 | 517.8 | 707.2 | 204.9 |
| 23.8 to 25.1 | 0.2 | 1.4 | 3.5 | 5.7 | 8.3 | 1.6 |
| 25.1 to 26.4 | 0.2 | 1.1 | 3.1 | 4.8 | 7.3 | 1.4 |
| 26.4 to 27.7 | 0.6 | 4.3 | 11.6 | 20.2 | 28.9 | 5.0 |
| 27.7 to 29.0 | 0.4 | 1.3 | 4.0 | 7.6 | 10.6 | 1.9 |
| 29.0 to 30.4 | 3.0 | 15.6 | 40.6 | 76.5 | 108.3 | 17.9 |
| 34.3 to 35.6 | 1.9 | 7.1 | 20.9 | 40.3 | 54.4 | 9.3 |
| 35.6 to 36.9 | 0.0 | 0.1 | 0.2 | 0.4 | 0.5 | 0.1 |
| 46.2 to 47.5 | 0.0 | 0.1 | 0.1 | 0.2 | 0.3 | 0.1 |
| 47.5 to 48.8 | 0.4 | 9.0 | 18.8 | 31.1 | 52.5 | 7.9 |
| 48.8 to 50.1 | 0.3 | 5.3 | 10.7 | 19.0 | 31.2 | 4.6 |
| 50.1 to 51.5 | 0.1 | 1.0 | 1.7 | 3.5 | 4.8 | 0.8 |

These are the peaks of the mean spectrum at 20 K. A peak is a bin, 0.66 meV wide, that stands over three combined standard errors above the dip between it and any higher one. The search starts after the first bin that lies wholly above 0.1 THz, and at most the ten highest are listed.

| Energy (meV) | THz | S (fm² per meV and atom) | Standard error of S over ten batches of directions |
| --- | --- | --- | --- |
| 4.3 | 1.04 | 1.2256 | ±0.0172 |
| 9.6 | 2.31 | 0.4220 | ±0.0036 |
| 10.9 | 2.63 | 0.4281 | ±0.0055 |
| 24.7 | 5.98 | 0.0094 | ±0.0002 |
| 27.4 | 6.62 | 0.0325 | ±0.0003 |
| 29.4 | 7.10 | 0.1205 | ±0.0012 |
| 35.3 | 8.54 | 0.0335 | ±0.0005 |
| 47.8 | 11.57 | 0.0291 | ±0.0004 |
| 49.8 | 12.05 | 0.0174 | ±0.0003 |

### Ordering F3-55

The phonons are the learned potential's, from a supercell of 1170 atoms. In each of 40 shells of Q, 0.25 1/Å thick, 100 vectors were drawn at random. The table gives S(Q, E) in thousandths of fm² per meV and atom, averaged over ranges of Q in 1/Å. Empty rows are skipped. Below the optical modes the scattering comes from few of the vectors, and is the least sure. Warming fills the low modes, but its thermal factor also weakens every one-phonon line, so the warm spectrum can lie under the cold one at high energies.

| Energy (meV) | 20 K, Q 0 to 2 | 20 K, Q 2 to 4 | 20 K, Q 4 to 6 | 20 K, Q 6 to 8 | 20 K, Q 8 to 10 | 300 K, Q 2 to 10 |
| --- | --- | --- | --- | --- | --- | --- |
| 0.0 to 1.3 | 2.8 | 87.1 | 189.1 | 158.4 | 360.8 | 473.2 |
| 1.3 to 2.6 | 13.7 | 154.6 | 244.6 | 484.4 | 746.3 | 668.8 |
| 2.6 to 4.0 | 36.0 | 267.1 | 642.7 | 1149.3 | 1606.1 | 1074.5 |
| 4.0 to 5.3 | 46.6 | 317.3 | 807.6 | 1347.7 | 1923.8 | 1023.2 |
| 5.3 to 6.6 | 20.8 | 141.0 | 362.5 | 609.9 | 839.3 | 394.1 |
| 6.6 to 7.9 | 2.1 | 15.0 | 40.2 | 65.0 | 91.9 | 30.4 |
| 7.9 to 9.2 | 6.7 | 51.2 | 128.0 | 218.9 | 305.0 | 97.7 |
| 9.2 to 10.6 | 11.6 | 77.3 | 197.7 | 335.6 | 470.0 | 132.1 |
| 10.6 to 11.9 | 20.7 | 106.3 | 294.0 | 515.8 | 702.7 | 203.9 |
| 25.1 to 26.4 | 0.3 | 2.4 | 6.5 | 10.4 | 15.2 | 2.8 |
| 26.4 to 27.7 | 0.7 | 4.3 | 11.6 | 20.6 | 29.3 | 5.1 |
| 29.0 to 30.3 | 3.3 | 16.9 | 44.5 | 84.1 | 119.3 | 19.4 |
| 34.3 to 35.6 | 1.9 | 7.2 | 21.4 | 40.5 | 54.6 | 9.3 |
| 46.2 to 47.5 | 0.0 | 0.1 | 0.2 | 0.2 | 0.2 | 0.1 |
| 47.5 to 48.8 | 0.4 | 8.6 | 18.0 | 29.7 | 50.2 | 7.5 |
| 48.8 to 50.1 | 0.3 | 5.8 | 11.7 | 20.8 | 33.8 | 5.0 |
| 50.1 to 51.4 | 0.1 | 0.9 | 1.5 | 3.1 | 4.8 | 0.7 |

These are the peaks of the mean spectrum at 20 K. A peak is a bin, 0.66 meV wide, that stands over three combined standard errors above the dip between it and any higher one. The search starts after the first bin that lies wholly above 0.1 THz, and at most the ten highest are listed.

| Energy (meV) | THz | S (fm² per meV and atom) | Standard error of S over ten batches of directions |
| --- | --- | --- | --- |
| 4.3 | 1.04 | 1.1334 | ±0.0173 |
| 7.6 | 1.83 | 0.1059 | ±0.0013 |
| 9.6 | 2.31 | 0.4250 | ±0.0035 |
| 10.9 | 2.63 | 0.4746 | ±0.0057 |
| 25.4 | 6.14 | 0.0173 | ±0.0003 |
| 27.4 | 6.62 | 0.0329 | ±0.0003 |
| 29.3 | 7.10 | 0.1324 | ±0.0014 |
| 35.3 | 8.53 | 0.0327 | ±0.0006 |
| 48.5 | 11.72 | 0.0269 | ±0.0003 |

### Ordering F3-78

The phonons are the learned potential's, from a supercell of 1170 atoms. In each of 40 shells of Q, 0.25 1/Å thick, 100 vectors were drawn at random. The table gives S(Q, E) in thousandths of fm² per meV and atom, averaged over ranges of Q in 1/Å. Empty rows are skipped. Below the optical modes the scattering comes from few of the vectors, and is the least sure. Warming fills the low modes, but its thermal factor also weakens every one-phonon line, so the warm spectrum can lie under the cold one at high energies.

| Energy (meV) | 20 K, Q 0 to 2 | 20 K, Q 2 to 4 | 20 K, Q 4 to 6 | 20 K, Q 6 to 8 | 20 K, Q 8 to 10 | 300 K, Q 2 to 10 |
| --- | --- | --- | --- | --- | --- | --- |
| 0.0 to 1.3 | 2.9 | 88.3 | 189.8 | 152.9 | 359.2 | 475.0 |
| 1.3 to 2.6 | 13.7 | 157.5 | 247.6 | 485.3 | 766.0 | 675.9 |
| 2.6 to 4.0 | 37.3 | 275.2 | 664.3 | 1179.2 | 1625.0 | 1095.0 |
| 4.0 to 5.3 | 46.4 | 311.8 | 792.0 | 1339.4 | 1909.7 | 1000.8 |
| 5.3 to 6.6 | 20.5 | 140.0 | 360.6 | 602.5 | 829.6 | 390.8 |
| 6.6 to 7.9 | 2.1 | 14.6 | 40.5 | 64.4 | 91.1 | 30.2 |
| 7.9 to 9.2 | 6.4 | 48.9 | 122.3 | 211.0 | 296.2 | 94.2 |
| 9.2 to 10.6 | 12.3 | 83.9 | 213.7 | 358.2 | 498.1 | 142.3 |
| 10.6 to 11.9 | 20.1 | 102.8 | 283.8 | 498.9 | 677.4 | 195.3 |
| 25.1 to 26.4 | 0.3 | 2.4 | 6.5 | 10.4 | 15.2 | 2.8 |
| 26.4 to 27.7 | 0.3 | 2.2 | 5.8 | 10.3 | 14.8 | 2.5 |
| 27.7 to 29.0 | 0.6 | 3.6 | 9.7 | 17.2 | 25.0 | 4.1 |
| 29.0 to 30.4 | 3.1 | 15.5 | 40.5 | 76.5 | 107.6 | 17.7 |
| 34.3 to 35.6 | 1.9 | 7.1 | 20.9 | 40.3 | 54.5 | 9.3 |
| 35.6 to 37.0 | 0.0 | 0.1 | 0.2 | 0.4 | 0.6 | 0.1 |
| 46.2 to 47.5 | 0.0 | 0.2 | 0.6 | 0.9 | 1.4 | 0.2 |
| 47.5 to 48.8 | 0.4 | 8.9 | 18.7 | 31.3 | 51.9 | 7.7 |
| 48.8 to 50.2 | 0.3 | 5.3 | 10.4 | 18.4 | 30.3 | 4.5 |
| 50.2 to 51.5 | 0.1 | 0.9 | 1.7 | 3.1 | 5.1 | 0.8 |

These are the peaks of the mean spectrum at 20 K. A peak is a bin, 0.66 meV wide, that stands over three combined standard errors above the dip between it and any higher one. The search starts after the first bin that lies wholly above 0.1 THz, and at most the ten highest are listed.

| Energy (meV) | THz | S (fm² per meV and atom) | Standard error of S over ten batches of directions |
| --- | --- | --- | --- |
| 4.3 | 1.04 | 1.1218 | ±0.0135 |
| 9.6 | 2.31 | 0.4550 | ±0.0027 |
| 10.9 | 2.63 | 0.4698 | ±0.0058 |
| 25.4 | 6.14 | 0.0173 | ±0.0003 |
| 27.4 | 6.62 | 0.0165 | ±0.0002 |
| 29.4 | 7.10 | 0.1201 | ±0.0012 |
| 35.3 | 8.54 | 0.0408 | ±0.0005 |
| 47.8 | 11.57 | 0.0296 | ±0.0005 |

### Limits

As a test, six supercells were drawn from the harmonic phonons' own distribution of displacements, with zero-point motion. This is the rms force that the harmonic constants miss in them, as a share of the whole, at the first of 100, 300 and 600 K where it passes 40%. The test's supercell is smaller than the phonons', and has harmonic constants of its own. A large share need not shift an element's mean frequency much.

| T (K) | All atoms of ordering F3-28 | Sn | Br | Ti | Pb |
| --- | --- | --- | --- | --- | --- |
| 300 | 39% | 29% | 44% | 33% | 32% |
| 600 | 55% | 39% | 60% | 45% | 42% |

| T (K) | All atoms of ordering F3-1 | Ti | Br | Sn | Pb |
| --- | --- | --- | --- | --- | --- |
| 300 | 38% | 31% | 44% | 29% | 33% |
| 600 | 53% | 44% | 58% | 39% | 39% |

| T (K) | All atoms of ordering F3-55 | Ti | Br | Pb | Sn |
| --- | --- | --- | --- | --- | --- |
| 300 | 39% | 32% | 44% | 35% | 26% |
| 600 | 52% | 41% | 58% | 40% | 41% |

| T (K) | All atoms of ordering F3-78 | Ti | Br | Pb | Sn |
| --- | --- | --- | --- | --- | --- |
| 300 | 37% | 29% | 43% | 32% | 28% |
| 600 | 56% | 41% | 63% | 43% | 44% |

The bars cover the sampling alone. Incoherent scattering, absorption, scattering by several phonons and the modes' widths are left out, as is which Q and E an instrument can reach. With the force constants interpolated between the supercell's own wave vectors, ordering F3-28 has imaginary modes down to 0.06i THz, which are left out of any sum that meets them. At q = (−1/18, −1/18, 1/9) in the conventional cell's reciprocal axes, interpolation gives 0.06i THz, and a supercell that holds that wave vector gives 0.14 THz. So that mode is an artefact of the interpolation. With the force constants interpolated between the supercell's own wave vectors, ordering F3-1 has imaginary modes down to 0.06i THz, which are left out of any sum that meets them. At q = (−1/20, −1/20, 1/10) in the conventional cell's reciprocal axes, interpolation gives 0.06i THz, and a supercell that holds that wave vector gives 0.13 THz. So that mode is an artefact of the interpolation. With the force constants interpolated between the supercell's own wave vectors, ordering F3-55 has imaginary modes down to 0.02i THz, which are left out of any sum that meets them. They may be artefacts of that interpolation. With the force constants interpolated between the supercell's own wave vectors, ordering F3-78 has imaginary modes down to 0.03i THz, which are left out of any sum that meets them. They may be artefacts of that interpolation. In ordering F3-28 55% of the rms force at 600 K isn't harmonic, so its values at that temperature and above are rough. For Br in ordering F3-28 44% of the rms force isn't harmonic at 300 K, so that element's motion is rough from there. In ordering F3-1 53% of the rms force at 600 K isn't harmonic, so its values at that temperature and above are rough. For Br in ordering F3-1 44% of the rms force isn't harmonic at 300 K, so that element's motion is rough from there. In ordering F3-55 52% of the rms force at 600 K isn't harmonic, so its values at that temperature and above are rough. For Br in ordering F3-55 44% of the rms force isn't harmonic at 300 K, so that element's motion is rough from there. In ordering F3-78 56% of the rms force at 600 K isn't harmonic, so its values at that temperature and above are rough. For Br in ordering F3-78 43% of the rms force isn't harmonic at 300 K, so that element's motion is rough from there. No separate long-range electric term is added to the phonons, so the splitting of longitudinal from transverse optical modes is missing at Γ and rough near it.

## Powder patterns and thermal motion of polymorph F3

DFT here is VASP in r²SCAN+rVV10.

The phonons here are calculated in the learned interatomic potential that was used for the structure search.

A powder pattern is how a laboratory would recognise the phase. The lines' places follow from the cell by Bragg's law, λ = 2d sin θ, and their strengths from the structure factor F = Σ f·exp(−2π² g·U·g)·exp(2πi g·r), summed over the atoms. Here g is the reciprocal vector of length 1/d, r an atom's place, U its tensor of mean square displacements, and f its scattering strength. For X-rays f starts at the atomic number and falls with sin θ/λ, and for neutrons it's a fixed length, which doesn't grow with the atomic number. Both come from standard tables for neutral, natural atoms. The wavelength is set to λ = 1.5406 Å (copper Kα₁) throughout.

Polymorph F3 is an ensemble of orderings. Patterns were simulated for ordering F3-28 (P1, 45 atoms), ordering F3-1 (P1, 45 atoms), ordering F3-55 (P1, 45 atoms) and ordering F3-78 (P1, 45 atoms), which stand for 41%, 30%, 18% and 10% of its weight at 300 K, each for itself and for any uncalculated orderings that are assigned to it. The drawn pattern is their sum with those weights. Each is a periodic ordering, so disorder within a crystal isn't included.

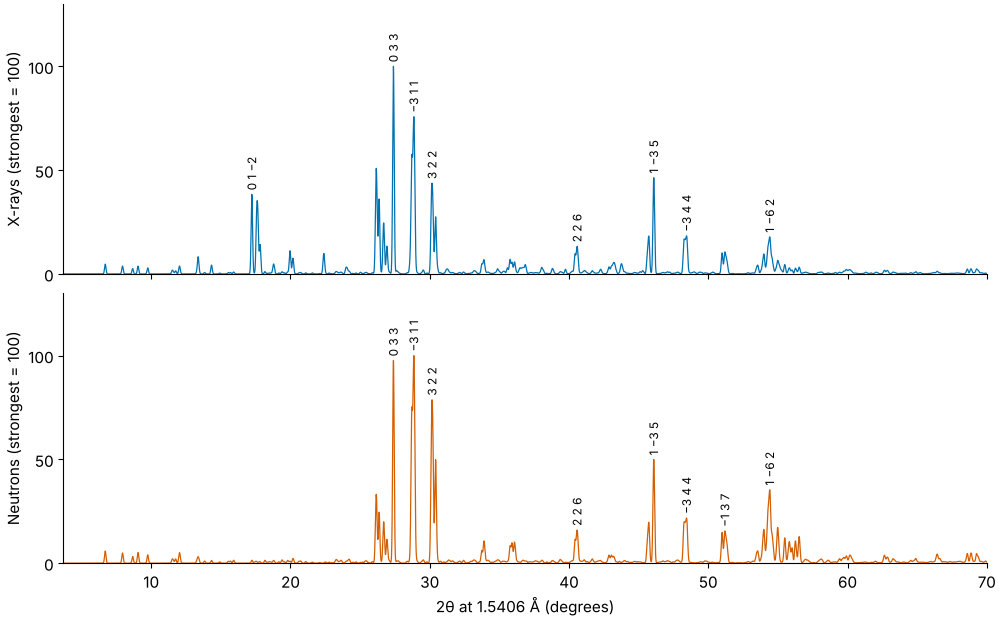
The calculated powder pattern of ordering F3-28, ordering F3-1, ordering F3-55 and ordering F3-78, added by their weights as separate crystallites, for X-rays (top) and neutrons (bottom). Lines are given a full width of 0.12°, and some strong peaks are labelled, in the conventional cell of ordering F3-28, by the reflection that adds the most at their top.

### Ordering F3-28

DFT's static cell, in P1, has a = 10.440, b = 11.481 and c = 13.906 Å, with α = 76.0°, β = 77.8° and γ = 89.5°. No thermal expansion could be calculated for it, so that cell is used, and a warm sample's lines would shift.

#### Thermal motion

An atom of mass m has U = Σ E·e·e*/(m·ω²), averaged over the mesh's wave vectors and summed over the branches, where E is a mode's energy with its zero-point part and e the atom's part of its eigenvector. These come from the learned potential's harmonic phonons, on a mesh of 8×8×6. A finite mesh misses a little of the longest waves' motion. At 300 K the distinct sites have the following, in Å², with B = 8π²U for the mean.

| Element and Wyckoff letter | x | y | z | Least U | Middle | Greatest | Mean U | B |
| --- | --- | --- | --- | --- | --- | --- | --- | --- |
| Sn a | 0.6789 | 0.3868 | 0.6799 | 0.0271 | 0.0301 | 0.0306 | 0.0293 | 2.31 |
| Br a | 0.1962 | 0.0885 | 0.4072 | 0.0324 | 0.0486 | 0.0554 | 0.0455 | 3.59 |
| Br a | 0.7886 | 0.8206 | 0.3258 | 0.0277 | 0.0486 | 0.0560 | 0.0441 | 3.48 |
| Br a | 0.5275 | 0.0058 | 0.4804 | 0.0299 | 0.0520 | 0.0641 | 0.0487 | 3.84 |
| Br a | 0.8659 | 0.9146 | 0.5664 | 0.0292 | 0.0502 | 0.0575 | 0.0456 | 3.60 |
| Br a | 0.3667 | 0.3133 | 0.5021 | 0.0322 | 0.0537 | 0.0695 | 0.0518 | 4.09 |
| Br a | 0.1887 | 0.8271 | 0.6541 | 0.0303 | 0.0508 | 0.0632 | 0.0481 | 3.80 |
| Br a | 0.4469 | 0.6584 | 0.4827 | 0.0288 | 0.0506 | 0.0633 | 0.0476 | 3.76 |
| Br a | 0.0489 | 0.1522 | 0.6610 | 0.0319 | 0.0578 | 0.0687 | 0.0528 | 4.17 |
| Br a | 0.7818 | 0.5782 | 0.5706 | 0.0292 | 0.0522 | 0.0630 | 0.0482 | 3.80 |
| Br a | 0.6989 | 0.2369 | 0.5788 | 0.0306 | 0.0530 | 0.0612 | 0.0483 | 3.81 |
| Br a | 0.7660 | 0.0805 | 0.0773 | 0.0300 | 0.0494 | 0.0612 | 0.0469 | 3.70 |
| Br a | 0.3775 | 0.0566 | 0.7558 | 0.0303 | 0.0548 | 0.0639 | 0.0497 | 3.92 |
| Sn a | 0.7616 | 0.9769 | 0.4208 | 0.0262 | 0.0295 | 0.0333 | 0.0297 | 2.34 |
| Ti a | 0.1640 | 0.2368 | 0.4969 | 0.0288 | 0.0313 | 0.0329 | 0.0310 | 2.45 |
| Ti a | 0.3464 | 0.7211 | 0.3464 | 0.0272 | 0.0296 | 0.0322 | 0.0296 | 2.34 |
| Br a | 0.8599 | 0.4189 | 0.0730 | 0.0311 | 0.0488 | 0.0564 | 0.0454 | 3.59 |
| Br a | 0.4479 | 0.1655 | 0.9999 | 0.0310 | 0.0492 | 0.0579 | 0.0460 | 3.63 |
| Br a | 0.2001 | 0.3377 | 0.1462 | 0.0300 | 0.0526 | 0.0649 | 0.0492 | 3.88 |
| Br a | 0.5187 | 0.2539 | 0.2290 | 0.0298 | 0.0499 | 0.0609 | 0.0468 | 3.70 |
| Br a | 0.0308 | 0.6421 | 0.1697 | 0.0330 | 0.0546 | 0.0681 | 0.0519 | 4.10 |
| Br a | 0.8642 | 0.1686 | 0.3123 | 0.0289 | 0.0517 | 0.0637 | 0.0481 | 3.80 |
| Br a | 0.1266 | 0.9822 | 0.1639 | 0.0283 | 0.0494 | 0.0585 | 0.0454 | 3.58 |
| Br a | 0.7101 | 0.4832 | 0.3263 | 0.0314 | 0.0511 | 0.0691 | 0.0505 | 3.99 |
| Br a | 0.4433 | 0.9033 | 0.2445 | 0.0302 | 0.0501 | 0.0666 | 0.0490 | 3.87 |
| Br a | 0.3689 | 0.5780 | 0.2519 | 0.0328 | 0.0518 | 0.0608 | 0.0485 | 3.83 |
| Br a | 0.4446 | 0.4149 | 0.7400 | 0.0295 | 0.0508 | 0.0636 | 0.0480 | 3.79 |
| Br a | 0.0472 | 0.3917 | 0.4198 | 0.0299 | 0.0532 | 0.0599 | 0.0477 | 3.76 |
| Ti a | 0.4222 | 0.3132 | 0.0900 | 0.0277 | 0.0300 | 0.0325 | 0.0300 | 2.37 |
| Ti a | 0.8279 | 0.5669 | 0.1629 | 0.0281 | 0.0308 | 0.0330 | 0.0306 | 2.42 |
| Pb a | 0.0102 | 0.0516 | 0.0178 | 0.0272 | 0.0315 | 0.0319 | 0.0302 | 2.38 |
| Br a | 0.5279 | 0.7550 | 0.7394 | 0.0336 | 0.0497 | 0.0587 | 0.0473 | 3.74 |
| Br a | 0.1192 | 0.4981 | 0.6661 | 0.0297 | 0.0491 | 0.0559 | 0.0449 | 3.55 |
| Br a | 0.8705 | 0.6676 | 0.8141 | 0.0307 | 0.0498 | 0.0627 | 0.0477 | 3.77 |
| Br a | 0.1922 | 0.5877 | 0.8943 | 0.0295 | 0.0497 | 0.0545 | 0.0446 | 3.52 |
| Br a | 0.6988 | 0.9781 | 0.8356 | 0.0330 | 0.0579 | 0.0679 | 0.0529 | 4.18 |
| Br a | 0.5206 | 0.4940 | 0.9873 | 0.0314 | 0.0526 | 0.0648 | 0.0496 | 3.91 |
| Br a | 0.7858 | 0.3209 | 0.8236 | 0.0278 | 0.0505 | 0.0577 | 0.0453 | 3.58 |
| Br a | 0.3817 | 0.8155 | 0.9952 | 0.0319 | 0.0576 | 0.0722 | 0.0539 | 4.26 |
| Br a | 0.1135 | 0.2513 | 0.9030 | 0.0302 | 0.0499 | 0.0606 | 0.0469 | 3.70 |
| Br a | 0.0316 | 0.8981 | 0.9107 | 0.0314 | 0.0519 | 0.0606 | 0.0480 | 3.79 |
| Br a | 0.1244 | 0.7431 | 0.4057 | 0.0302 | 0.0499 | 0.0682 | 0.0494 | 3.90 |
| Br a | 0.7121 | 0.7223 | 0.0855 | 0.0294 | 0.0531 | 0.0610 | 0.0478 | 3.78 |
| Ti a | 0.0929 | 0.6452 | 0.7568 | 0.0274 | 0.0292 | 0.0324 | 0.0296 | 2.34 |
| Ti a | 0.4959 | 0.9016 | 0.8309 | 0.0292 | 0.0321 | 0.0335 | 0.0316 | 2.49 |

| T (K) | Mean U of Sn | Mean U of Br | Mean U of Ti | Mean U of Pb |
| --- | --- | --- | --- | --- |
| 0 | 0.0021 | 0.0040 | 0.0028 | 0.0018 |
| 100 | 0.0101 | 0.0165 | 0.0107 | 0.0102 |
| 200 | 0.0197 | 0.0322 | 0.0205 | 0.0202 |
| 300 | 0.0295 | 0.0481 | 0.0304 | 0.0302 |
| 400 | 0.0392 | 0.0640 | 0.0404 | 0.0402 |
| 600 | 0.0588 | 0.0960 | 0.0605 | 0.0603 |
| 900 | 0.0881 | 0.1439 | 0.0906 | 0.0904 |

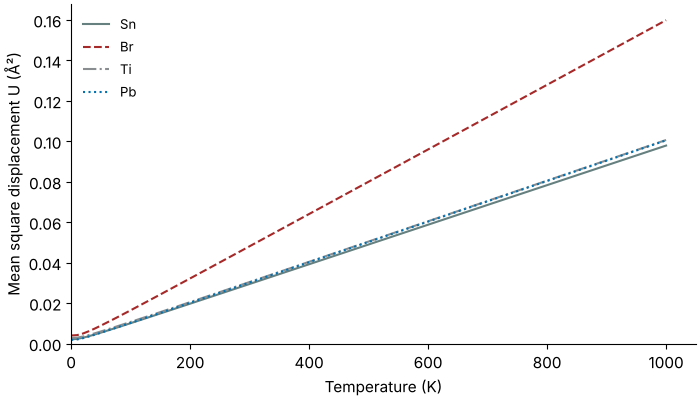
The harmonic mean square displacement along one direction in ordering F3-28, averaged over directions and over each element's atoms. What remains at 0 K is zero-point motion.

#### The strongest X-ray line, worked through

For 0 3 3, d = 3.2546 Å, so 2θ = 27.38° and sin θ/λ = 0.1536 per Å. Each element's sum is over its atoms in the calculated cell of 45, and holds their phases and thermal factors.

| Element | f (electrons) | Sum, real part | Imaginary part |
| --- | --- | --- | --- |
| Sn | 43.08 | 0.623 | 1.789 |
| Br | 29.92 | −31.033 | 9.987 |
| Ti | 17.51 | 1.717 | 5.395 |
| Pb | 73.33 | 0.245 | 0.911 |

Adding f times each sum gives |F| = 1008.5 electrons. The line's strength is |F|² times the number of equivalent reflections, 2, times the Lorentz and polarisation factor (1 + cos²2θ)/(sin²θ·cos θ) = 32.9. Neutrons have the same form without the factor 1 + cos²2θ.

#### Lines

From 2θ = 3.1° to 70°, 150 distinct reflections reach 1% of the strongest for X-rays or for neutrons. Reflections that overlap are listed apart.

| h k l | d (Å) | 2θ (°) | Equivalents | X-ray F (electrons) | X-ray strength (strongest = 100) | Neutron F (fm) | Neutron strength (strongest = 100) |
| --- | --- | --- | --- | --- | --- | --- | --- |
| 0 1 0 | 11.1300 | 7.94 | 2 | 59.6 | 4.4 | 14.9 | 5.1 |
| 1 0 0 | 10.1929 | 8.67 | 2 | 59.2 | 3.6 | 17.5 | 5.9 |
| 0 1 1 | 9.7637 | 9.05 | 2 | 64.2 | 3.9 | 17.3 | 5.4 |
| 1 0 1 | 9.0656 | 9.75 | 2 | 64.3 | 3.4 | 18.2 | 5.1 |
| 1 −1 0 | 7.6879 | 11.50 | 2 | 49.3 | 1.4 | 10.3 | 1.2 |
| 1 1 1 | 7.5217 | 11.76 | 2 | 54.4 | 1.7 | 13.6 | 2.0 |
| 1 1 0 | 7.3569 | 12.02 | 2 | 69.6 | 2.6 | 17.6 | 3.1 |
| 1 0 −1 | 7.3317 | 12.06 | 2 | 57.9 | 1.8 | 16.2 | 2.6 |
| 1 −1 1 | 6.6220 | 13.36 | 2 | 131.1 | 7.5 | 18.1 | 2.7 |
| 0 1 2 | 6.3982 | 13.83 | 2 | 49.2 | 1.0 | 15.8 | 1.9 |
| 1 0 2 | 6.1744 | 14.33 | 2 | 103.8 | 4.1 | 8.5 | 0.5 |
| 1 1 −1 | 5.6983 | 15.54 | 2 | 56.2 | 1.0 | 16.7 | 1.7 |
| 0 2 1 | 5.6465 | 15.68 | 2 | 55.0 | 0.9 | 17.3 | 1.8 |
| 0 2 0 | 5.5650 | 15.91 | 2 | 59.5 | 1.1 | 17.7 | 1.8 |
| 0 1 −2 | 5.1435 | 17.23 | 2 | 268.9 | 18.7 | 14.5 | 1.0 |
| 2 0 1 | 5.1417 | 17.23 | 2 | 268.4 | 18.6 | 13.7 | 0.9 |
| 1 2 1 | 5.0425 | 17.57 | 2 | 312.3 | 24.2 | 7.9 | 0.3 |
| −1 1 2 | 5.0182 | 17.66 | 2 | 311.0 | 23.7 | 7.9 | 0.3 |
| 1 −2 0 | 4.9777 | 17.80 | 2 | 234.4 | 13.2 | 11.9 | 0.7 |
| 0 2 2 | 4.8818 | 18.16 | 2 | 71.9 | 1.2 | 17.3 | 1.3 |
| 0 2 −1 | 4.7279 | 18.75 | 2 | 114.9 | 2.9 | 7.9 | 0.3 |
| 2 −1 0 | 4.7132 | 18.81 | 2 | 121.4 | 3.2 | 9.4 | 0.4 |
| 2 −1 1 | 4.5794 | 19.37 | 2 | 62.4 | 0.8 | 17.5 | 1.2 |
| 0 1 3 | 4.4772 | 19.81 | 2 | 57.6 | 0.6 | 17.6 | 1.2 |
| 1 1 3 | 4.4439 | 19.96 | 2 | 241.4 | 11.1 | 9.1 | 0.3 |
| 2 1 2 | 4.4017 | 20.16 | 2 | 137.7 | 3.5 | 17.6 | 1.1 |
| 1 0 3 | 4.3931 | 20.20 | 2 | 57.5 | 0.6 | 16.8 | 1.0 |
| 0 0 3 | 4.3920 | 20.20 | 2 | 139.7 | 3.6 | 17.0 | 1.1 |
| −2 1 1 | 4.3085 | 20.60 | 2 | 57.9 | 0.6 | 18.4 | 1.2 |
| 1 1 −2 | 4.2781 | 20.75 | 2 | 65.2 | 0.7 | 19.2 | 1.3 |
| 2 1 −1 | 3.9631 | 22.42 | 2 | 265.9 | 10.6 | 1.4 | 0.0 |
| 1 −1 3 | 3.8032 | 23.37 | 2 | 80.5 | 0.9 | 20.8 | 1.2 |
| 0 3 0 | 3.7100 | 23.97 | 2 | 133.9 | 2.3 | 18.1 | 0.9 |
| −2 2 1 | 3.6964 | 24.06 | 2 | 134.2 | 2.3 | 16.2 | 0.7 |
| −1 2 3 | 3.4965 | 25.45 | 2 | 80.8 | 0.7 | 21.0 | 1.0 |
| 1 2 −2 | 3.4037 | 26.16 | 2 | 529.4 | 30.4 | 95.5 | 20.3 |
| 3 0 0 | 3.3976 | 26.21 | 2 | 467.1 | 23.5 | 81.5 | 14.7 |
| 2 −1 3 | 3.3791 | 26.35 | 2 | 554.6 | 32.8 | 99.9 | 21.9 |
| 3 1 1 | 3.3371 | 26.69 | 2 | 351.7 | 12.8 | 68.2 | 9.9 |
| 1 1 −3 | 3.3333 | 26.72 | 2 | 357.0 | 13.2 | 71.7 | 11.0 |
| 2 −2 2 | 3.3110 | 26.91 | 2 | 366.4 | 13.7 | 74.2 | 11.6 |
| 0 3 3 | 3.2546 | 27.38 | 2 | 1008.5 | 100.0 | 221.6 | 100.0 |
| 1 2 4 | 3.2271 | 27.62 | 2 | 127.9 | 1.6 | 24.3 | 1.2 |
| 1 3 3 | 3.2155 | 27.72 | 2 | 73.8 | 0.5 | 22.6 | 1.0 |
| 1 −2 3 | 3.1219 | 28.57 | 2 | 166.9 | 2.5 | 21.5 | 0.9 |
| 3 −1 2 | 3.1192 | 28.60 | 2 | 167.1 | 2.5 | 21.4 | 0.9 |
| 1 3 −1 | 3.1066 | 28.71 | 2 | 763.1 | 51.8 | 194.4 | 70.3 |
| −3 1 1 | 3.0944 | 28.83 | 2 | 788.9 | 54.8 | 200.7 | 74.4 |
| 2 0 4 | 3.0872 | 28.90 | 2 | 739.8 | 48.0 | 189.7 | 66.1 |
| −1 3 3 | 2.9967 | 29.79 | 2 | 89.9 | 0.7 | 24.7 | 1.1 |
| 3 2 2 | 2.9624 | 30.14 | 2 | 626.6 | 31.4 | 184.6 | 57.8 |
| 1 0 −4 | 2.9532 | 30.24 | 2 | 600.4 | 28.7 | 178.8 | 53.9 |
| 2 −3 1 | 2.9382 | 30.40 | 2 | 583.8 | 26.8 | 173.8 | 50.5 |
| 1 −3 2 | 2.9285 | 30.50 | 2 | 154.0 | 1.9 | 30.2 | 1.5 |
| 3 −2 1 | 2.9230 | 30.56 | 2 | 173.9 | 2.4 | 32.5 | 1.8 |
| 0 4 1 | 2.8683 | 31.16 | 2 | 144.6 | 1.6 | 16.5 | 0.4 |
| −2 3 2 | 2.8590 | 31.26 | 2 | 159.2 | 1.9 | 15.6 | 0.4 |
| 1 4 1 | 2.7622 | 32.39 | 2 | 95.6 | 0.6 | 26.3 | 1.0 |
| −1 4 2 | 2.6880 | 33.31 | 2 | 132.1 | 1.1 | 22.5 | 0.7 |
| 1 4 0 | 2.6547 | 33.74 | 2 | 217.3 | 3.0 | 66.5 | 6.1 |
| 2 3 4 | 2.6525 | 33.76 | 2 | 183.7 | 2.1 | 24.9 | 0.9 |
| 0 2 5 | 2.6456 | 33.85 | 2 | 167.5 | 1.7 | 25.4 | 0.9 |
| −3 2 2 | 2.6424 | 33.90 | 2 | 222.4 | 3.1 | 64.9 | 5.7 |
| 2 1 5 | 2.6422 | 33.90 | 2 | 219.9 | 3.0 | 68.2 | 6.3 |
| 0 2 −4 | 2.5717 | 34.86 | 2 | 135.4 | 1.1 | 25.3 | 0.8 |
| 4 0 2 | 2.5709 | 34.87 | 2 | 154.0 | 1.4 | 27.8 | 1.0 |
| 2 4 2 | 2.5213 | 35.58 | 2 | 203.7 | 2.3 | 3.8 | 0.0 |
| −2 2 4 | 2.5091 | 35.76 | 2 | 203.8 | 2.3 | 4.1 | 0.0 |
| 3 3 3 | 2.5072 | 35.79 | 2 | 217.5 | 2.6 | 61.7 | 4.7 |
| −1 1 5 | 2.4977 | 35.93 | 2 | 255.5 | 3.6 | 71.5 | 6.3 |
| 2 −4 0 | 2.4889 | 36.06 | 2 | 273.1 | 4.1 | 77.8 | 7.4 |
| 2 2 −3 | 2.4610 | 36.48 | 2 | 171.4 | 1.6 | 14.6 | 0.3 |
| 4 1 0 | 2.4604 | 36.49 | 2 | 169.5 | 1.5 | 11.5 | 0.2 |
| 3 3 0 | 2.4523 | 36.61 | 2 | 210.2 | 2.3 | 14.0 | 0.2 |
| 3 0 −3 | 2.4439 | 36.74 | 2 | 220.0 | 2.5 | 14.1 | 0.2 |
| 4 1 3 | 2.4369 | 36.85 | 2 | 220.4 | 2.5 | 20.2 | 0.5 |
| 0 1 −5 | 2.4340 | 36.90 | 2 | 222.3 | 2.6 | 19.7 | 0.5 |
| 0 4 −2 | 2.3640 | 38.03 | 2 | 172.8 | 1.4 | 16.5 | 0.3 |
| 4 −2 0 | 2.3566 | 38.16 | 2 | 164.9 | 1.3 | 17.7 | 0.3 |
| 3 2 5 | 2.3193 | 38.80 | 2 | 198.6 | 1.8 | 27.4 | 0.8 |
| 1 1 6 | 2.3157 | 38.86 | 2 | 188.9 | 1.6 | 26.2 | 0.7 |
| 3 −2 4 | 2.2672 | 39.72 | 2 | 216.2 | 2.1 | 10.5 | 0.1 |
| 1 5 1 | 2.2296 | 40.42 | 2 | 487.8 | 10.0 | 115.5 | 13.2 |
| 2 2 6 | 2.2220 | 40.57 | 2 | 509.8 | 10.9 | 119.9 | 14.1 |
| −3 3 3 | 2.2195 | 40.61 | 2 | 432.3 | 7.8 | 103.0 | 10.4 |
| −1 5 3 | 2.1374 | 42.25 | 2 | 178.9 | 1.2 | 11.2 | 0.1 |
| 3 4 4 | 2.1073 | 42.88 | 2 | 253.3 | 2.4 | 49.4 | 2.2 |
| −1 2 6 | 2.0992 | 43.05 | 2 | 278.9 | 2.9 | 55.5 | 2.7 |
| 1 5 4 | 2.0953 | 43.14 | 2 | 237.0 | 2.0 | 14.2 | 0.2 |
| −2 5 1 | 2.0942 | 43.16 | 2 | 291.8 | 3.1 | 58.2 | 3.0 |
| −1 4 5 | 2.0901 | 43.25 | 2 | 249.9 | 2.3 | 15.9 | 0.2 |
| 1 3 −4 | 2.0862 | 43.34 | 2 | 192.9 | 1.3 | 16.2 | 0.2 |
| 5 0 1 | 2.0838 | 43.39 | 2 | 182.3 | 1.2 | 18.1 | 0.3 |
| 4 0 5 | 2.0688 | 43.72 | 2 | 210.7 | 1.6 | 3.6 | 0.0 |
| 2 −1 6 | 2.0680 | 43.74 | 2 | 210.5 | 1.6 | 3.5 | 0.0 |
| 2 −4 3 | 2.0669 | 43.76 | 2 | 227.4 | 1.8 | 10.8 | 0.1 |
| 4 −3 2 | 2.0643 | 43.82 | 2 | 235.1 | 1.9 | 11.2 | 0.1 |
| 1 4 6 | 2.0011 | 45.28 | 2 | 201.2 | 1.3 | 16.7 | 0.2 |
| 4 2 −2 | 1.9816 | 45.75 | 2 | 898.4 | 25.8 | 188.6 | 28.3 |
| 1 −3 5 | 1.9687 | 46.07 | 2 | 903.6 | 25.7 | 189.8 | 28.4 |
| 5 −1 3 | 1.9672 | 46.11 | 2 | 893.7 | 25.1 | 187.5 | 27.6 |
| 1 6 2 | 1.8851 | 48.24 | 2 | 704.2 | 14.1 | 154.3 | 17.3 |
| 2 3 7 | 1.8804 | 48.37 | 2 | 683.7 | 13.2 | 150.2 | 16.3 |
| −3 4 4 | 1.8773 | 48.45 | 2 | 727.4 | 14.8 | 160.7 | 18.6 |
| 3 −5 1 | 1.8583 | 48.98 | 2 | 211.1 | 1.2 | 7.5 | 0.0 |
| 3 5 5 | 1.7895 | 50.99 | 2 | 634.4 | 10.1 | 150.1 | 14.9 |
| −1 3 7 | 1.7831 | 51.19 | 2 | 610.3 | 9.2 | 143.8 | 13.6 |
| −2 6 2 | 1.7801 | 51.28 | 2 | 599.7 | 8.9 | 140.6 | 13.0 |
| 2 3 −5 | 1.7096 | 53.56 | 2 | 314.2 | 2.2 | 67.9 | 2.8 |
| 6 1 1 | 1.7091 | 53.58 | 2 | 383.0 | 3.3 | 87.5 | 4.7 |
| 2 4 −4 | 1.7018 | 53.83 | 2 | 226.2 | 1.1 | 53.7 | 1.8 |
| 6 0 0 | 1.6988 | 53.93 | 2 | 227.6 | 1.1 | 57.9 | 2.0 |
| 4 −3 5 | 1.6973 | 53.98 | 2 | 276.6 | 1.7 | 59.6 | 2.1 |
| 4 5 1 | 1.6962 | 54.02 | 2 | 623.0 | 8.5 | 169.5 | 17.3 |
| 4 −2 6 | 1.6895 | 54.25 | 2 | 221.0 | 1.1 | 51.7 | 1.6 |
| −4 1 5 | 1.6888 | 54.27 | 2 | 630.0 | 8.6 | 170.8 | 17.5 |
| 5 2 6 | 1.6869 | 54.34 | 2 | 618.4 | 8.3 | 167.6 | 16.8 |
| 1 −6 2 | 1.6848 | 54.41 | 2 | 628.5 | 8.5 | 171.6 | 17.6 |
| 1 0 8 | 1.6842 | 54.43 | 2 | 629.7 | 8.5 | 170.4 | 17.3 |
| 3 6 3 | 1.6808 | 54.55 | 2 | 250.1 | 1.3 | 24.1 | 0.3 |
| 5 −4 0 | 1.6802 | 54.58 | 2 | 624.3 | 8.3 | 170.2 | 17.2 |
| −3 3 6 | 1.6727 | 54.84 | 2 | 249.1 | 1.3 | 24.3 | 0.3 |
| 6 2 2 | 1.6685 | 54.99 | 2 | 439.6 | 4.1 | 139.7 | 11.4 |
| 2 2 −6 | 1.6667 | 55.06 | 2 | 481.8 | 4.9 | 152.6 | 13.6 |
| 4 −4 4 | 1.6555 | 55.46 | 2 | 500.7 | 5.2 | 157.7 | 14.4 |
| 2 5 −3 | 1.6454 | 55.83 | 2 | 372.6 | 2.8 | 139.0 | 11.0 |
| −6 1 1 | 1.6404 | 56.02 | 2 | 329.7 | 2.2 | 126.7 | 9.1 |
| 4 −1 7 | 1.6340 | 56.25 | 2 | 378.3 | 2.9 | 143.8 | 11.7 |
| 0 6 6 | 1.6273 | 56.51 | 2 | 407.0 | 3.3 | 163.6 | 15.0 |
| 1 7 3 | 1.6167 | 56.91 | 2 | 139.6 | 0.4 | 46.2 | 1.2 |
| 2 4 8 | 1.6136 | 57.03 | 2 | 144.1 | 0.4 | 47.1 | 1.2 |
| −3 5 5 | 1.6107 | 57.14 | 2 | 121.0 | 0.3 | 43.8 | 1.1 |
| 6 3 3 | 1.5871 | 58.07 | 2 | 127.5 | 0.3 | 51.9 | 1.4 |
| 2 1 −7 | 1.5835 | 58.22 | 2 | 140.7 | 0.4 | 50.6 | 1.4 |
| 4 −5 3 | 1.5740 | 58.60 | 2 | 144.1 | 0.4 | 49.9 | 1.3 |
| 2 6 −2 | 1.5533 | 59.46 | 2 | 150.2 | 0.4 | 54.0 | 1.5 |
| −6 2 2 | 1.5472 | 59.72 | 2 | 191.5 | 0.6 | 67.0 | 2.3 |
| 3 6 6 | 1.5424 | 59.92 | 2 | 171.7 | 0.5 | 64.9 | 2.2 |
| −1 4 8 | 1.5374 | 60.14 | 2 | 195.9 | 0.7 | 72.2 | 2.7 |
| −2 7 3 | 1.5355 | 60.22 | 2 | 213.1 | 0.8 | 78.0 | 3.1 |
| 6 4 4 | 1.4812 | 62.67 | 2 | 380.1 | 2.3 | 103.9 | 5.2 |
| 2 0 −8 | 1.4766 | 62.89 | 2 | 314.5 | 1.5 | 86.5 | 3.6 |
| 4 −6 2 | 1.4691 | 63.25 | 2 | 280.1 | 1.2 | 78.4 | 2.9 |
| −6 3 3 | 1.4362 | 64.87 | 2 | 209.4 | 0.6 | 47.8 | 1.0 |
| 1 8 4 | 1.4075 | 66.36 | 2 | 233.8 | 0.8 | 84.2 | 3.1 |
| 2 5 9 | 1.4053 | 66.48 | 2 | 245.6 | 0.8 | 88.5 | 3.5 |
| −3 6 6 | 1.4028 | 66.61 | 2 | 207.6 | 0.6 | 76.8 | 2.6 |
| 6 5 5 | 1.3664 | 68.63 | 2 | 443.2 | 2.5 | 109.0 | 5.0 |
| −2 1 9 | 1.3615 | 68.91 | 2 | 485.7 | 3.0 | 121.9 | 6.2 |
| 4 −7 1 | 1.3557 | 69.25 | 2 | 506.9 | 3.3 | 125.9 | 6.6 |

### Ordering F3-1

DFT's static cell, in P1, has a = 10.439, b = 11.468 and c = 13.921 Å, with α = 76.0°, β = 77.8° and γ = 89.3°. No thermal expansion could be calculated for it, so that cell is used, and a warm sample's lines would shift.

#### Thermal motion

An atom of mass m has U = Σ E·e·e*/(m·ω²), averaged over the mesh's wave vectors and summed over the branches, where E is a mode's energy with its zero-point part and e the atom's part of its eigenvector. These come from the learned potential's harmonic phonons, on a mesh of 8×8×6. A finite mesh misses a little of the longest waves' motion. At 300 K the distinct sites have the following, in Å², with B = 8π²U for the mean.

| Element and Wyckoff letter | x | y | z | Least U | Middle | Greatest | Mean U | B |
| --- | --- | --- | --- | --- | --- | --- | --- | --- |
| Ti a | 0.6790 | 0.3881 | 0.6803 | 0.0271 | 0.0296 | 0.0311 | 0.0293 | 2.31 |
| Ti a | 0.7573 | 0.9781 | 0.4230 | 0.0283 | 0.0305 | 0.0331 | 0.0306 | 2.42 |
| Ti a | 0.1631 | 0.2347 | 0.4974 | 0.0285 | 0.0313 | 0.0319 | 0.0305 | 2.41 |
| Ti a | 0.4242 | 0.3118 | 0.0900 | 0.0275 | 0.0301 | 0.0331 | 0.0302 | 2.39 |
| Ti a | 0.0934 | 0.6449 | 0.7559 | 0.0275 | 0.0293 | 0.0329 | 0.0299 | 2.36 |
| Ti a | 0.4976 | 0.9029 | 0.8281 | 0.0283 | 0.0314 | 0.0326 | 0.0308 | 2.43 |
| Br a | 0.1951 | 0.0866 | 0.4075 | 0.0321 | 0.0497 | 0.0580 | 0.0466 | 3.68 |
| Br a | 0.7822 | 0.8310 | 0.3320 | 0.0311 | 0.0504 | 0.0598 | 0.0471 | 3.72 |
| Br a | 0.5356 | 0.0036 | 0.4800 | 0.0308 | 0.0517 | 0.0673 | 0.0499 | 3.94 |
| Br a | 0.8542 | 0.9180 | 0.5617 | 0.0305 | 0.0504 | 0.0606 | 0.0472 | 3.73 |
| Br a | 0.3661 | 0.3104 | 0.5031 | 0.0319 | 0.0556 | 0.0686 | 0.0521 | 4.11 |
| Br a | 0.1874 | 0.8273 | 0.6534 | 0.0304 | 0.0482 | 0.0644 | 0.0477 | 3.76 |
| Br a | 0.4534 | 0.6534 | 0.4924 | 0.0271 | 0.0474 | 0.0557 | 0.0434 | 3.42 |
| Br a | 0.0470 | 0.1495 | 0.6608 | 0.0312 | 0.0556 | 0.0681 | 0.0516 | 4.08 |
| Br a | 0.7760 | 0.5703 | 0.5791 | 0.0303 | 0.0508 | 0.0646 | 0.0486 | 3.84 |
| Br a | 0.7029 | 0.2451 | 0.5856 | 0.0318 | 0.0503 | 0.0586 | 0.0469 | 3.70 |
| Br a | 0.7695 | 0.0844 | 0.0755 | 0.0301 | 0.0534 | 0.0547 | 0.0461 | 3.64 |
| Br a | 0.3803 | 0.0574 | 0.7508 | 0.0294 | 0.0537 | 0.0629 | 0.0487 | 3.84 |
| Br a | 0.8702 | 0.4124 | 0.0643 | 0.0300 | 0.0481 | 0.0531 | 0.0437 | 3.45 |
| Br a | 0.4514 | 0.1644 | 0.9992 | 0.0297 | 0.0496 | 0.0567 | 0.0454 | 3.58 |
| Br a | 0.2022 | 0.3342 | 0.1477 | 0.0306 | 0.0531 | 0.0656 | 0.0498 | 3.93 |
| Br a | 0.5239 | 0.2550 | 0.2274 | 0.0306 | 0.0502 | 0.0571 | 0.0460 | 3.63 |
| Br a | 0.0423 | 0.6522 | 0.1670 | 0.0310 | 0.0586 | 0.0674 | 0.0523 | 4.13 |
| Br a | 0.8554 | 0.1590 | 0.3210 | 0.0318 | 0.0541 | 0.0663 | 0.0508 | 4.01 |
| Br a | 0.1274 | 0.9853 | 0.1633 | 0.0286 | 0.0502 | 0.0546 | 0.0444 | 3.51 |
| Br a | 0.7115 | 0.4769 | 0.3346 | 0.0305 | 0.0555 | 0.0680 | 0.0513 | 4.05 |
| Br a | 0.4446 | 0.9123 | 0.2414 | 0.0295 | 0.0479 | 0.0569 | 0.0447 | 3.53 |
| Br a | 0.3617 | 0.5706 | 0.2486 | 0.0298 | 0.0495 | 0.0577 | 0.0457 | 3.61 |
| Br a | 0.4566 | 0.4108 | 0.7380 | 0.0304 | 0.0514 | 0.0664 | 0.0494 | 3.90 |
| Br a | 0.0458 | 0.3894 | 0.4204 | 0.0296 | 0.0534 | 0.0628 | 0.0486 | 3.84 |
| Br a | 0.5295 | 0.7535 | 0.7395 | 0.0330 | 0.0497 | 0.0583 | 0.0470 | 3.71 |
| Br a | 0.1179 | 0.4970 | 0.6657 | 0.0292 | 0.0484 | 0.0575 | 0.0450 | 3.56 |
| Br a | 0.8713 | 0.6676 | 0.8147 | 0.0316 | 0.0512 | 0.0644 | 0.0491 | 3.88 |
| Br a | 0.1962 | 0.5879 | 0.8913 | 0.0300 | 0.0499 | 0.0563 | 0.0454 | 3.59 |
| Br a | 0.7004 | 0.9791 | 0.8330 | 0.0324 | 0.0546 | 0.0659 | 0.0510 | 4.02 |
| Br a | 0.5187 | 0.4941 | 0.9877 | 0.0310 | 0.0535 | 0.0663 | 0.0503 | 3.97 |
| Br a | 0.7789 | 0.3254 | 0.8168 | 0.0285 | 0.0520 | 0.0630 | 0.0478 | 3.78 |
| Br a | 0.3818 | 0.8200 | 0.9924 | 0.0312 | 0.0562 | 0.0689 | 0.0521 | 4.11 |
| Br a | 0.1183 | 0.2491 | 0.8998 | 0.0298 | 0.0523 | 0.0584 | 0.0469 | 3.70 |
| Br a | 0.0291 | 0.8980 | 0.9090 | 0.0299 | 0.0524 | 0.0587 | 0.0470 | 3.71 |
| Br a | 0.1099 | 0.7477 | 0.4110 | 0.0290 | 0.0454 | 0.0600 | 0.0448 | 3.54 |
| Br a | 0.6979 | 0.7269 | 0.0839 | 0.0282 | 0.0528 | 0.0639 | 0.0483 | 3.82 |
| Sn a | 0.3442 | 0.7197 | 0.3503 | 0.0264 | 0.0294 | 0.0308 | 0.0289 | 2.28 |
| Sn a | 0.8305 | 0.5674 | 0.1605 | 0.0280 | 0.0304 | 0.0329 | 0.0304 | 2.40 |
| Pb a | 0.0126 | 0.0512 | 0.0162 | 0.0275 | 0.0299 | 0.0318 | 0.0297 | 2.35 |

| T (K) | Mean U of Ti | Mean U of Br | Mean U of Sn | Mean U of Pb |
| --- | --- | --- | --- | --- |
| 0 | 0.0027 | 0.0040 | 0.0021 | 0.0018 |
| 100 | 0.0106 | 0.0164 | 0.0101 | 0.0101 |
| 200 | 0.0204 | 0.0320 | 0.0198 | 0.0199 |
| 300 | 0.0302 | 0.0478 | 0.0296 | 0.0297 |
| 400 | 0.0401 | 0.0637 | 0.0394 | 0.0396 |
| 600 | 0.0600 | 0.0954 | 0.0591 | 0.0594 |
| 900 | 0.0900 | 0.1431 | 0.0886 | 0.0890 |

#### The strongest X-ray line, worked through

For 0 3 3, d = 3.2526 Å, so 2θ = 27.40° and sin θ/λ = 0.1537 per Å. Each element's sum is over its atoms in the calculated cell of 45, and holds their phases and thermal factors.

| Element | f (electrons) | Sum, real part | Imaginary part |
| --- | --- | --- | --- |
| Ti | 17.51 | 1.721 | 5.402 |
| Br | 29.91 | −31.056 | 9.957 |
| Sn | 43.08 | 0.617 | 1.782 |
| Pb | 73.32 | 0.280 | 0.904 |

Adding f times each sum gives |F| = 1006.1 electrons. The line's strength is |F|² times the number of equivalent reflections, 2, times the Lorentz and polarisation factor (1 + cos²2θ)/(sin²θ·cos θ) = 32.8. Neutrons have the same form without the factor 1 + cos²2θ.

#### Lines

From 2θ = 3.1° to 70°, 154 distinct reflections reach 1% of the strongest for X-rays or for neutrons. These are the 150 strongest. Reflections that overlap are listed apart.

| h k l | d (Å) | 2θ (°) | Equivalents | X-ray F (electrons) | X-ray strength (strongest = 100) | Neutron F (fm) | Neutron strength (strongest = 100) |
| --- | --- | --- | --- | --- | --- | --- | --- |
| 0 0 1 | 13.1923 | 6.69 | 2 | 66.5 | 7.8 | 19.0 | 11.8 |
| 0 1 0 | 11.1191 | 7.94 | 2 | 29.7 | 1.1 | 8.7 | 1.8 |
| 1 0 0 | 10.1936 | 8.67 | 2 | 48.2 | 2.4 | 10.2 | 2.0 |
| 0 1 1 | 9.7577 | 9.06 | 2 | 59.7 | 3.4 | 16.3 | 4.8 |
| 1 0 1 | 9.0664 | 9.75 | 2 | 63.3 | 3.3 | 17.2 | 4.6 |
| 0 1 −1 | 7.6325 | 11.58 | 2 | 39.9 | 0.9 | 12.9 | 1.8 |
| 1 1 0 | 7.3633 | 12.01 | 2 | 67.6 | 2.5 | 16.9 | 2.9 |
| 1 0 −1 | 7.3375 | 12.05 | 2 | 65.4 | 2.3 | 17.0 | 2.9 |
| −1 1 1 | 6.6521 | 13.30 | 2 | 62.8 | 1.7 | 18.2 | 2.8 |
| 1 −1 1 | 6.6150 | 13.37 | 2 | 103.0 | 4.6 | 13.2 | 1.4 |
| 1 0 2 | 6.1781 | 14.32 | 2 | 140.7 | 7.5 | 17.8 | 2.3 |
| 1 1 2 | 5.9384 | 14.91 | 2 | 36.0 | 0.5 | 12.5 | 1.0 |
| 0 2 0 | 5.5596 | 15.93 | 2 | 59.2 | 1.1 | 16.3 | 1.5 |
| 0 1 −2 | 5.1479 | 17.21 | 2 | 257.6 | 17.3 | 7.9 | 0.3 |
| 2 0 1 | 5.1412 | 17.23 | 2 | 262.9 | 17.9 | 7.2 | 0.3 |
| 1 2 1 | 5.0430 | 17.57 | 2 | 313.5 | 24.5 | 8.2 | 0.3 |
| −1 1 2 | 5.0183 | 17.66 | 2 | 312.3 | 24.1 | 8.0 | 0.3 |
| 1 −2 0 | 4.9683 | 17.84 | 2 | 234.0 | 13.2 | 7.5 | 0.3 |
| 0 2 2 | 4.8789 | 18.17 | 2 | 74.8 | 1.3 | 19.0 | 1.6 |
| 1 2 0 | 4.7979 | 18.48 | 2 | 56.4 | 0.7 | 17.7 | 1.4 |
| 0 2 −1 | 4.7265 | 18.76 | 2 | 150.7 | 4.9 | 20.7 | 1.8 |
| 2 −1 0 | 4.7078 | 18.83 | 2 | 152.3 | 5.0 | 21.1 | 1.9 |
| 1 2 2 | 4.6279 | 19.16 | 2 | 61.6 | 0.8 | 18.5 | 1.4 |
| 2 −1 1 | 4.5745 | 19.39 | 2 | 52.2 | 0.6 | 16.7 | 1.1 |
| 2 1 0 | 4.5621 | 19.44 | 2 | 64.8 | 0.8 | 18.2 | 1.3 |
| 0 1 3 | 4.4808 | 19.80 | 2 | 62.1 | 0.8 | 16.6 | 1.1 |
| 1 1 3 | 4.4477 | 19.95 | 2 | 227.9 | 10.0 | 5.2 | 0.1 |
| 2 1 2 | 4.4043 | 20.15 | 2 | 123.7 | 2.9 | 10.5 | 0.4 |
| 0 0 3 | 4.3974 | 20.18 | 2 | 126.6 | 3.0 | 9.2 | 0.3 |
| 1 1 −2 | 4.2836 | 20.72 | 2 | 70.4 | 0.9 | 18.8 | 1.2 |
| 2 1 −1 | 3.9673 | 22.39 | 2 | 264.8 | 10.6 | 1.6 | 0.0 |
| 1 −1 3 | 3.8049 | 23.36 | 2 | 63.2 | 0.6 | 19.4 | 1.0 |
| 0 3 0 | 3.7064 | 23.99 | 2 | 110.6 | 1.6 | 11.7 | 0.4 |
| −2 2 1 | 3.6908 | 24.09 | 2 | 115.7 | 1.7 | 9.6 | 0.2 |
| 2 0 −2 | 3.6688 | 24.24 | 2 | 83.9 | 0.9 | 21.5 | 1.2 |
| −1 3 1 | 3.5539 | 25.04 | 2 | 121.3 | 1.8 | 16.1 | 0.6 |
| −1 2 3 | 3.4954 | 25.46 | 2 | 79.6 | 0.7 | 22.3 | 1.2 |
| 1 2 −2 | 3.4068 | 26.14 | 2 | 515.0 | 29.0 | 90.7 | 18.4 |
| 2 2 3 | 3.4045 | 26.15 | 2 | 136.4 | 2.0 | 19.0 | 0.8 |
| 3 0 0 | 3.3979 | 26.21 | 2 | 448.9 | 21.9 | 76.2 | 12.9 |
| 0 1 4 | 3.3962 | 26.22 | 2 | 125.8 | 1.7 | 16.6 | 0.6 |
| 2 −1 3 | 3.3786 | 26.36 | 2 | 548.2 | 32.2 | 98.1 | 21.2 |
| 3 1 1 | 3.3389 | 26.68 | 2 | 371.5 | 14.4 | 74.7 | 12.0 |
| 1 1 −3 | 3.3377 | 26.69 | 2 | 385.7 | 15.5 | 79.4 | 13.5 |
| 2 −2 2 | 3.3075 | 26.94 | 2 | 397.0 | 16.1 | 82.8 | 14.4 |
| 0 3 3 | 3.2526 | 27.40 | 2 | 1006.1 | 100.0 | 221.4 | 100.0 |
| 1 −2 3 | 3.1219 | 28.57 | 2 | 156.0 | 2.2 | 17.3 | 0.6 |
| 3 −1 2 | 3.1170 | 28.62 | 2 | 150.2 | 2.0 | 19.3 | 0.7 |
| 1 3 −1 | 3.1075 | 28.71 | 2 | 758.7 | 51.5 | 192.5 | 69.2 |
| −3 1 1 | 3.0930 | 28.84 | 2 | 782.0 | 54.2 | 197.6 | 72.3 |
| 2 0 4 | 3.0891 | 28.88 | 2 | 725.8 | 46.5 | 185.5 | 63.5 |
| 1 −1 4 | 3.0230 | 29.52 | 2 | 131.2 | 1.5 | 19.1 | 0.6 |
| 3 0 3 | 3.0221 | 29.53 | 2 | 131.9 | 1.5 | 19.4 | 0.7 |
| 3 2 2 | 2.9644 | 30.12 | 2 | 639.7 | 33.0 | 189.2 | 61.0 |
| 1 0 −4 | 2.9569 | 30.20 | 2 | 612.7 | 30.1 | 182.3 | 56.4 |
| 2 −3 1 | 2.9332 | 30.45 | 2 | 586.0 | 27.1 | 175.5 | 51.5 |
| 1 −3 2 | 2.9262 | 30.53 | 2 | 117.4 | 1.1 | 23.6 | 0.9 |
| 3 −2 1 | 2.9189 | 30.60 | 2 | 135.7 | 1.4 | 24.3 | 1.0 |
| 0 4 1 | 2.8650 | 31.19 | 2 | 134.1 | 1.3 | 16.6 | 0.4 |
| −2 3 2 | 2.8547 | 31.31 | 2 | 149.1 | 1.7 | 13.7 | 0.3 |
| 1 4 0 | 2.6540 | 33.74 | 2 | 187.8 | 2.2 | 51.8 | 3.7 |
| 2 3 4 | 2.6537 | 33.75 | 2 | 167.4 | 1.8 | 19.8 | 0.5 |
| 0 2 5 | 2.6473 | 33.83 | 2 | 148.2 | 1.4 | 20.8 | 0.6 |
| 2 1 5 | 2.6445 | 33.87 | 2 | 195.2 | 2.4 | 54.9 | 4.1 |
| −3 2 2 | 2.6402 | 33.93 | 2 | 188.6 | 2.2 | 49.3 | 3.3 |
| 3 −3 0 | 2.5581 | 35.05 | 2 | 149.8 | 1.3 | 24.6 | 0.8 |
| 0 3 −3 | 2.5442 | 35.25 | 2 | 153.4 | 1.4 | 25.6 | 0.8 |
| 4 −1 1 | 2.5367 | 35.35 | 2 | 177.6 | 1.8 | 31.0 | 1.2 |
| 2 4 2 | 2.5215 | 35.58 | 2 | 209.7 | 2.5 | 2.5 | 0.0 |
| −2 2 4 | 2.5091 | 35.76 | 2 | 208.5 | 2.4 | 3.2 | 0.0 |
| 3 3 3 | 2.5087 | 35.76 | 2 | 249.3 | 3.5 | 74.6 | 6.9 |
| −1 1 5 | 2.5001 | 35.89 | 2 | 290.5 | 4.7 | 85.6 | 9.0 |
| 2 −4 0 | 2.4841 | 36.13 | 2 | 322.0 | 5.6 | 95.0 | 11.0 |
| 1 3 5 | 2.4825 | 36.15 | 2 | 137.9 | 1.0 | 22.0 | 0.6 |
| 2 2 −3 | 2.4640 | 36.43 | 2 | 168.4 | 1.5 | 14.7 | 0.3 |
| 4 1 0 | 2.4619 | 36.47 | 2 | 168.0 | 1.5 | 11.0 | 0.1 |
| 3 3 0 | 2.4544 | 36.58 | 2 | 211.0 | 2.4 | 16.1 | 0.3 |
| 3 0 −3 | 2.4458 | 36.71 | 2 | 216.8 | 2.5 | 13.5 | 0.2 |
| 4 1 3 | 2.4378 | 36.84 | 2 | 203.3 | 2.2 | 10.3 | 0.1 |
| 0 1 −5 | 2.4369 | 36.85 | 2 | 196.2 | 2.0 | 12.2 | 0.2 |
| 0 4 −2 | 2.3633 | 38.05 | 2 | 160.4 | 1.2 | 7.7 | 0.1 |
| 4 −2 0 | 2.3539 | 38.20 | 2 | 173.5 | 1.4 | 10.7 | 0.1 |
| 3 2 5 | 2.3210 | 38.77 | 2 | 189.0 | 1.7 | 23.1 | 0.6 |
| 1 1 6 | 2.3182 | 38.82 | 2 | 174.4 | 1.4 | 20.3 | 0.4 |
| 3 −2 4 | 2.2662 | 39.74 | 2 | 213.2 | 2.0 | 2.2 | 0.0 |
| 1 5 1 | 2.2284 | 40.45 | 2 | 441.8 | 8.3 | 100.7 | 10.1 |
| 2 2 6 | 2.2239 | 40.53 | 2 | 471.7 | 9.4 | 107.3 | 11.4 |
| −3 3 3 | 2.2174 | 40.66 | 2 | 387.9 | 6.3 | 89.4 | 7.8 |
| 4 3 2 | 2.1672 | 41.64 | 2 | 166.1 | 1.1 | 31.0 | 0.9 |
| 2 0 −5 | 2.1608 | 41.77 | 2 | 171.6 | 1.2 | 32.4 | 1.0 |
| −1 5 3 | 2.1343 | 42.31 | 2 | 181.9 | 1.3 | 5.9 | 0.0 |
| 3 4 4 | 2.1082 | 42.86 | 2 | 305.5 | 3.5 | 68.4 | 4.2 |
| −1 2 6 | 2.1007 | 43.02 | 2 | 330.2 | 4.0 | 74.4 | 4.9 |
| 1 5 4 | 2.0944 | 43.16 | 2 | 236.7 | 2.1 | 13.6 | 0.2 |
| −2 5 1 | 2.0903 | 43.25 | 2 | 341.3 | 4.3 | 77.1 | 5.2 |
| −1 4 5 | 2.0890 | 43.28 | 2 | 248.6 | 2.3 | 15.8 | 0.2 |
| 1 3 −4 | 2.0881 | 43.30 | 2 | 178.6 | 1.2 | 4.8 | 0.0 |
| 2 −1 6 | 2.0694 | 43.71 | 2 | 225.1 | 1.8 | 7.6 | 0.1 |
| 4 0 5 | 2.0693 | 43.71 | 2 | 218.7 | 1.7 | 7.3 | 0.0 |
| 2 −4 3 | 2.0650 | 43.81 | 2 | 220.9 | 1.7 | 7.2 | 0.0 |
| 4 −3 2 | 2.0614 | 43.89 | 2 | 219.0 | 1.7 | 6.3 | 0.0 |
| 4 2 −2 | 1.9837 | 45.70 | 2 | 898.8 | 26.0 | 188.5 | 28.4 |
| 1 −3 5 | 1.9694 | 46.05 | 2 | 904.4 | 25.9 | 190.0 | 28.5 |
| 5 −1 3 | 1.9662 | 46.13 | 2 | 892.1 | 25.1 | 187.1 | 27.6 |
| 1 6 2 | 1.8838 | 48.27 | 2 | 712.0 | 14.4 | 154.4 | 17.4 |
| 2 3 7 | 1.8817 | 48.33 | 2 | 688.4 | 13.5 | 148.7 | 16.1 |
| −3 4 4 | 1.8754 | 48.50 | 2 | 734.8 | 15.2 | 159.9 | 18.5 |
| 3 5 5 | 1.7900 | 50.98 | 2 | 631.8 | 10.0 | 151.4 | 15.2 |
| −1 3 7 | 1.7839 | 51.16 | 2 | 605.5 | 9.1 | 143.9 | 13.7 |
| −2 6 2 | 1.7769 | 51.38 | 2 | 590.9 | 8.6 | 139.4 | 12.8 |
| 2 3 −5 | 1.7116 | 53.49 | 2 | 307.3 | 2.1 | 66.0 | 2.7 |
| 6 1 1 | 1.7097 | 53.56 | 2 | 381.0 | 3.3 | 86.4 | 4.6 |
| 2 4 −4 | 1.7034 | 53.77 | 2 | 243.3 | 1.3 | 60.3 | 2.2 |
| 6 0 0 | 1.6989 | 53.92 | 2 | 250.5 | 1.4 | 64.8 | 2.5 |
| 4 5 1 | 1.6973 | 53.98 | 2 | 621.2 | 8.5 | 168.2 | 17.1 |
| 4 −3 5 | 1.6963 | 54.01 | 2 | 259.9 | 1.5 | 53.0 | 1.7 |
| −4 1 5 | 1.6898 | 54.24 | 2 | 627.8 | 8.6 | 171.3 | 17.6 |
| 4 −2 6 | 1.6893 | 54.26 | 2 | 234.2 | 1.2 | 56.7 | 1.9 |
| 5 2 6 | 1.6879 | 54.31 | 2 | 616.5 | 8.3 | 166.5 | 16.6 |
| 1 0 8 | 1.6861 | 54.37 | 2 | 629.9 | 8.6 | 170.7 | 17.5 |
| 1 −6 2 | 1.6832 | 54.47 | 2 | 626.1 | 8.5 | 171.1 | 17.5 |
| 3 6 3 | 1.6810 | 54.55 | 2 | 253.2 | 1.4 | 24.7 | 0.4 |
| 5 −4 0 | 1.6775 | 54.67 | 2 | 619.2 | 8.2 | 169.9 | 17.1 |
| −3 3 6 | 1.6728 | 54.84 | 2 | 248.8 | 1.3 | 24.1 | 0.3 |
| 6 2 2 | 1.6694 | 54.96 | 2 | 429.6 | 3.9 | 136.7 | 11.0 |
| 2 2 −6 | 1.6688 | 54.98 | 2 | 471.3 | 4.7 | 148.5 | 13.0 |
| 6 1 4 | 1.6652 | 55.11 | 2 | 221.2 | 1.0 | 17.3 | 0.2 |
| 4 −4 4 | 1.6537 | 55.52 | 2 | 500.3 | 5.2 | 156.6 | 14.2 |
| 2 5 −3 | 1.6464 | 55.79 | 2 | 376.9 | 2.9 | 141.7 | 11.5 |
| −6 1 1 | 1.6400 | 56.03 | 2 | 328.7 | 2.2 | 126.5 | 9.1 |
| 4 −1 7 | 1.6345 | 56.23 | 2 | 393.9 | 3.1 | 148.9 | 12.6 |
| 0 6 6 | 1.6263 | 56.54 | 2 | 407.6 | 3.3 | 164.0 | 15.1 |
| 2 6 −2 | 1.5537 | 59.44 | 2 | 183.2 | 0.6 | 66.8 | 2.3 |
| −6 2 2 | 1.5465 | 59.75 | 2 | 229.4 | 0.9 | 82.3 | 3.5 |
| 4 0 8 | 1.5445 | 59.83 | 2 | 135.3 | 0.3 | 51.1 | 1.3 |
| 3 6 6 | 1.5426 | 59.91 | 2 | 186.3 | 0.6 | 69.8 | 2.5 |
| −1 4 8 | 1.5378 | 60.12 | 2 | 207.6 | 0.7 | 76.7 | 3.0 |
| −2 7 3 | 1.5329 | 60.33 | 2 | 232.8 | 0.9 | 84.7 | 3.7 |
| 6 4 4 | 1.4822 | 62.62 | 2 | 349.9 | 1.9 | 92.1 | 4.1 |
| 2 0 −8 | 1.4784 | 62.80 | 2 | 287.6 | 1.3 | 77.0 | 2.8 |
| 4 −6 2 | 1.4666 | 63.37 | 2 | 243.0 | 0.9 | 65.4 | 2.0 |
| 2 7 −1 | 1.4426 | 64.55 | 2 | 216.9 | 0.7 | 55.8 | 1.4 |
| 4 1 9 | 1.4358 | 64.89 | 2 | 203.4 | 0.6 | 52.3 | 1.3 |
| −6 3 3 | 1.4352 | 64.92 | 2 | 241.9 | 0.9 | 62.6 | 1.8 |
| 1 8 4 | 1.4063 | 66.43 | 2 | 215.8 | 0.6 | 80.4 | 2.9 |
| 2 5 9 | 1.4060 | 66.44 | 2 | 235.4 | 0.8 | 86.4 | 3.3 |
| −3 6 6 | 1.4014 | 66.69 | 2 | 189.6 | 0.5 | 72.6 | 2.3 |
| 6 5 5 | 1.3673 | 68.58 | 2 | 447.1 | 2.6 | 108.5 | 5.0 |
| −2 1 9 | 1.3631 | 68.82 | 2 | 490.2 | 3.1 | 120.3 | 6.1 |
| 4 −7 1 | 1.3533 | 69.39 | 2 | 513.1 | 3.3 | 126.3 | 6.7 |

### Ordering F3-55

DFT's static cell, in P1, has a = 10.452, b = 11.476 and c = 13.891 Å, with α = 76.1°, β = 77.9° and γ = 89.4°. No thermal expansion could be calculated for it, so that cell is used, and a warm sample's lines would shift.

#### Thermal motion

An atom of mass m has U = Σ E·e·e*/(m·ω²), averaged over the mesh's wave vectors and summed over the branches, where E is a mode's energy with its zero-point part and e the atom's part of its eigenvector. These come from the learned potential's harmonic phonons, on a mesh of 8×8×6. A finite mesh misses a little of the longest waves' motion. At 300 K the distinct sites have the following, in Å², with B = 8π²U for the mean.

| Element and Wyckoff letter | x | y | z | Least U | Middle | Greatest | Mean U | B |
| --- | --- | --- | --- | --- | --- | --- | --- | --- |
| Ti a | 0.6786 | 0.3871 | 0.6794 | 0.0289 | 0.0297 | 0.0327 | 0.0305 | 2.41 |
| Br a | 0.2012 | 0.0806 | 0.4007 | 0.0293 | 0.0467 | 0.0517 | 0.0426 | 3.36 |
| Br a | 0.7923 | 0.8142 | 0.3240 | 0.0283 | 0.0521 | 0.0622 | 0.0475 | 3.75 |
| Br a | 0.5175 | 0.0070 | 0.4825 | 0.0304 | 0.0566 | 0.0633 | 0.0501 | 3.96 |
| Br a | 0.8674 | 0.9136 | 0.5750 | 0.0293 | 0.0520 | 0.0688 | 0.0501 | 3.95 |
| Br a | 0.3763 | 0.3205 | 0.5020 | 0.0307 | 0.0493 | 0.0653 | 0.0484 | 3.82 |
| Br a | 0.1867 | 0.8252 | 0.6574 | 0.0309 | 0.0533 | 0.0619 | 0.0487 | 3.84 |
| Br a | 0.4467 | 0.6620 | 0.4832 | 0.0300 | 0.0521 | 0.0590 | 0.0470 | 3.71 |
| Br a | 0.0447 | 0.1494 | 0.6696 | 0.0308 | 0.0536 | 0.0617 | 0.0487 | 3.85 |
| Br a | 0.7746 | 0.5688 | 0.5773 | 0.0323 | 0.0560 | 0.0626 | 0.0503 | 3.97 |
| Br a | 0.7024 | 0.2429 | 0.5854 | 0.0309 | 0.0522 | 0.0600 | 0.0477 | 3.77 |
| Br a | 0.7884 | 0.0779 | 0.0733 | 0.0315 | 0.0522 | 0.0698 | 0.0512 | 4.04 |
| Br a | 0.3696 | 0.0640 | 0.7515 | 0.0281 | 0.0516 | 0.0555 | 0.0450 | 3.56 |
| Pb a | 0.7603 | 0.9767 | 0.4229 | 0.0274 | 0.0294 | 0.0341 | 0.0303 | 2.39 |
| Sn a | 0.1638 | 0.2376 | 0.4952 | 0.0272 | 0.0296 | 0.0332 | 0.0300 | 2.37 |
| Ti a | 0.3475 | 0.7235 | 0.3457 | 0.0283 | 0.0302 | 0.0331 | 0.0305 | 2.41 |
| Br a | 0.8598 | 0.4177 | 0.0744 | 0.0311 | 0.0476 | 0.0566 | 0.0451 | 3.56 |
| Br a | 0.4485 | 0.1635 | 0.9990 | 0.0304 | 0.0532 | 0.0618 | 0.0485 | 3.83 |
| Br a | 0.2032 | 0.3371 | 0.1465 | 0.0309 | 0.0533 | 0.0633 | 0.0492 | 3.88 |
| Br a | 0.5229 | 0.2528 | 0.2275 | 0.0294 | 0.0517 | 0.0636 | 0.0483 | 3.81 |
| Br a | 0.0304 | 0.6428 | 0.1691 | 0.0328 | 0.0524 | 0.0632 | 0.0495 | 3.91 |
| Br a | 0.8671 | 0.1750 | 0.3103 | 0.0301 | 0.0543 | 0.0631 | 0.0492 | 3.88 |
| Br a | 0.1127 | 0.9927 | 0.1507 | 0.0294 | 0.0522 | 0.0613 | 0.0476 | 3.76 |
| Br a | 0.7090 | 0.4864 | 0.3259 | 0.0313 | 0.0478 | 0.0640 | 0.0477 | 3.77 |
| Br a | 0.4449 | 0.9042 | 0.2426 | 0.0311 | 0.0535 | 0.0686 | 0.0511 | 4.03 |
| Br a | 0.3693 | 0.5792 | 0.2520 | 0.0313 | 0.0508 | 0.0573 | 0.0465 | 3.67 |
| Br a | 0.4572 | 0.4113 | 0.7368 | 0.0316 | 0.0518 | 0.0634 | 0.0489 | 3.86 |
| Br a | 0.0376 | 0.3996 | 0.4146 | 0.0275 | 0.0506 | 0.0552 | 0.0444 | 3.51 |
| Ti a | 0.4244 | 0.3113 | 0.0894 | 0.0284 | 0.0292 | 0.0319 | 0.0298 | 2.35 |
| Ti a | 0.8277 | 0.5675 | 0.1625 | 0.0271 | 0.0311 | 0.0324 | 0.0302 | 2.38 |
| Ti a | 0.0102 | 0.0553 | 0.0152 | 0.0280 | 0.0305 | 0.0327 | 0.0304 | 2.40 |
| Br a | 0.5322 | 0.7454 | 0.7315 | 0.0297 | 0.0476 | 0.0522 | 0.0432 | 3.41 |
| Br a | 0.1174 | 0.4975 | 0.6649 | 0.0304 | 0.0541 | 0.0635 | 0.0493 | 3.89 |
| Br a | 0.8694 | 0.6654 | 0.8152 | 0.0310 | 0.0506 | 0.0616 | 0.0477 | 3.77 |
| Br a | 0.1888 | 0.5821 | 0.8963 | 0.0291 | 0.0516 | 0.0645 | 0.0484 | 3.82 |
| Br a | 0.7072 | 0.9791 | 0.8398 | 0.0306 | 0.0551 | 0.0611 | 0.0489 | 3.86 |
| Br a | 0.5216 | 0.4918 | 0.9863 | 0.0312 | 0.0519 | 0.0633 | 0.0488 | 3.86 |
| Br a | 0.7778 | 0.3266 | 0.8169 | 0.0303 | 0.0526 | 0.0573 | 0.0467 | 3.69 |
| Br a | 0.3734 | 0.8076 | 0.0022 | 0.0304 | 0.0549 | 0.0656 | 0.0503 | 3.97 |
| Br a | 0.1057 | 0.2373 | 0.9134 | 0.0321 | 0.0520 | 0.0644 | 0.0495 | 3.91 |
| Br a | 0.0329 | 0.9122 | 0.9203 | 0.0314 | 0.0500 | 0.0575 | 0.0463 | 3.66 |
| Br a | 0.1262 | 0.7479 | 0.4032 | 0.0323 | 0.0570 | 0.0630 | 0.0508 | 4.01 |
| Br a | 0.7128 | 0.7222 | 0.0829 | 0.0284 | 0.0536 | 0.0577 | 0.0466 | 3.68 |
| Ti a | 0.0910 | 0.6427 | 0.7579 | 0.0280 | 0.0294 | 0.0315 | 0.0297 | 2.34 |
| Sn a | 0.4949 | 0.8992 | 0.8292 | 0.0277 | 0.0296 | 0.0326 | 0.0300 | 2.37 |

| T (K) | Mean U of Ti | Mean U of Br | Mean U of Pb | Mean U of Sn |
| --- | --- | --- | --- | --- |
| 0 | 0.0027 | 0.0040 | 0.0018 | 0.0022 |
| 100 | 0.0106 | 0.0164 | 0.0103 | 0.0103 |
| 200 | 0.0203 | 0.0322 | 0.0203 | 0.0201 |
| 300 | 0.0302 | 0.0481 | 0.0303 | 0.0300 |
| 400 | 0.0401 | 0.0640 | 0.0404 | 0.0399 |
| 600 | 0.0599 | 0.0959 | 0.0605 | 0.0598 |
| 900 | 0.0898 | 0.1437 | 0.0907 | 0.0897 |

#### The strongest X-ray line, worked through

For 0 3 3, d = 3.2505 Å, so 2θ = 27.42° and sin θ/λ = 0.1538 per Å. Each element's sum is over its atoms in the calculated cell of 45, and holds their phases and thermal factors.

| Element | f (electrons) | Sum, real part | Imaginary part |
| --- | --- | --- | --- |
| Ti | 17.51 | 1.682 | 5.414 |
| Br | 29.91 | −31.087 | 9.937 |
| Pb | 73.32 | 0.301 | 0.900 |
| Sn | 43.07 | 0.676 | 1.767 |

Adding f times each sum gives |F| = 1003.2 electrons. The line's strength is |F|² times the number of equivalent reflections, 2, times the Lorentz and polarisation factor (1 + cos²2θ)/(sin²θ·cos θ) = 32.8. Neutrons have the same form without the factor 1 + cos²2θ.

#### Lines

From 2θ = 3.1° to 70°, 159 distinct reflections reach 1% of the strongest for X-rays or for neutrons. These are the 150 strongest. Reflections that overlap are listed apart.

| h k l | d (Å) | 2θ (°) | Equivalents | X-ray F (electrons) | X-ray strength (strongest = 100) | Neutron F (fm) | Neutron strength (strongest = 100) |
| --- | --- | --- | --- | --- | --- | --- | --- |
| 0 0 1 | 13.1761 | 6.70 | 2 | 58.9 | 6.1 | 14.8 | 7.2 |
| 0 1 0 | 11.1307 | 7.94 | 2 | 69.3 | 6.0 | 18.6 | 8.1 |
| 1 0 0 | 10.2121 | 8.65 | 2 | 31.6 | 1.1 | 4.4 | 0.4 |
| 0 1 1 | 9.7515 | 9.06 | 2 | 53.3 | 2.7 | 16.0 | 4.6 |
| 1 0 1 | 9.0590 | 9.76 | 2 | 45.7 | 1.7 | 10.7 | 1.8 |
| 1 −1 0 | 7.6843 | 11.51 | 2 | 70.7 | 3.0 | 18.9 | 4.0 |
| 1 1 1 | 7.5236 | 11.75 | 2 | 66.3 | 2.5 | 18.1 | 3.5 |
| 1 1 0 | 7.3750 | 11.99 | 2 | 38.2 | 0.8 | 14.0 | 2.0 |
| 1 0 −1 | 7.3497 | 12.03 | 2 | 44.5 | 1.1 | 14.6 | 2.2 |
| −1 1 1 | 6.6603 | 13.28 | 2 | 54.8 | 1.3 | 14.2 | 1.7 |
| 1 −1 1 | 6.6158 | 13.37 | 2 | 141.5 | 8.8 | 16.6 | 2.3 |
| 0 0 2 | 6.5880 | 13.43 | 2 | 66.5 | 1.9 | 18.4 | 2.8 |
| 0 1 −2 | 5.1473 | 17.21 | 2 | 273.5 | 19.6 | 13.0 | 0.8 |
| 2 0 1 | 5.1443 | 17.22 | 2 | 269.9 | 19.0 | 11.7 | 0.7 |
| 1 0 −2 | 5.0665 | 17.49 | 2 | 55.8 | 0.8 | 16.1 | 1.3 |
| 1 2 1 | 5.0449 | 17.57 | 2 | 313.3 | 24.7 | 8.2 | 0.3 |
| −1 1 2 | 5.0206 | 17.65 | 2 | 309.2 | 23.8 | 7.3 | 0.3 |
| 1 −2 0 | 4.9737 | 17.82 | 2 | 249.9 | 15.2 | 7.9 | 0.3 |
| 0 2 2 | 4.8758 | 18.18 | 2 | 49.8 | 0.6 | 15.2 | 1.0 |
| 2 1 1 | 4.7676 | 18.60 | 2 | 60.7 | 0.8 | 17.2 | 1.3 |
| 2 0 2 | 4.5295 | 19.58 | 2 | 68.3 | 0.9 | 18.5 | 1.3 |
| 1 1 3 | 4.4373 | 19.99 | 2 | 235.2 | 10.6 | 12.4 | 0.6 |
| 2 1 2 | 4.4009 | 20.16 | 2 | 165.1 | 5.2 | 15.5 | 0.9 |
| 0 0 3 | 4.3920 | 20.20 | 2 | 157.5 | 4.7 | 15.2 | 0.9 |
| −1 2 2 | 4.2059 | 21.11 | 2 | 69.8 | 0.8 | 19.3 | 1.3 |
| 1 2 −1 | 4.1211 | 21.55 | 2 | 74.5 | 0.9 | 20.3 | 1.3 |
| 2 1 −1 | 3.9753 | 22.35 | 2 | 266.3 | 10.8 | 1.8 | 0.0 |
| 0 2 3 | 3.9457 | 22.52 | 2 | 72.8 | 0.8 | 19.2 | 1.1 |
| 1 2 3 | 3.8989 | 22.79 | 2 | 71.0 | 0.7 | 19.8 | 1.2 |
| 0 3 1 | 3.8220 | 23.25 | 2 | 76.7 | 0.8 | 20.5 | 1.2 |
| 0 1 −3 | 3.7835 | 23.49 | 2 | 78.3 | 0.8 | 20.9 | 1.2 |
| 0 3 0 | 3.7102 | 23.97 | 2 | 139.3 | 2.6 | 16.5 | 0.7 |
| −2 2 1 | 3.6962 | 24.06 | 2 | 154.3 | 3.1 | 20.0 | 1.1 |
| 1 2 −2 | 3.4109 | 26.10 | 2 | 580.2 | 37.1 | 112.3 | 28.4 |
| 3 0 0 | 3.4040 | 26.16 | 2 | 535.8 | 31.5 | 101.7 | 23.2 |
| 2 −1 3 | 3.3752 | 26.39 | 2 | 625.5 | 42.2 | 121.2 | 32.4 |
| 3 1 1 | 3.3426 | 26.65 | 2 | 293.1 | 9.1 | 55.2 | 6.6 |
| 1 1 −3 | 3.3396 | 26.67 | 2 | 302.8 | 9.7 | 58.9 | 7.5 |
| 2 −2 2 | 3.3079 | 26.93 | 2 | 301.8 | 9.4 | 62.3 | 8.2 |
| 2 2 −1 | 3.2922 | 27.06 | 2 | 91.4 | 0.9 | 24.3 | 1.2 |
| 0 3 3 | 3.2505 | 27.42 | 2 | 1003.2 | 100.0 | 220.8 | 100.0 |
| 1 2 4 | 3.2223 | 27.66 | 2 | 140.1 | 1.9 | 19.2 | 0.7 |
| 1 −2 3 | 3.1209 | 28.58 | 2 | 165.1 | 2.5 | 17.5 | 0.6 |
| 3 −1 2 | 3.1176 | 28.61 | 2 | 171.1 | 2.7 | 18.7 | 0.7 |
| 1 3 −1 | 3.1117 | 28.67 | 2 | 697.2 | 43.9 | 175.7 | 58.2 |
| −3 1 1 | 3.0989 | 28.79 | 2 | 729.9 | 47.7 | 183.0 | 62.6 |
| 2 0 4 | 3.0830 | 28.94 | 2 | 665.7 | 39.3 | 168.1 | 52.3 |
| −1 1 4 | 3.0360 | 29.40 | 2 | 87.3 | 0.7 | 24.2 | 1.0 |
| −2 3 1 | 3.0319 | 29.44 | 2 | 89.1 | 0.7 | 24.4 | 1.1 |
| 3 2 2 | 2.9652 | 30.11 | 2 | 659.1 | 35.3 | 193.7 | 64.4 |
| 1 0 −4 | 2.9565 | 30.20 | 2 | 632.7 | 32.4 | 187.4 | 60.0 |
| 2 −3 1 | 2.9358 | 30.42 | 2 | 610.9 | 29.7 | 181.1 | 55.2 |
| 3 −2 1 | 2.9218 | 30.57 | 2 | 115.9 | 1.1 | 13.6 | 0.3 |
| 0 4 1 | 2.8672 | 31.17 | 2 | 168.0 | 2.1 | 21.5 | 0.7 |
| −2 3 2 | 2.8577 | 31.27 | 2 | 181.0 | 2.5 | 18.8 | 0.6 |
| 3 1 4 | 2.6970 | 33.19 | 2 | 157.0 | 1.6 | 27.3 | 1.1 |
| 1 0 5 | 2.6941 | 33.23 | 2 | 152.3 | 1.5 | 25.5 | 0.9 |
| 1 4 0 | 2.6572 | 33.70 | 2 | 221.5 | 3.1 | 61.2 | 5.2 |
| 2 3 4 | 2.6498 | 33.80 | 2 | 151.5 | 1.5 | 11.0 | 0.2 |
| −3 2 2 | 2.6445 | 33.87 | 2 | 209.0 | 2.8 | 57.7 | 4.6 |
| 0 2 5 | 2.6432 | 33.89 | 2 | 143.5 | 1.3 | 13.0 | 0.2 |
| 2 1 5 | 2.6383 | 33.95 | 2 | 232.3 | 3.4 | 66.9 | 6.1 |
| 0 2 −4 | 2.5737 | 34.83 | 2 | 143.0 | 1.2 | 22.0 | 0.6 |
| 4 0 2 | 2.5721 | 34.85 | 2 | 136.4 | 1.1 | 20.2 | 0.5 |
| 2 4 2 | 2.5225 | 35.56 | 2 | 206.2 | 2.4 | 3.3 | 0.0 |
| −2 2 4 | 2.5103 | 35.74 | 2 | 210.5 | 2.5 | 2.5 | 0.0 |
| 3 3 3 | 2.5079 | 35.78 | 2 | 357.4 | 7.2 | 100.1 | 12.5 |
| −1 1 5 | 2.4986 | 35.91 | 2 | 390.2 | 8.5 | 109.6 | 14.9 |
| 2 −4 0 | 2.4868 | 36.09 | 2 | 414.8 | 9.5 | 118.6 | 17.3 |
| 2 2 −3 | 2.4674 | 36.38 | 2 | 155.7 | 1.3 | 9.9 | 0.1 |
| 4 1 0 | 2.4664 | 36.40 | 2 | 158.2 | 1.4 | 7.2 | 0.1 |
| 3 3 0 | 2.4583 | 36.52 | 2 | 211.8 | 2.4 | 15.7 | 0.3 |
| 3 0 −3 | 2.4499 | 36.65 | 2 | 208.9 | 2.3 | 15.2 | 0.3 |
| 4 1 3 | 2.4374 | 36.85 | 2 | 194.2 | 2.0 | 14.1 | 0.2 |
| 0 1 −5 | 2.4350 | 36.88 | 2 | 190.0 | 1.9 | 13.8 | 0.2 |
| 4 2 1 | 2.3703 | 37.93 | 2 | 161.5 | 1.3 | 28.1 | 0.9 |
| 2 1 −4 | 2.3662 | 38.00 | 2 | 153.2 | 1.2 | 26.1 | 0.8 |
| 0 4 −2 | 2.3655 | 38.01 | 2 | 208.9 | 2.1 | 15.9 | 0.3 |
| 4 −2 0 | 2.3576 | 38.14 | 2 | 210.2 | 2.1 | 15.4 | 0.3 |
| 3 −2 4 | 2.2648 | 39.77 | 2 | 211.1 | 2.0 | 2.8 | 0.0 |
| 2 4 −1 | 2.2436 | 40.16 | 2 | 159.2 | 1.1 | 20.8 | 0.4 |
| −4 1 2 | 2.2343 | 40.33 | 2 | 158.3 | 1.1 | 18.9 | 0.4 |
| 1 5 1 | 2.2304 | 40.41 | 2 | 369.8 | 5.9 | 73.8 | 5.4 |
| −3 3 3 | 2.2201 | 40.60 | 2 | 329.5 | 4.6 | 63.5 | 4.0 |
| 2 2 6 | 2.2186 | 40.63 | 2 | 410.9 | 7.1 | 81.9 | 6.6 |
| 1 −5 0 | 2.1940 | 41.11 | 2 | 172.2 | 1.2 | 24.1 | 0.6 |
| −3 4 1 | 2.1888 | 41.21 | 2 | 186.9 | 1.4 | 23.8 | 0.5 |
| −1 5 3 | 2.1352 | 42.29 | 2 | 212.7 | 1.7 | 14.0 | 0.2 |
| 2 4 5 | 2.1351 | 42.30 | 2 | 182.2 | 1.3 | 30.2 | 0.8 |
| 3 4 4 | 2.1068 | 42.89 | 2 | 239.6 | 2.2 | 56.3 | 2.9 |
| −1 2 6 | 2.0990 | 43.06 | 2 | 257.6 | 2.5 | 60.4 | 3.3 |
| 1 5 4 | 2.0934 | 43.18 | 2 | 237.9 | 2.1 | 12.8 | 0.1 |
| −2 5 1 | 2.0924 | 43.20 | 2 | 267.8 | 2.6 | 59.8 | 3.2 |
| 1 3 −4 | 2.0896 | 43.26 | 2 | 206.2 | 1.6 | 19.2 | 0.3 |
| −1 4 5 | 2.0881 | 43.29 | 2 | 234.8 | 2.0 | 11.6 | 0.1 |
| 5 0 1 | 2.0867 | 43.33 | 2 | 201.2 | 1.5 | 19.3 | 0.3 |
| 4 0 5 | 2.0666 | 43.77 | 2 | 237.0 | 2.0 | 12.1 | 0.1 |
| 2 −1 6 | 2.0661 | 43.78 | 2 | 229.0 | 1.9 | 11.1 | 0.1 |
| 2 −4 3 | 2.0657 | 43.79 | 2 | 197.1 | 1.4 | 2.5 | 0.0 |
| 4 −3 2 | 2.0629 | 43.85 | 2 | 201.6 | 1.4 | 1.3 | 0.0 |
| 4 2 −2 | 1.9876 | 45.60 | 2 | 897.0 | 26.2 | 188.0 | 28.6 |
| 1 −3 5 | 1.9689 | 46.06 | 2 | 900.5 | 25.9 | 189.2 | 28.4 |
| 5 −1 3 | 1.9668 | 46.11 | 2 | 894.8 | 25.5 | 188.0 | 28.0 |
| 1 6 2 | 1.8850 | 48.24 | 2 | 720.3 | 14.9 | 153.0 | 17.2 |
| 2 3 7 | 1.8775 | 48.44 | 2 | 695.2 | 13.7 | 147.7 | 15.9 |
| −3 4 4 | 1.8771 | 48.46 | 2 | 738.5 | 15.5 | 158.5 | 18.3 |
| 3 5 5 | 1.7885 | 51.02 | 2 | 655.3 | 10.9 | 161.6 | 17.4 |
| −1 3 7 | 1.7823 | 51.22 | 2 | 639.4 | 10.2 | 156.8 | 16.3 |
| −2 6 2 | 1.7785 | 51.33 | 2 | 620.5 | 9.6 | 152.6 | 15.4 |
| 2 3 −5 | 1.7132 | 53.44 | 2 | 368.9 | 3.1 | 85.9 | 4.6 |
| 6 1 1 | 1.7123 | 53.47 | 2 | 418.6 | 4.0 | 101.3 | 6.4 |
| 2 4 −4 | 1.7054 | 53.70 | 2 | 184.3 | 0.8 | 46.3 | 1.3 |
| 6 0 0 | 1.7020 | 53.82 | 2 | 189.6 | 0.8 | 50.1 | 1.5 |
| 4 5 1 | 1.6995 | 53.91 | 2 | 625.8 | 8.7 | 169.7 | 17.6 |
| 4 −3 5 | 1.6956 | 54.04 | 2 | 313.4 | 2.2 | 72.9 | 3.2 |
| −4 1 5 | 1.6920 | 54.16 | 2 | 617.5 | 8.4 | 168.3 | 17.2 |
| 5 2 6 | 1.6857 | 54.38 | 2 | 625.8 | 8.6 | 170.9 | 17.6 |
| 1 −6 2 | 1.6848 | 54.42 | 2 | 620.8 | 8.4 | 168.3 | 17.0 |
| 1 0 8 | 1.6833 | 54.47 | 2 | 625.8 | 8.5 | 171.2 | 17.6 |
| 3 6 3 | 1.6816 | 54.52 | 2 | 253.0 | 1.4 | 24.7 | 0.4 |
| 5 −4 0 | 1.6799 | 54.59 | 2 | 612.0 | 8.1 | 166.4 | 16.6 |
| −3 3 6 | 1.6735 | 54.81 | 2 | 244.0 | 1.3 | 22.2 | 0.3 |
| 6 2 2 | 1.6713 | 54.89 | 2 | 380.5 | 3.1 | 121.0 | 8.7 |
| 2 2 −6 | 1.6698 | 54.94 | 2 | 428.4 | 3.9 | 133.9 | 10.6 |
| 6 1 4 | 1.6653 | 55.10 | 2 | 228.9 | 1.1 | 18.5 | 0.2 |
| 0 2 −7 | 1.6645 | 55.13 | 2 | 227.8 | 1.1 | 18.1 | 0.2 |
| 4 −4 4 | 1.6540 | 55.52 | 2 | 461.2 | 4.4 | 145.1 | 12.3 |
| 2 5 −3 | 1.6486 | 55.71 | 2 | 390.4 | 3.2 | 144.3 | 12.1 |
| −6 1 1 | 1.6432 | 55.91 | 2 | 354.9 | 2.6 | 133.3 | 10.2 |
| 4 −1 7 | 1.6320 | 56.33 | 2 | 411.8 | 3.4 | 153.8 | 13.5 |
| 0 6 6 | 1.6253 | 56.58 | 2 | 408.1 | 3.3 | 164.3 | 15.3 |
| 1 7 3 | 1.6161 | 56.93 | 2 | 169.7 | 0.6 | 54.0 | 1.6 |
| 2 4 8 | 1.6112 | 57.12 | 2 | 194.6 | 0.7 | 58.1 | 1.9 |
| −3 5 5 | 1.6100 | 57.17 | 2 | 152.6 | 0.5 | 50.6 | 1.4 |
| 6 3 3 | 1.5892 | 57.99 | 2 | 155.5 | 0.5 | 54.2 | 1.6 |
| 2 1 −7 | 1.5859 | 58.12 | 2 | 145.4 | 0.4 | 50.6 | 1.4 |
| 2 6 −2 | 1.5558 | 59.35 | 2 | 249.9 | 1.1 | 85.4 | 3.8 |
| −6 2 2 | 1.5495 | 59.62 | 2 | 290.3 | 1.5 | 99.5 | 5.2 |
| 4 0 8 | 1.5415 | 59.96 | 2 | 222.2 | 0.9 | 72.1 | 2.7 |
| 3 6 6 | 1.5412 | 59.97 | 2 | 134.5 | 0.3 | 59.7 | 1.8 |
| −1 4 8 | 1.5363 | 60.19 | 2 | 163.1 | 0.5 | 67.2 | 2.3 |
| −2 7 3 | 1.5341 | 60.28 | 2 | 186.9 | 0.6 | 74.9 | 2.9 |
| 6 4 4 | 1.4826 | 62.61 | 2 | 294.3 | 1.4 | 69.0 | 2.3 |
| 2 0 −8 | 1.4783 | 62.81 | 2 | 244.9 | 0.9 | 53.9 | 1.4 |
| −6 3 3 | 1.4378 | 64.79 | 2 | 189.8 | 0.5 | 49.2 | 1.1 |
| 1 8 4 | 1.4067 | 66.41 | 2 | 125.4 | 0.2 | 52.1 | 1.2 |
| 2 5 9 | 1.4033 | 66.59 | 2 | 144.7 | 0.3 | 59.1 | 1.6 |
| 6 5 5 | 1.3672 | 68.58 | 2 | 455.3 | 2.7 | 107.6 | 4.9 |
| −2 1 9 | 1.3625 | 68.85 | 2 | 486.3 | 3.1 | 117.6 | 5.9 |
| 4 −7 1 | 1.3547 | 69.31 | 2 | 516.4 | 3.4 | 124.9 | 6.6 |

### Ordering F3-78

DFT's static cell, in P1, has a = 10.460, b = 11.484 and c = 13.908 Å, with α = 76.0°, β = 77.8° and γ = 89.4°. No thermal expansion could be calculated for it, so that cell is used, and a warm sample's lines would shift.

#### Thermal motion

An atom of mass m has U = Σ E·e·e*/(m·ω²), averaged over the mesh's wave vectors and summed over the branches, where E is a mode's energy with its zero-point part and e the atom's part of its eigenvector. These come from the learned potential's harmonic phonons, on a mesh of 8×8×6. A finite mesh misses a little of the longest waves' motion. At 300 K the distinct sites have the following, in Å², with B = 8π²U for the mean.

| Element and Wyckoff letter | x | y | z | Least U | Middle | Greatest | Mean U | B |
| --- | --- | --- | --- | --- | --- | --- | --- | --- |
| Ti a | 0.6774 | 0.3870 | 0.6799 | 0.0289 | 0.0317 | 0.0330 | 0.0312 | 2.46 |
| Br a | 0.1966 | 0.0790 | 0.4015 | 0.0296 | 0.0465 | 0.0503 | 0.0421 | 3.33 |
| Br a | 0.7916 | 0.8144 | 0.3245 | 0.0287 | 0.0525 | 0.0625 | 0.0479 | 3.78 |
| Br a | 0.5149 | 0.0053 | 0.4827 | 0.0303 | 0.0538 | 0.0615 | 0.0485 | 3.83 |
| Br a | 0.8668 | 0.9113 | 0.5749 | 0.0290 | 0.0514 | 0.0675 | 0.0493 | 3.89 |
| Br a | 0.3757 | 0.3156 | 0.5033 | 0.0309 | 0.0511 | 0.0648 | 0.0490 | 3.87 |
| Br a | 0.1879 | 0.8248 | 0.6558 | 0.0303 | 0.0522 | 0.0612 | 0.0479 | 3.78 |
| Br a | 0.4462 | 0.6602 | 0.4819 | 0.0306 | 0.0524 | 0.0595 | 0.0475 | 3.75 |
| Br a | 0.0424 | 0.1474 | 0.6707 | 0.0309 | 0.0554 | 0.0641 | 0.0501 | 3.96 |
| Br a | 0.7733 | 0.5692 | 0.5783 | 0.0328 | 0.0568 | 0.0661 | 0.0519 | 4.10 |
| Br a | 0.7007 | 0.2438 | 0.5853 | 0.0330 | 0.0521 | 0.0617 | 0.0489 | 3.86 |
| Br a | 0.7903 | 0.0787 | 0.0711 | 0.0321 | 0.0561 | 0.0716 | 0.0533 | 4.21 |
| Br a | 0.3790 | 0.0564 | 0.7539 | 0.0294 | 0.0530 | 0.0575 | 0.0466 | 3.68 |
| Pb a | 0.7574 | 0.9750 | 0.4244 | 0.0272 | 0.0295 | 0.0330 | 0.0299 | 2.36 |
| Sn a | 0.1624 | 0.2350 | 0.4965 | 0.0277 | 0.0296 | 0.0340 | 0.0304 | 2.40 |
| Ti a | 0.3476 | 0.7218 | 0.3443 | 0.0286 | 0.0311 | 0.0331 | 0.0310 | 2.44 |
| Br a | 0.8613 | 0.4198 | 0.0754 | 0.0310 | 0.0474 | 0.0546 | 0.0443 | 3.50 |
| Br a | 0.4529 | 0.1551 | 0.9952 | 0.0280 | 0.0500 | 0.0596 | 0.0459 | 3.62 |
| Br a | 0.1925 | 0.3404 | 0.1485 | 0.0291 | 0.0542 | 0.0608 | 0.0480 | 3.79 |
| Br a | 0.5288 | 0.2507 | 0.2353 | 0.0282 | 0.0519 | 0.0625 | 0.0475 | 3.75 |
| Br a | 0.0316 | 0.6455 | 0.1686 | 0.0329 | 0.0493 | 0.0648 | 0.0490 | 3.87 |
| Br a | 0.8651 | 0.1737 | 0.3125 | 0.0296 | 0.0551 | 0.0624 | 0.0490 | 3.87 |
| Br a | 0.1130 | 0.9924 | 0.1495 | 0.0298 | 0.0518 | 0.0634 | 0.0483 | 3.82 |
| Br a | 0.7116 | 0.4888 | 0.3264 | 0.0319 | 0.0473 | 0.0632 | 0.0475 | 3.75 |
| Br a | 0.4447 | 0.9031 | 0.2416 | 0.0312 | 0.0563 | 0.0698 | 0.0525 | 4.14 |
| Br a | 0.3704 | 0.5779 | 0.2505 | 0.0321 | 0.0535 | 0.0597 | 0.0484 | 3.83 |
| Br a | 0.4560 | 0.4106 | 0.7379 | 0.0318 | 0.0516 | 0.0712 | 0.0515 | 4.07 |
| Br a | 0.0392 | 0.4004 | 0.4172 | 0.0281 | 0.0514 | 0.0529 | 0.0441 | 3.48 |
| Sn a | 0.4261 | 0.3124 | 0.0889 | 0.0271 | 0.0282 | 0.0313 | 0.0289 | 2.28 |
| Ti a | 0.8291 | 0.5700 | 0.1627 | 0.0271 | 0.0313 | 0.0327 | 0.0304 | 2.40 |
| Ti a | 0.0120 | 0.0554 | 0.0134 | 0.0283 | 0.0318 | 0.0328 | 0.0310 | 2.45 |
| Br a | 0.5264 | 0.7532 | 0.7407 | 0.0317 | 0.0492 | 0.0556 | 0.0455 | 3.59 |
| Br a | 0.1165 | 0.4974 | 0.6652 | 0.0311 | 0.0539 | 0.0631 | 0.0494 | 3.90 |
| Br a | 0.8694 | 0.6669 | 0.8145 | 0.0307 | 0.0500 | 0.0620 | 0.0476 | 3.76 |
| Br a | 0.1886 | 0.5827 | 0.8955 | 0.0285 | 0.0514 | 0.0641 | 0.0480 | 3.79 |
| Br a | 0.6957 | 0.9751 | 0.8392 | 0.0329 | 0.0546 | 0.0635 | 0.0503 | 3.98 |
| Br a | 0.5301 | 0.5027 | 0.9793 | 0.0291 | 0.0507 | 0.0611 | 0.0470 | 3.71 |
| Br a | 0.7782 | 0.3249 | 0.8161 | 0.0302 | 0.0518 | 0.0620 | 0.0480 | 3.79 |
| Br a | 0.3757 | 0.8163 | 0.9941 | 0.0314 | 0.0523 | 0.0685 | 0.0507 | 4.01 |
| Br a | 0.1087 | 0.2370 | 0.9112 | 0.0316 | 0.0526 | 0.0702 | 0.0515 | 4.06 |
| Br a | 0.0348 | 0.9123 | 0.9188 | 0.0328 | 0.0505 | 0.0590 | 0.0475 | 3.75 |
| Br a | 0.1263 | 0.7463 | 0.4019 | 0.0324 | 0.0568 | 0.0635 | 0.0509 | 4.02 |
| Br a | 0.7143 | 0.7248 | 0.0834 | 0.0285 | 0.0531 | 0.0550 | 0.0455 | 3.60 |
| Ti a | 0.0909 | 0.6430 | 0.7572 | 0.0274 | 0.0298 | 0.0309 | 0.0294 | 2.32 |
| Ti a | 0.4940 | 0.9004 | 0.8312 | 0.0282 | 0.0308 | 0.0330 | 0.0307 | 2.42 |

| T (K) | Mean U of Ti | Mean U of Br | Mean U of Pb | Mean U of Sn |
| --- | --- | --- | --- | --- |
| 0 | 0.0028 | 0.0040 | 0.0018 | 0.0021 |
| 100 | 0.0108 | 0.0165 | 0.0101 | 0.0102 |
| 200 | 0.0206 | 0.0324 | 0.0200 | 0.0199 |
| 300 | 0.0306 | 0.0484 | 0.0299 | 0.0297 |
| 400 | 0.0406 | 0.0644 | 0.0398 | 0.0395 |
| 600 | 0.0608 | 0.0965 | 0.0597 | 0.0591 |
| 900 | 0.0911 | 0.1447 | 0.0895 | 0.0887 |

#### The strongest X-ray line, worked through

For 0 3 3, d = 3.2567 Å, so 2θ = 27.36° and sin θ/λ = 0.1535 per Å. Each element's sum is over its atoms in the calculated cell of 45, and holds their phases and thermal factors.

| Element | f (electrons) | Sum, real part | Imaginary part |
| --- | --- | --- | --- |
| Ti | 17.52 | 1.757 | 5.384 |
| Br | 29.92 | −31.076 | 9.931 |
| Pb | 73.34 | 0.304 | 0.898 |
| Sn | 43.09 | 0.594 | 1.800 |

Adding f times each sum gives |F| = 1005.4 electrons. The line's strength is |F|² times the number of equivalent reflections, 2, times the Lorentz and polarisation factor (1 + cos²2θ)/(sin²θ·cos θ) = 32.9. Neutrons have the same form without the factor 1 + cos²2θ.

#### Lines

From 2θ = 3.1° to 70°, 164 distinct reflections reach 1% of the strongest for X-rays or for neutrons. These are the 150 strongest. Reflections that overlap are listed apart.

| h k l | d (Å) | 2θ (°) | Equivalents | X-ray F (electrons) | X-ray strength (strongest = 100) | Neutron F (fm) | Neutron strength (strongest = 100) |
| --- | --- | --- | --- | --- | --- | --- | --- |
| 0 0 1 | 13.1790 | 6.70 | 2 | 62.5 | 6.8 | 15.5 | 7.8 |
| 0 1 0 | 11.1301 | 7.94 | 2 | 55.6 | 3.9 | 17.1 | 6.7 |
| 0 1 1 | 9.7701 | 9.04 | 2 | 67.2 | 4.3 | 17.5 | 5.5 |
| 1 −1 0 | 7.6906 | 11.50 | 2 | 60.9 | 2.2 | 18.0 | 3.6 |
| 0 1 −1 | 7.6286 | 11.59 | 2 | 47.7 | 1.3 | 9.8 | 1.0 |
| 1 1 1 | 7.5334 | 11.74 | 2 | 53.1 | 1.6 | 16.6 | 2.9 |
| 1 1 0 | 7.3721 | 12.00 | 2 | 58.2 | 1.8 | 16.2 | 2.7 |
| 1 0 −1 | 7.3478 | 12.04 | 2 | 61.9 | 2.1 | 16.4 | 2.7 |
| −1 1 1 | 6.6675 | 13.27 | 2 | 56.4 | 1.4 | 14.1 | 1.7 |
| 1 −1 1 | 6.6175 | 13.37 | 2 | 156.8 | 10.7 | 11.6 | 1.1 |
| 0 0 2 | 6.5895 | 13.43 | 2 | 61.9 | 1.6 | 17.7 | 2.6 |
| 1 0 2 | 6.1727 | 14.34 | 2 | 17.1 | 0.1 | 19.5 | 2.7 |
| 2 0 1 | 5.1491 | 17.21 | 2 | 274.2 | 19.5 | 9.2 | 0.4 |
| 0 1 −2 | 5.1428 | 17.23 | 2 | 282.8 | 20.7 | 10.7 | 0.6 |
| 1 2 1 | 5.0488 | 17.55 | 2 | 314.4 | 24.7 | 8.3 | 0.3 |
| −1 1 2 | 5.0254 | 17.63 | 2 | 309.9 | 23.7 | 7.6 | 0.3 |
| 1 −2 0 | 4.9765 | 17.81 | 2 | 245.9 | 14.6 | 4.1 | 0.1 |
| 0 2 2 | 4.8850 | 18.15 | 2 | 65.4 | 1.0 | 17.0 | 1.3 |
| 2 1 1 | 4.7712 | 18.58 | 2 | 56.8 | 0.7 | 17.0 | 1.2 |
| 2 0 2 | 4.5350 | 19.56 | 2 | 63.3 | 0.8 | 17.7 | 1.2 |
| 1 1 3 | 4.4452 | 19.96 | 2 | 247.1 | 11.7 | 9.3 | 0.3 |
| 2 1 2 | 4.4074 | 20.13 | 2 | 170.9 | 5.5 | 14.3 | 0.7 |
| 0 0 3 | 4.3930 | 20.20 | 2 | 166.3 | 5.2 | 14.1 | 0.7 |
| 1 2 −1 | 4.1165 | 21.57 | 2 | 65.3 | 0.7 | 19.0 | 1.2 |
| 2 1 −1 | 3.9725 | 22.36 | 2 | 266.9 | 10.8 | 1.7 | 0.0 |
| 0 1 −3 | 3.7810 | 23.51 | 2 | 73.9 | 0.7 | 20.5 | 1.1 |
| 0 3 0 | 3.7100 | 23.97 | 2 | 155.1 | 3.1 | 14.8 | 0.6 |
| −2 2 1 | 3.7000 | 24.03 | 2 | 167.9 | 3.7 | 17.6 | 0.8 |
| −1 3 1 | 3.5607 | 24.99 | 2 | 19.6 | 0.0 | 21.8 | 1.2 |
| 1 2 −2 | 3.4065 | 26.14 | 2 | 585.8 | 37.4 | 113.5 | 28.6 |
| 3 0 0 | 3.4054 | 26.15 | 2 | 550.6 | 33.0 | 104.6 | 24.3 |
| 2 −1 3 | 3.3770 | 26.37 | 2 | 634.0 | 43.0 | 122.0 | 32.5 |
| 3 1 1 | 3.3445 | 26.63 | 2 | 272.5 | 7.8 | 51.0 | 5.6 |
| 1 1 −3 | 3.3365 | 26.70 | 2 | 280.1 | 8.2 | 53.5 | 6.1 |
| 2 −2 2 | 3.3087 | 26.92 | 2 | 281.5 | 8.1 | 58.6 | 7.2 |
| 0 3 3 | 3.2567 | 27.36 | 2 | 1005.4 | 100.0 | 221.5 | 100.0 |
| 1 2 4 | 3.2288 | 27.60 | 2 | 151.8 | 2.2 | 14.2 | 0.4 |
| 3 −1 2 | 3.1204 | 28.58 | 2 | 175.8 | 2.8 | 11.8 | 0.3 |
| 1 −2 3 | 3.1194 | 28.59 | 2 | 161.4 | 2.3 | 12.1 | 0.3 |
| 1 3 −1 | 3.1088 | 28.69 | 2 | 709.8 | 45.1 | 179.1 | 59.7 |
| −3 1 1 | 3.1006 | 28.77 | 2 | 733.4 | 47.8 | 184.9 | 63.3 |
| 2 0 4 | 3.0864 | 28.91 | 2 | 672.5 | 39.8 | 170.2 | 53.2 |
| 3 0 3 | 3.0233 | 29.52 | 2 | 69.9 | 0.4 | 31.8 | 1.8 |
| 1 −1 4 | 3.0191 | 29.56 | 2 | 58.6 | 0.3 | 31.5 | 1.7 |
| 3 2 2 | 2.9681 | 30.08 | 2 | 646.6 | 33.8 | 189.0 | 60.8 |
| 1 0 −4 | 2.9561 | 30.21 | 2 | 621.7 | 31.0 | 184.1 | 57.3 |
| 2 −3 1 | 2.9367 | 30.41 | 2 | 603.3 | 28.7 | 177.9 | 52.8 |
| 1 −3 2 | 2.9263 | 30.52 | 2 | 134.5 | 1.4 | 7.3 | 0.1 |
| 3 −2 1 | 2.9240 | 30.55 | 2 | 140.9 | 1.6 | 8.0 | 0.1 |
| 0 4 1 | 2.8689 | 31.15 | 2 | 169.9 | 2.2 | 15.5 | 0.4 |
| −2 3 2 | 2.8613 | 31.23 | 2 | 177.1 | 2.3 | 11.0 | 0.2 |
| 3 1 4 | 2.7012 | 33.14 | 2 | 154.3 | 1.6 | 18.4 | 0.5 |
| 1 0 5 | 2.6958 | 33.21 | 2 | 153.2 | 1.5 | 17.7 | 0.4 |
| −1 4 2 | 2.6888 | 33.30 | 2 | 133.0 | 1.1 | 15.7 | 0.3 |
| 1 4 0 | 2.6563 | 33.71 | 2 | 270.3 | 4.6 | 80.3 | 8.9 |
| 2 3 4 | 2.6550 | 33.73 | 2 | 159.1 | 1.6 | 8.2 | 0.1 |
| 0 2 5 | 2.6473 | 33.83 | 2 | 151.2 | 1.4 | 10.0 | 0.1 |
| −3 2 2 | 2.6467 | 33.84 | 2 | 259.6 | 4.2 | 77.9 | 8.3 |
| 2 1 5 | 2.6423 | 33.90 | 2 | 282.8 | 5.0 | 86.3 | 10.1 |
| 4 0 2 | 2.5746 | 34.82 | 2 | 144.8 | 1.2 | 13.3 | 0.2 |
| 0 2 −4 | 2.5714 | 34.86 | 2 | 165.2 | 1.6 | 17.8 | 0.4 |
| 3 −3 0 | 2.5635 | 34.97 | 2 | 58.4 | 0.2 | 31.6 | 1.3 |
| 2 4 2 | 2.5244 | 35.53 | 2 | 205.0 | 2.4 | 3.8 | 0.0 |
| −2 2 4 | 2.5127 | 35.70 | 2 | 207.6 | 2.4 | 2.9 | 0.0 |
| 3 3 3 | 2.5111 | 35.73 | 2 | 327.1 | 6.0 | 87.5 | 9.5 |
| −1 1 5 | 2.5001 | 35.89 | 2 | 355.4 | 7.0 | 95.1 | 11.1 |
| 2 −4 0 | 2.4883 | 36.07 | 2 | 376.7 | 7.7 | 103.7 | 13.1 |
| 4 1 0 | 2.4666 | 36.39 | 2 | 159.8 | 1.4 | 6.0 | 0.0 |
| 2 2 −3 | 2.4645 | 36.43 | 2 | 162.2 | 1.4 | 6.9 | 0.1 |
| 3 3 0 | 2.4574 | 36.54 | 2 | 208.2 | 2.3 | 14.6 | 0.3 |
| 3 0 −3 | 2.4493 | 36.66 | 2 | 217.3 | 2.5 | 15.2 | 0.3 |
| 4 1 3 | 2.4403 | 36.80 | 2 | 207.2 | 2.2 | 9.4 | 0.1 |
| 0 1 −5 | 2.4341 | 36.90 | 2 | 210.3 | 2.3 | 11.7 | 0.2 |
| 4 2 1 | 2.3710 | 37.92 | 2 | 184.7 | 1.7 | 26.8 | 0.8 |
| 2 1 −4 | 2.3643 | 38.03 | 2 | 181.0 | 1.6 | 27.2 | 0.8 |
| 0 4 −2 | 2.3635 | 38.04 | 2 | 205.2 | 2.0 | 9.3 | 0.1 |
| 4 −2 0 | 2.3595 | 38.11 | 2 | 197.7 | 1.9 | 7.8 | 0.1 |
| 3 −2 4 | 2.2657 | 39.75 | 2 | 209.8 | 1.9 | 6.8 | 0.0 |
| 2 4 −1 | 2.2417 | 40.20 | 2 | 170.5 | 1.2 | 22.5 | 0.5 |
| −4 1 2 | 2.2351 | 40.32 | 2 | 165.8 | 1.2 | 19.8 | 0.4 |
| 1 5 1 | 2.2309 | 40.40 | 2 | 413.1 | 7.2 | 88.7 | 7.8 |
| 2 2 6 | 2.2226 | 40.56 | 2 | 457.7 | 8.8 | 97.2 | 9.3 |
| −3 3 3 | 2.2225 | 40.56 | 2 | 384.7 | 6.2 | 80.6 | 6.4 |
| 1 −5 0 | 2.1944 | 41.10 | 2 | 172.2 | 1.2 | 18.4 | 0.3 |
| −3 4 1 | 2.1909 | 41.17 | 2 | 180.5 | 1.3 | 14.4 | 0.2 |
| −1 5 3 | 2.1382 | 42.23 | 2 | 205.7 | 1.6 | 9.9 | 0.1 |
| 3 4 4 | 2.1100 | 42.82 | 2 | 203.6 | 1.5 | 45.1 | 1.8 |
| −1 2 6 | 2.1012 | 43.01 | 2 | 218.9 | 1.8 | 48.7 | 2.1 |
| 1 5 4 | 2.0969 | 43.11 | 2 | 237.6 | 2.1 | 14.2 | 0.2 |
| −2 5 1 | 2.0941 | 43.16 | 2 | 229.8 | 1.9 | 46.9 | 1.9 |
| −1 4 5 | 2.0918 | 43.21 | 2 | 245.8 | 2.2 | 14.3 | 0.2 |
| 5 0 1 | 2.0880 | 43.30 | 2 | 202.6 | 1.5 | 12.0 | 0.1 |
| 1 3 −4 | 2.0871 | 43.32 | 2 | 209.4 | 1.6 | 14.9 | 0.2 |
| 4 0 5 | 2.0691 | 43.71 | 2 | 227.8 | 1.8 | 8.4 | 0.1 |
| 2 −1 6 | 2.0668 | 43.76 | 2 | 217.6 | 1.7 | 7.1 | 0.0 |
| 2 −4 3 | 2.0651 | 43.80 | 2 | 204.2 | 1.5 | 7.0 | 0.0 |
| 4 −3 2 | 2.0642 | 43.82 | 2 | 219.1 | 1.7 | 6.3 | 0.0 |
| 1 4 6 | 2.0024 | 45.25 | 2 | 192.6 | 1.2 | 8.6 | 0.1 |
| 4 2 −2 | 1.9863 | 45.64 | 2 | 897.9 | 26.0 | 188.3 | 28.3 |
| 5 −1 3 | 1.9687 | 46.07 | 2 | 895.4 | 25.3 | 188.1 | 27.8 |
| 1 −3 5 | 1.9675 | 46.10 | 2 | 899.4 | 25.5 | 189.0 | 28.1 |
| 1 6 2 | 1.8862 | 48.21 | 2 | 715.7 | 14.6 | 153.6 | 17.2 |
| 2 3 7 | 1.8812 | 48.34 | 2 | 685.2 | 13.3 | 147.5 | 15.7 |
| −3 4 4 | 1.8795 | 48.39 | 2 | 729.0 | 15.0 | 158.3 | 18.1 |
| 3 5 5 | 1.7915 | 50.93 | 2 | 660.2 | 11.0 | 159.8 | 16.9 |
| −1 3 7 | 1.7847 | 51.14 | 2 | 645.9 | 10.4 | 155.9 | 16.0 |
| −2 6 2 | 1.7803 | 51.27 | 2 | 629.4 | 9.8 | 152.6 | 15.3 |
| 6 1 1 | 1.7130 | 53.45 | 2 | 420.0 | 4.0 | 100.9 | 6.2 |
| 2 3 −5 | 1.7111 | 53.51 | 2 | 380.1 | 3.2 | 88.0 | 4.7 |
| 2 4 −4 | 1.7033 | 53.78 | 2 | 170.8 | 0.6 | 43.9 | 1.2 |
| 6 0 0 | 1.7027 | 53.80 | 2 | 174.7 | 0.7 | 46.2 | 1.3 |
| 4 5 1 | 1.6993 | 53.91 | 2 | 624.2 | 8.6 | 170.3 | 17.5 |
| 4 −3 5 | 1.6962 | 54.02 | 2 | 322.0 | 2.3 | 75.7 | 3.5 |
| −4 1 5 | 1.6922 | 54.16 | 2 | 622.9 | 8.5 | 169.2 | 17.2 |
| 5 2 6 | 1.6883 | 54.29 | 2 | 625.6 | 8.5 | 171.5 | 17.6 |
| 1 0 8 | 1.6841 | 54.44 | 2 | 627.8 | 8.5 | 171.8 | 17.6 |
| 1 −6 2 | 1.6840 | 54.44 | 2 | 619.7 | 8.3 | 168.5 | 16.9 |
| 3 6 3 | 1.6829 | 54.48 | 2 | 254.3 | 1.4 | 25.1 | 0.4 |
| 5 −4 0 | 1.6813 | 54.54 | 2 | 615.7 | 8.2 | 167.0 | 16.6 |
| −3 3 6 | 1.6751 | 54.75 | 2 | 248.7 | 1.3 | 23.8 | 0.3 |
| 6 2 2 | 1.6723 | 54.86 | 2 | 393.2 | 3.3 | 123.9 | 9.0 |
| 2 2 −6 | 1.6683 | 55.00 | 2 | 427.4 | 3.9 | 134.4 | 10.6 |
| 4 −4 4 | 1.6544 | 55.50 | 2 | 467.7 | 4.5 | 147.6 | 12.6 |
| 2 5 −3 | 1.6466 | 55.78 | 2 | 383.1 | 3.0 | 140.4 | 11.3 |
| −6 1 1 | 1.6439 | 55.88 | 2 | 349.5 | 2.5 | 131.8 | 9.9 |
| 4 −1 7 | 1.6333 | 56.28 | 2 | 398.6 | 3.2 | 149.2 | 12.6 |
| 0 6 6 | 1.6283 | 56.47 | 2 | 407.4 | 3.3 | 163.9 | 15.1 |
| 1 7 3 | 1.6176 | 56.88 | 2 | 186.9 | 0.7 | 61.2 | 2.1 |
| 2 4 8 | 1.6144 | 57.00 | 2 | 211.1 | 0.9 | 64.7 | 2.3 |
| −3 5 5 | 1.6123 | 57.08 | 2 | 174.5 | 0.6 | 58.6 | 1.9 |
| 6 3 3 | 1.5904 | 57.94 | 2 | 192.3 | 0.7 | 70.0 | 2.6 |
| 2 1 −7 | 1.5850 | 58.15 | 2 | 183.2 | 0.6 | 67.6 | 2.4 |
| 4 −5 3 | 1.5731 | 58.64 | 2 | 165.8 | 0.5 | 57.2 | 1.7 |
| 2 6 −2 | 1.5544 | 59.41 | 2 | 223.2 | 0.9 | 74.2 | 2.9 |
| −6 2 2 | 1.5503 | 59.59 | 2 | 258.4 | 1.2 | 85.2 | 3.8 |
| 3 6 6 | 1.5439 | 59.86 | 2 | 115.5 | 0.2 | 51.2 | 1.3 |
| 4 0 8 | 1.5432 | 59.89 | 2 | 202.6 | 0.7 | 61.7 | 2.0 |
| −1 4 8 | 1.5387 | 60.08 | 2 | 138.9 | 0.3 | 57.3 | 1.7 |
| −2 7 3 | 1.5359 | 60.20 | 2 | 165.2 | 0.5 | 66.0 | 2.2 |
| 6 4 4 | 1.4840 | 62.54 | 2 | 323.3 | 1.7 | 80.9 | 3.1 |
| 2 0 −8 | 1.4781 | 62.82 | 2 | 288.8 | 1.3 | 68.9 | 2.3 |
| 4 −6 2 | 1.4684 | 63.28 | 2 | 227.7 | 0.8 | 56.1 | 1.5 |
| 1 8 4 | 1.4082 | 66.32 | 2 | 141.2 | 0.3 | 55.1 | 1.3 |
| 2 5 9 | 1.4062 | 66.43 | 2 | 159.8 | 0.4 | 62.3 | 1.7 |
| 6 5 5 | 1.3688 | 68.49 | 2 | 452.5 | 2.7 | 108.2 | 4.9 |
| −2 1 9 | 1.3629 | 68.83 | 2 | 475.4 | 2.9 | 116.7 | 5.7 |
| 4 −7 1 | 1.3552 | 69.28 | 2 | 512.7 | 3.3 | 125.3 | 6.5 |
| 3 7 7 | 1.3504 | 69.56 | 2 | 142.7 | 0.3 | 56.4 | 1.3 |
| −1 5 9 | 1.3463 | 69.80 | 2 | 152.9 | 0.3 | 58.9 | 1.4 |
| −2 8 4 | 1.3444 | 69.92 | 2 | 155.2 | 0.3 | 58.1 | 1.4 |

### Limits

As a test, six supercells were drawn from the harmonic phonons' own distribution of displacements, with zero-point motion. This is the rms force that the harmonic constants miss in them, as a share of the whole, at the first of 100, 300 and 600 K where it passes 40%. The test's supercell is smaller than the phonons', and has harmonic constants of its own. A large share need not shift an element's mean frequency much.

| T (K) | All atoms of ordering F3-28 | Sn | Br | Ti | Pb |
| --- | --- | --- | --- | --- | --- |
| 300 | 39% | 29% | 44% | 33% | 32% |
| 600 | 55% | 39% | 60% | 45% | 42% |

| T (K) | All atoms of ordering F3-1 | Ti | Br | Sn | Pb |
| --- | --- | --- | --- | --- | --- |
| 300 | 38% | 31% | 44% | 29% | 33% |
| 600 | 53% | 44% | 58% | 39% | 39% |

| T (K) | All atoms of ordering F3-55 | Ti | Br | Pb | Sn |
| --- | --- | --- | --- | --- | --- |
| 300 | 39% | 32% | 44% | 35% | 26% |
| 600 | 52% | 41% | 58% | 40% | 41% |

| T (K) | All atoms of ordering F3-78 | Ti | Br | Pb | Sn |
| --- | --- | --- | --- | --- | --- |
| 300 | 37% | 29% | 43% | 32% | 28% |
| 600 | 56% | 41% | 63% | 43% | 44% |

Texture, absorption, anomalous scattering and diffuse scattering are left out. No thermal expansion could be calculated for ordering F3-28, so its cell is the static one, and a warm sample's lines would shift. No thermal expansion could be calculated for ordering F3-1, so its cell is the static one, and a warm sample's lines would shift. No thermal expansion could be calculated for ordering F3-55, so its cell is the static one, and a warm sample's lines would shift. No thermal expansion could be calculated for ordering F3-78, so its cell is the static one, and a warm sample's lines would shift. Each ordering is periodic, so lines that come only from its order would be weaker, broader or absent in a disordered sample. With the force constants interpolated between the supercell's own wave vectors, ordering F3-28 has imaginary modes down to 0.06i THz, which are left out of any sum that meets them. At q = (−1/18, −1/18, 1/9) in the conventional cell's reciprocal axes, interpolation gives 0.06i THz, and a supercell that holds that wave vector gives 0.14 THz. So that mode is an artefact of the interpolation. With the force constants interpolated between the supercell's own wave vectors, ordering F3-1 has imaginary modes down to 0.06i THz, which are left out of any sum that meets them. At q = (−1/20, −1/20, 1/10) in the conventional cell's reciprocal axes, interpolation gives 0.06i THz, and a supercell that holds that wave vector gives 0.13 THz. So that mode is an artefact of the interpolation. With the force constants interpolated between the supercell's own wave vectors, ordering F3-55 has imaginary modes down to 0.02i THz, which are left out of any sum that meets them. They may be artefacts of that interpolation. With the force constants interpolated between the supercell's own wave vectors, ordering F3-78 has imaginary modes down to 0.03i THz, which are left out of any sum that meets them. They may be artefacts of that interpolation. In ordering F3-28 55% of the rms force at 600 K isn't harmonic, so its values at that temperature and above are rough. For Br in ordering F3-28 44% of the rms force isn't harmonic at 300 K, so that element's motion is rough from there. In ordering F3-1 53% of the rms force at 600 K isn't harmonic, so its values at that temperature and above are rough. For Br in ordering F3-1 44% of the rms force isn't harmonic at 300 K, so that element's motion is rough from there. In ordering F3-55 52% of the rms force at 600 K isn't harmonic, so its values at that temperature and above are rough. For Br in ordering F3-55 44% of the rms force isn't harmonic at 300 K, so that element's motion is rough from there. In ordering F3-78 56% of the rms force at 600 K isn't harmonic, so its values at that temperature and above are rough. For Br in ordering F3-78 43% of the rms force isn't harmonic at 300 K, so that element's motion is rough from there. No separate long-range electric term is added to the phonons, so the splitting of longitudinal from transverse optical modes is missing at Γ and rough near it.

## Local structure and the atoms' vibrations of polymorph F3

The phonons here are calculated in the learned interatomic potential that was used for the structure search.

Total scattering and X-ray absorption fine structure see distances between atoms, blurred by vibration. Neighbours tend to move together, so the blur is less than their separate motions would give. For two atoms joined by the unit vector d, the mean square relative displacement is σ² = d·U₁·d + d·U₂·d − 2⟨(d·u₁)(d·u₂)⟩, where U is an atom's own mean square displacement and the last term is summed over all the phonons with their phases.

Polymorph F3 is an ensemble of orderings. This covers ordering F3-28 (P1, 45 atoms), ordering F3-1 (P1, 45 atoms), ordering F3-55 (P1, 45 atoms) and ordering F3-78 (P1, 45 atoms), which stand for 41%, 30%, 18% and 10% of its weight at 300 K, each for itself and for any uncalculated orderings that are assigned to it.

### Ordering F3-28

The phonons are the learned potential's, from a supercell of 1170 atoms and a mesh of 8×8×6 wave vectors. Distances are those of its static structure, with no thermal expansion.

#### Near contacts

Each row is a set of contacts that symmetry makes equal, in the first shell of its two elements. Two elements are listed if their shortest distance is within 1.25 times the larger of their nearest-neighbour distances. A shell ends at the widest gap in their distances that begins within 1.35 times the shortest. σ² is in Å². The last column is the share of the two atoms' separate motion at 300 K that their moving together removes.

| Pair | Length (Å) | In the primitive cell | σ² at 20 K | σ² at 100 K | σ² at 200 K | σ² at 300 K | σ² at 450 K | σ² at 600 K | Correlation |
| --- | --- | --- | --- | --- | --- | --- | --- | --- | --- |
| Ti–Br | 2.313 | 1 | 0.0015 | 0.0016 | 0.0019 | 0.0023 | 0.0031 | 0.0040 | 96% |
| Ti–Br | 2.313 | 1 | 0.0015 | 0.0016 | 0.0019 | 0.0023 | 0.0031 | 0.0040 | 96% |
| Ti–Br | 2.314 | 1 | 0.0015 | 0.0016 | 0.0019 | 0.0023 | 0.0031 | 0.0040 | 96% |
| Ti–Br | 2.315 | 1 | 0.0015 | 0.0016 | 0.0019 | 0.0023 | 0.0031 | 0.0040 | 96% |
| Ti–Br | 2.315 | 1 | 0.0015 | 0.0016 | 0.0019 | 0.0023 | 0.0031 | 0.0040 | 96% |
| Ti–Br | 2.315 | 1 | 0.0015 | 0.0016 | 0.0019 | 0.0023 | 0.0031 | 0.0040 | 96% |
| Ti–Br | 2.315 | 1 | 0.0015 | 0.0016 | 0.0019 | 0.0023 | 0.0031 | 0.0040 | 96% |
| Ti–Br | 2.315 | 1 | 0.0015 | 0.0016 | 0.0019 | 0.0023 | 0.0032 | 0.0040 | 96% |
| Ti–Br | 2.315 | 1 | 0.0015 | 0.0016 | 0.0019 | 0.0023 | 0.0031 | 0.0040 | 96% |
| Ti–Br | 2.315 | 1 | 0.0015 | 0.0016 | 0.0019 | 0.0023 | 0.0031 | 0.0040 | 96% |
| Ti–Br | 2.315 | 1 | 0.0015 | 0.0016 | 0.0019 | 0.0023 | 0.0031 | 0.0040 | 96% |
| Ti–Br | 2.315 | 1 | 0.0015 | 0.0016 | 0.0019 | 0.0023 | 0.0031 | 0.0040 | 96% |
| Ti–Br | 2.315 | 1 | 0.0015 | 0.0016 | 0.0019 | 0.0023 | 0.0031 | 0.0040 | 96% |
| Ti–Br | 2.315 | 1 | 0.0015 | 0.0016 | 0.0019 | 0.0023 | 0.0031 | 0.0040 | 96% |
| Ti–Br | 2.315 | 1 | 0.0015 | 0.0016 | 0.0019 | 0.0023 | 0.0031 | 0.0040 | 96% |
| Ti–Br | 2.315 | 1 | 0.0015 | 0.0016 | 0.0019 | 0.0023 | 0.0031 | 0.0040 | 97% |
| Ti–Br | 2.316 | 1 | 0.0015 | 0.0016 | 0.0019 | 0.0023 | 0.0031 | 0.0040 | 96% |
| Ti–Br | 2.316 | 1 | 0.0015 | 0.0016 | 0.0019 | 0.0023 | 0.0031 | 0.0040 | 96% |
| Ti–Br | 2.317 | 1 | 0.0015 | 0.0016 | 0.0019 | 0.0023 | 0.0032 | 0.0040 | 96% |
| Ti–Br | 2.317 | 1 | 0.0015 | 0.0016 | 0.0019 | 0.0023 | 0.0031 | 0.0040 | 96% |
| Ti–Br | 2.317 | 1 | 0.0015 | 0.0016 | 0.0019 | 0.0023 | 0.0032 | 0.0040 | 96% |
| Ti–Br | 2.317 | 1 | 0.0015 | 0.0016 | 0.0019 | 0.0023 | 0.0031 | 0.0040 | 96% |
| Ti–Br | 2.318 | 1 | 0.0016 | 0.0016 | 0.0019 | 0.0023 | 0.0032 | 0.0041 | 96% |
| Ti–Br | 2.318 | 1 | 0.0016 | 0.0016 | 0.0019 | 0.0023 | 0.0032 | 0.0041 | 96% |
| Sn–Br | 2.431 | 1 | 0.0013 | 0.0014 | 0.0017 | 0.0023 | 0.0032 | 0.0041 | 96% |
| Sn–Br | 2.432 | 1 | 0.0013 | 0.0014 | 0.0017 | 0.0023 | 0.0032 | 0.0042 | 96% |
| Sn–Br | 2.433 | 1 | 0.0013 | 0.0014 | 0.0017 | 0.0023 | 0.0032 | 0.0042 | 96% |
| Sn–Br | 2.433 | 1 | 0.0013 | 0.0014 | 0.0017 | 0.0023 | 0.0032 | 0.0042 | 96% |
| Sn–Br | 2.433 | 1 | 0.0013 | 0.0014 | 0.0017 | 0.0023 | 0.0032 | 0.0042 | 96% |
| Sn–Br | 2.433 | 1 | 0.0013 | 0.0014 | 0.0017 | 0.0023 | 0.0032 | 0.0042 | 96% |
| Sn–Br | 2.434 | 1 | 0.0013 | 0.0014 | 0.0017 | 0.0023 | 0.0032 | 0.0042 | 96% |
| Sn–Br | 2.435 | 1 | 0.0013 | 0.0014 | 0.0017 | 0.0023 | 0.0032 | 0.0042 | 96% |
| Pb–Br | 2.513 | 1 | 0.0013 | 0.0014 | 0.0019 | 0.0026 | 0.0037 | 0.0048 | 95% |
| Pb–Br | 2.516 | 1 | 0.0013 | 0.0014 | 0.0019 | 0.0026 | 0.0037 | 0.0048 | 96% |
| Pb–Br | 2.519 | 1 | 0.0013 | 0.0014 | 0.0019 | 0.0026 | 0.0037 | 0.0049 | 96% |
| Pb–Br | 2.519 | 1 | 0.0013 | 0.0014 | 0.0019 | 0.0026 | 0.0037 | 0.0049 | 96% |

Where a shell is narrow, a measurement sees its thermal σ² and the static variance of its lengths added together. By kind, and split at any gap of over 0.2 Å, these are:

| Pair | Contacts in the primitive cell | Mean length (Å) | Static variance (Å²) | Thermal σ² at 20 K (Å²) | At 300 K | Range of lengths (Å) | Range of σ² at 300 K |
| --- | --- | --- | --- | --- | --- | --- | --- |
| Ti–Br | 24 | 2.315 | 0.0000 | 0.0015 | 0.0023 | 2.313 to 2.318 | 0.0023 to 0.0023 |
| Sn–Br | 8 | 2.433 | 0.0000 | 0.0013 | 0.0023 | 2.431 to 2.435 | 0.0023 to 0.0023 |
| Pb–Br | 4 | 2.517 | 0.0000 | 0.0013 | 0.0026 | 2.513 to 2.519 | 0.0026 to 0.0026 |

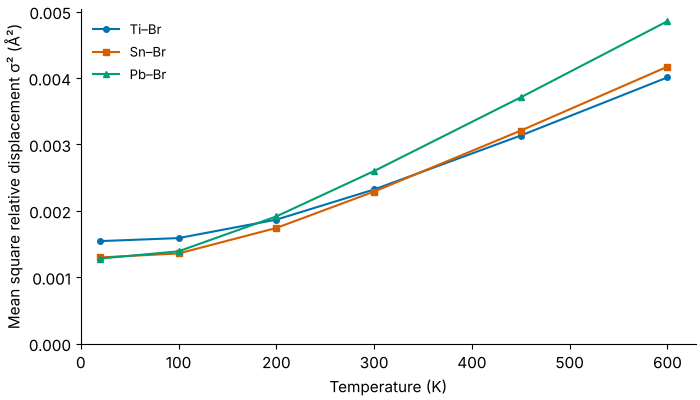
The mean σ² of each kind of near contact in ordering F3-28. A stiff bond has a small value that rises slowly.

#### Pair distribution

Every pair within 13.5 Å adds a Gaussian of variance σ² at its distance. With ρᵢⱼ(r) the pairs of two elements per Å and per atom, each counted from both of its atoms, ρ the atoms per Å³ and w an element's weight, G(r) = Σ wᵢ·wⱼ·ρᵢⱼ(r)/(⟨w⟩²·r) − 4πr·ρ. Here ρ = 1/34.161. For X-rays w is taken as the atomic number, and for neutrons it is the natural element's scattering length in pymatgen's table. That length is negative for Ti, whose pairs with the other elements give negative peaks. At 300 K, in 1/Å²:

| r (Å) | X-rays | neutrons |
| --- | --- | --- |
| 1.20 | −0.44 | −0.44 |
| 1.30 | −0.48 | −0.48 |
| 1.40 | −0.52 | −0.52 |
| 1.50 | −0.55 | −0.55 |
| 1.60 | −0.59 | −0.59 |
| 1.70 | −0.63 | −0.63 |
| 1.80 | −0.66 | −0.66 |
| 1.90 | −0.70 | −0.70 |
| 2.00 | −0.74 | −0.74 |
| 2.10 | −0.77 | −0.77 |
| 2.20 | −0.67 | −0.99 |
| 2.30 | 1.49 | −3.66 |
| 2.40 | 1.11 | −0.03 |
| 2.50 | 0.95 | 0.84 |
| 2.60 | −0.62 | −0.65 |
| 2.70 | −0.99 | −0.99 |
| 2.80 | −1.03 | −1.03 |
| 2.90 | −1.06 | −1.06 |
| 3.00 | −1.09 | −1.09 |
| 3.10 | −1.11 | −1.10 |
| 3.20 | −1.09 | −1.05 |
| 3.30 | −1.01 | −0.90 |
| 3.40 | −0.80 | −0.55 |
| 3.50 | −0.35 | 0.16 |
| 3.60 | 0.53 | 1.53 |
| 3.70 | 1.73 | 3.38 |
| 3.80 | 2.56 | 4.62 |
| 3.90 | 2.54 | 4.54 |
| 4.00 | 2.03 | 3.67 |
| 4.10 | 1.36 | 2.50 |
| 4.20 | 0.71 | 1.27 |
| 4.30 | 0.26 | 0.20 |
| 4.40 | 0.07 | −0.57 |
| 4.50 | 0.04 | −1.04 |
| 4.60 | −0.02 | −1.30 |
| 4.70 | −0.23 | −1.43 |
| 4.80 | −0.57 | −1.48 |
| 4.90 | −0.93 | −1.48 |
| 5.00 | −1.16 | −1.41 |
| 5.10 | −1.20 | −1.25 |
| 5.20 | −1.05 | −1.01 |
| 5.30 | −0.77 | −0.75 |
| 5.40 | −0.44 | −0.55 |
| 5.50 | −0.19 | −0.46 |
| 5.60 | −0.08 | −0.53 |
| 5.70 | −0.11 | −0.73 |
| 5.80 | −0.23 | −0.97 |
| 5.90 | −0.36 | −1.20 |
| 6.00 | −0.49 | −1.32 |
| 6.10 | −0.60 | −1.30 |
| 6.20 | −0.63 | −1.05 |
| 6.30 | −0.51 | −0.56 |
| 6.40 | −0.16 | 0.20 |
| 6.50 | 0.37 | 1.11 |
| 6.60 | 0.97 | 1.99 |
| 6.70 | 1.45 | 2.60 |
| 6.80 | 1.64 | 2.76 |
| 6.90 | 1.51 | 2.43 |
| 7.00 | 1.18 | 1.78 |
| 7.10 | 0.78 | 1.06 |
| 7.20 | 0.44 | 0.51 |
| 7.30 | 0.19 | 0.21 |
| 7.40 | 0.05 | 0.15 |
| 7.50 | −0.01 | 0.20 |
| 7.60 | −0.01 | 0.22 |
| 7.70 | −0.01 | 0.11 |
| 7.80 | −0.02 | −0.15 |
| 7.90 | −0.07 | −0.54 |
| 8.00 | −0.16 | −0.97 |

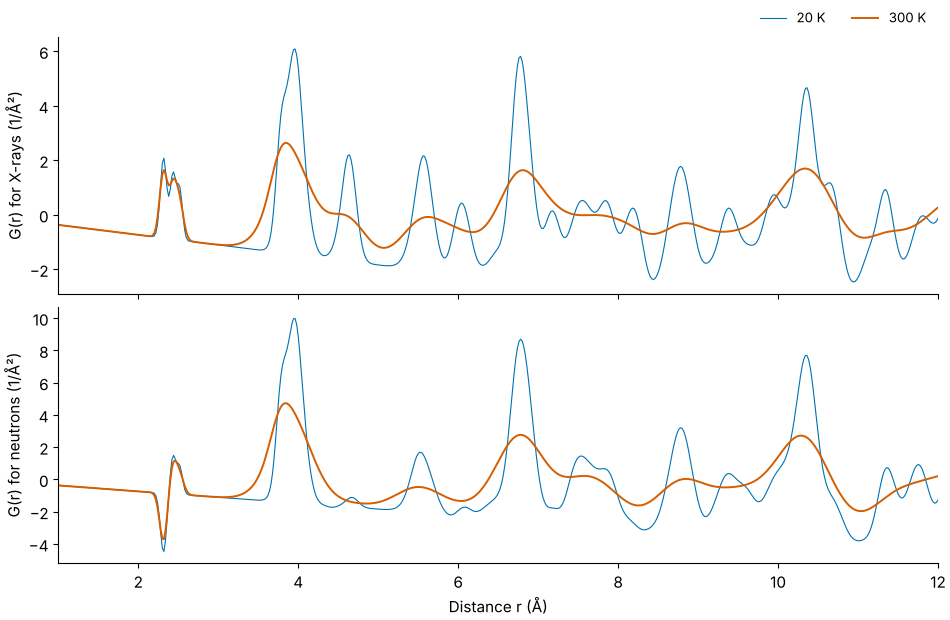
The reduced pair distribution function of ordering F3-28 at 20 and 300 K, weighted for X-rays and for neutrons. The peaks' widths come from harmonic vibration alone, with no instrument's blur.

#### Kinetic energies and isotopes

An atom's kinetic energy K is half of its share of every mode's energy, and its mean force constant is its mass times its mean square angular frequency. K exceeds the classical 3kT/2 by an amount that, when hot, goes as the force constant over the mass, so among one element's sites the stiffest draws the heavy isotopes most. Modes too soft to count elsewhere are given their classical energy here. For a nominal isotope one unit heavier than the element's mean mass m, whether or not it has one, ln β = (K/kT − 3/2)/(m + 1), to first order in the mass. For the first site below at 300 K that is (46.827/25.852 − 1.5)/(47.87 + 1) = 6.37×10⁻³. Between two phases at equilibrium the difference of their 1000 ln β is the vibrational part of the fractionation, per thousand. In the heaviest elements the nucleus's size matters more.

| Element | Atoms | Nearest neighbour (Å) | K at 20 K (meV) | K at 300 K | K at 600 K | Force constant (N/m) | 1000 ln β at 300 K | At 600 K |
| --- | --- | --- | --- | --- | --- | --- | --- | --- |
| Ti | 1 | 2.315 | 28.402 | 46.827 | 81.750 | 323 | 6.37 | 1.66 |
| Ti | 1 | 2.313 | 28.430 | 46.832 | 81.752 | 323 | 6.38 | 1.66 |
| Ti | 1 | 2.315 | 28.401 | 46.824 | 81.748 | 323 | 6.37 | 1.66 |
| Ti | 1 | 2.314 | 28.413 | 46.830 | 81.751 | 323 | 6.37 | 1.66 |
| Ti | 1 | 2.315 | 28.371 | 46.810 | 81.741 | 322 | 6.36 | 1.66 |
| Ti | 1 | 2.315 | 28.400 | 46.826 | 81.749 | 323 | 6.37 | 1.66 |
| Br | 1 | 2.318 | 9.170 | 40.079 | 78.224 | 85 | 0.62 | 0.16 |
| Br | 1 | 2.432 | 9.651 | 40.071 | 78.213 | 84 | 0.62 | 0.16 |
| Br | 1 | 2.433 | 9.557 | 40.060 | 78.208 | 83 | 0.61 | 0.16 |
| Br | 1 | 2.433 | 9.596 | 40.067 | 78.212 | 84 | 0.62 | 0.16 |
| Br | 1 | 2.315 | 9.107 | 40.094 | 78.233 | 87 | 0.63 | 0.16 |
| Br | 1 | 2.316 | 9.161 | 40.093 | 78.232 | 86 | 0.63 | 0.16 |
| Br | 1 | 2.313 | 9.131 | 40.091 | 78.231 | 86 | 0.63 | 0.16 |
| Br | 1 | 2.315 | 9.071 | 40.089 | 78.230 | 86 | 0.63 | 0.16 |
| Br | 1 | 2.434 | 9.497 | 40.052 | 78.204 | 83 | 0.61 | 0.15 |
| Br | 1 | 2.433 | 9.504 | 40.054 | 78.205 | 83 | 0.61 | 0.16 |
| Br | 1 | 2.519 | 9.150 | 39.877 | 78.112 | 71 | 0.53 | 0.13 |
| Br | 1 | 2.315 | 9.110 | 40.091 | 78.231 | 86 | 0.63 | 0.16 |
| Br | 1 | 2.316 | 9.201 | 40.091 | 78.230 | 86 | 0.63 | 0.16 |
| Br | 1 | 2.315 | 9.182 | 40.090 | 78.230 | 86 | 0.63 | 0.16 |
| Br | 1 | 2.315 | 9.134 | 40.090 | 78.230 | 86 | 0.63 | 0.16 |
| Br | 1 | 2.315 | 9.214 | 40.105 | 78.238 | 87 | 0.63 | 0.16 |
| Br | 1 | 2.317 | 9.077 | 40.082 | 78.226 | 86 | 0.62 | 0.16 |
| Br | 1 | 2.433 | 9.575 | 40.063 | 78.209 | 83 | 0.61 | 0.16 |
| Br | 1 | 2.513 | 9.252 | 39.894 | 78.121 | 72 | 0.53 | 0.14 |
| Br | 1 | 2.315 | 9.133 | 40.097 | 78.234 | 87 | 0.63 | 0.16 |
| Br | 1 | 2.318 | 9.076 | 40.073 | 78.221 | 85 | 0.62 | 0.16 |
| Br | 1 | 2.313 | 9.195 | 40.102 | 78.236 | 87 | 0.63 | 0.16 |
| Br | 1 | 2.435 | 9.501 | 40.051 | 78.203 | 82 | 0.61 | 0.15 |
| Br | 1 | 2.315 | 9.137 | 40.092 | 78.231 | 86 | 0.63 | 0.16 |
| Br | 1 | 2.317 | 9.145 | 40.081 | 78.225 | 86 | 0.62 | 0.16 |
| Br | 1 | 2.315 | 9.222 | 40.097 | 78.234 | 87 | 0.63 | 0.16 |
| Br | 1 | 2.315 | 9.177 | 40.095 | 78.233 | 87 | 0.63 | 0.16 |
| Br | 1 | 2.315 | 9.255 | 40.107 | 78.239 | 87 | 0.64 | 0.16 |
| Br | 1 | 2.315 | 9.081 | 40.090 | 78.231 | 86 | 0.63 | 0.16 |
| Br | 1 | 2.315 | 9.130 | 40.090 | 78.230 | 86 | 0.63 | 0.16 |
| Br | 1 | 2.431 | 9.598 | 40.066 | 78.211 | 83 | 0.62 | 0.16 |
| Br | 1 | 2.317 | 9.056 | 40.083 | 78.227 | 86 | 0.62 | 0.16 |
| Br | 1 | 2.519 | 9.137 | 39.876 | 78.112 | 71 | 0.52 | 0.13 |
| Br | 1 | 2.516 | 9.199 | 39.892 | 78.120 | 72 | 0.53 | 0.13 |
| Br | 1 | 2.317 | 9.085 | 40.081 | 78.225 | 86 | 0.62 | 0.16 |
| Br | 1 | 2.314 | 9.154 | 40.098 | 78.235 | 87 | 0.63 | 0.16 |
| Sn | 1 | 2.431 | 15.276 | 41.642 | 79.019 | 277 | 0.93 | 0.24 |
| Sn | 1 | 2.432 | 15.275 | 41.646 | 79.021 | 278 | 0.93 | 0.24 |
| Pb | 1 | 2.513 | 10.055 | 40.187 | 78.271 | 236 | 0.26 | 0.07 |

### Ordering F3-1

The phonons are the learned potential's, from a supercell of 1170 atoms and a mesh of 8×8×6 wave vectors. Distances are those of its static structure, with no thermal expansion.

#### Near contacts

Each row is a set of contacts that symmetry makes equal, in the first shell of its two elements. Two elements are listed if their shortest distance is within 1.25 times the larger of their nearest-neighbour distances. A shell ends at the widest gap in their distances that begins within 1.35 times the shortest. σ² is in Å². The last column is the share of the two atoms' separate motion at 300 K that their moving together removes.

| Pair | Length (Å) | In the primitive cell | σ² at 20 K | σ² at 100 K | σ² at 200 K | σ² at 300 K | σ² at 450 K | σ² at 600 K | Correlation |
| --- | --- | --- | --- | --- | --- | --- | --- | --- | --- |
| Ti–Br | 2.313 | 1 | 0.0015 | 0.0016 | 0.0019 | 0.0023 | 0.0031 | 0.0040 | 96% |
| Ti–Br | 2.314 | 1 | 0.0015 | 0.0016 | 0.0019 | 0.0023 | 0.0031 | 0.0040 | 96% |
| Ti–Br | 2.314 | 1 | 0.0015 | 0.0016 | 0.0019 | 0.0023 | 0.0031 | 0.0040 | 96% |
| Ti–Br | 2.314 | 1 | 0.0015 | 0.0016 | 0.0019 | 0.0023 | 0.0031 | 0.0040 | 96% |
| Ti–Br | 2.314 | 1 | 0.0015 | 0.0016 | 0.0019 | 0.0023 | 0.0031 | 0.0040 | 96% |
| Ti–Br | 2.314 | 1 | 0.0015 | 0.0016 | 0.0019 | 0.0023 | 0.0031 | 0.0040 | 96% |
| Ti–Br | 2.315 | 1 | 0.0015 | 0.0016 | 0.0019 | 0.0023 | 0.0031 | 0.0040 | 96% |
| Ti–Br | 2.315 | 1 | 0.0015 | 0.0016 | 0.0019 | 0.0023 | 0.0031 | 0.0040 | 96% |
| Ti–Br | 2.315 | 1 | 0.0015 | 0.0016 | 0.0019 | 0.0023 | 0.0031 | 0.0040 | 96% |
| Ti–Br | 2.315 | 1 | 0.0015 | 0.0016 | 0.0019 | 0.0023 | 0.0031 | 0.0040 | 96% |
| Ti–Br | 2.315 | 1 | 0.0015 | 0.0016 | 0.0019 | 0.0023 | 0.0031 | 0.0040 | 96% |
| Ti–Br | 2.315 | 1 | 0.0015 | 0.0016 | 0.0019 | 0.0023 | 0.0031 | 0.0040 | 96% |
| Ti–Br | 2.315 | 1 | 0.0015 | 0.0016 | 0.0019 | 0.0023 | 0.0031 | 0.0040 | 96% |
| Ti–Br | 2.316 | 1 | 0.0015 | 0.0016 | 0.0019 | 0.0023 | 0.0031 | 0.0040 | 96% |
| Ti–Br | 2.316 | 1 | 0.0015 | 0.0016 | 0.0019 | 0.0023 | 0.0031 | 0.0040 | 96% |
| Ti–Br | 2.316 | 1 | 0.0015 | 0.0016 | 0.0019 | 0.0023 | 0.0032 | 0.0040 | 96% |
| Ti–Br | 2.316 | 1 | 0.0015 | 0.0016 | 0.0019 | 0.0023 | 0.0031 | 0.0040 | 96% |
| Ti–Br | 2.316 | 1 | 0.0015 | 0.0016 | 0.0019 | 0.0023 | 0.0031 | 0.0040 | 96% |
| Ti–Br | 2.316 | 1 | 0.0015 | 0.0016 | 0.0019 | 0.0023 | 0.0031 | 0.0040 | 96% |
| Ti–Br | 2.317 | 1 | 0.0015 | 0.0016 | 0.0019 | 0.0023 | 0.0032 | 0.0040 | 96% |
| Ti–Br | 2.317 | 1 | 0.0015 | 0.0016 | 0.0019 | 0.0023 | 0.0031 | 0.0040 | 96% |
| Ti–Br | 2.317 | 1 | 0.0015 | 0.0016 | 0.0019 | 0.0023 | 0.0032 | 0.0040 | 96% |
| Ti–Br | 2.317 | 1 | 0.0015 | 0.0016 | 0.0019 | 0.0023 | 0.0031 | 0.0040 | 96% |
| Ti–Br | 2.317 | 1 | 0.0015 | 0.0016 | 0.0019 | 0.0023 | 0.0032 | 0.0040 | 96% |
| Sn–Br | 2.431 | 1 | 0.0013 | 0.0014 | 0.0017 | 0.0023 | 0.0032 | 0.0041 | 96% |
| Sn–Br | 2.431 | 1 | 0.0013 | 0.0013 | 0.0017 | 0.0023 | 0.0032 | 0.0041 | 96% |
| Sn–Br | 2.433 | 1 | 0.0013 | 0.0014 | 0.0017 | 0.0023 | 0.0032 | 0.0042 | 96% |
| Sn–Br | 2.433 | 1 | 0.0013 | 0.0014 | 0.0017 | 0.0023 | 0.0032 | 0.0042 | 96% |
| Sn–Br | 2.433 | 1 | 0.0013 | 0.0014 | 0.0017 | 0.0023 | 0.0032 | 0.0042 | 96% |
| Sn–Br | 2.435 | 1 | 0.0013 | 0.0014 | 0.0017 | 0.0023 | 0.0032 | 0.0042 | 96% |
| Sn–Br | 2.436 | 1 | 0.0013 | 0.0014 | 0.0018 | 0.0023 | 0.0032 | 0.0042 | 96% |
| Sn–Br | 2.436 | 1 | 0.0013 | 0.0014 | 0.0018 | 0.0023 | 0.0032 | 0.0042 | 96% |
| Pb–Br | 2.513 | 1 | 0.0013 | 0.0014 | 0.0019 | 0.0026 | 0.0037 | 0.0048 | 95% |
| Pb–Br | 2.514 | 1 | 0.0013 | 0.0014 | 0.0019 | 0.0026 | 0.0037 | 0.0048 | 96% |
| Pb–Br | 2.519 | 1 | 0.0013 | 0.0014 | 0.0019 | 0.0026 | 0.0037 | 0.0049 | 96% |
| Pb–Br | 2.519 | 1 | 0.0013 | 0.0014 | 0.0019 | 0.0026 | 0.0037 | 0.0049 | 96% |

Where a shell is narrow, a measurement sees its thermal σ² and the static variance of its lengths added together. By kind, and split at any gap of over 0.2 Å, these are:

| Pair | Contacts in the primitive cell | Mean length (Å) | Static variance (Å²) | Thermal σ² at 20 K (Å²) | At 300 K | Range of lengths (Å) | Range of σ² at 300 K |
| --- | --- | --- | --- | --- | --- | --- | --- |
| Ti–Br | 24 | 2.315 | 0.0000 | 0.0015 | 0.0023 | 2.313 to 2.317 | 0.0023 to 0.0023 |
| Sn–Br | 8 | 2.433 | 0.0000 | 0.0013 | 0.0023 | 2.431 to 2.436 | 0.0023 to 0.0023 |
| Pb–Br | 4 | 2.516 | 0.0000 | 0.0013 | 0.0026 | 2.513 to 2.519 | 0.0026 to 0.0026 |

#### Pair distribution

Every pair within 13.5 Å adds a Gaussian of variance σ² at its distance. With ρᵢⱼ(r) the pairs of two elements per Å and per atom, each counted from both of its atoms, ρ the atoms per Å³ and w an element's weight, G(r) = Σ wᵢ·wⱼ·ρᵢⱼ(r)/(⟨w⟩²·r) − 4πr·ρ. Here ρ = 1/34.147. For X-rays w is taken as the atomic number, and for neutrons it is the natural element's scattering length in pymatgen's table. That length is negative for Ti, whose pairs with the other elements give negative peaks. At 300 K, in 1/Å²:

| r (Å) | X-rays | neutrons |
| --- | --- | --- |
| 1.20 | −0.44 | −0.44 |
| 1.30 | −0.48 | −0.48 |
| 1.40 | −0.52 | −0.52 |
| 1.50 | −0.55 | −0.55 |
| 1.60 | −0.59 | −0.59 |
| 1.70 | −0.63 | −0.63 |
| 1.80 | −0.66 | −0.66 |
| 1.90 | −0.70 | −0.70 |
| 2.00 | −0.74 | −0.74 |
| 2.10 | −0.77 | −0.77 |
| 2.20 | −0.67 | −0.99 |
| 2.30 | 1.49 | −3.66 |
| 2.40 | 1.10 | −0.04 |
| 2.50 | 0.97 | 0.85 |
| 2.60 | −0.63 | −0.65 |
| 2.70 | −0.99 | −0.99 |
| 2.80 | −1.03 | −1.03 |
| 2.90 | −1.06 | −1.06 |
| 3.00 | −1.10 | −1.09 |
| 3.10 | −1.11 | −1.10 |
| 3.20 | −1.10 | −1.05 |
| 3.30 | −1.01 | −0.90 |
| 3.40 | −0.80 | −0.56 |
| 3.50 | −0.35 | 0.16 |
| 3.60 | 0.53 | 1.53 |
| 3.70 | 1.73 | 3.38 |
| 3.80 | 2.55 | 4.61 |
| 3.90 | 2.53 | 4.53 |
| 4.00 | 2.02 | 3.67 |
| 4.10 | 1.36 | 2.51 |
| 4.20 | 0.72 | 1.28 |
| 4.30 | 0.27 | 0.22 |
| 4.40 | 0.09 | −0.56 |
| 4.50 | 0.05 | −1.04 |
| 4.60 | −0.02 | −1.31 |
| 4.70 | −0.24 | −1.44 |
| 4.80 | −0.58 | −1.50 |
| 4.90 | −0.94 | −1.49 |
| 5.00 | −1.17 | −1.42 |
| 5.10 | −1.22 | −1.26 |
| 5.20 | −1.07 | −1.03 |
| 5.30 | −0.78 | −0.76 |
| 5.40 | −0.45 | −0.54 |
| 5.50 | −0.19 | −0.43 |
| 5.60 | −0.06 | −0.48 |
| 5.70 | −0.09 | −0.66 |
| 5.80 | −0.20 | −0.92 |
| 5.90 | −0.35 | −1.16 |
| 6.00 | −0.48 | −1.31 |
| 6.10 | −0.60 | −1.30 |
| 6.20 | −0.64 | −1.07 |
| 6.30 | −0.52 | −0.58 |
| 6.40 | −0.18 | 0.19 |
| 6.50 | 0.38 | 1.13 |
| 6.60 | 1.01 | 2.05 |
| 6.70 | 1.50 | 2.68 |
| 6.80 | 1.69 | 2.82 |
| 6.90 | 1.54 | 2.45 |
| 7.00 | 1.17 | 1.75 |
| 7.10 | 0.75 | 1.00 |
| 7.20 | 0.39 | 0.44 |
| 7.30 | 0.15 | 0.16 |
| 7.40 | 0.02 | 0.12 |
| 7.50 | −0.03 | 0.19 |
| 7.60 | −0.02 | 0.23 |
| 7.70 | 0.00 | 0.13 |
| 7.80 | −0.01 | −0.14 |
| 7.90 | −0.06 | −0.54 |
| 8.00 | −0.15 | −0.98 |

#### Kinetic energies and isotopes

An atom's kinetic energy K is half of its share of every mode's energy, and its mean force constant is its mass times its mean square angular frequency. K exceeds the classical 3kT/2 by an amount that, when hot, goes as the force constant over the mass, so among one element's sites the stiffest draws the heavy isotopes most. Modes too soft to count elsewhere are given their classical energy here. For a nominal isotope one unit heavier than the element's mean mass m, whether or not it has one, ln β = (K/kT − 3/2)/(m + 1), to first order in the mass. For the first site below at 300 K that is (46.835/25.852 − 1.5)/(47.87 + 1) = 6.38×10⁻³. Between two phases at equilibrium the difference of their 1000 ln β is the vibrational part of the fractionation, per thousand. In the heaviest elements the nucleus's size matters more.

| Element | Atoms | Nearest neighbour (Å) | K at 20 K (meV) | K at 300 K | K at 600 K | Force constant (N/m) | 1000 ln β at 300 K | At 600 K |
| --- | --- | --- | --- | --- | --- | --- | --- | --- |
| Ti | 1 | 2.313 | 28.438 | 46.835 | 81.754 | 323 | 6.38 | 1.66 |
| Ti | 1 | 2.314 | 28.400 | 46.827 | 81.750 | 323 | 6.37 | 1.66 |
| Ti | 1 | 2.314 | 28.420 | 46.833 | 81.753 | 323 | 6.38 | 1.66 |
| Ti | 1 | 2.314 | 28.399 | 46.824 | 81.748 | 323 | 6.37 | 1.66 |
| Ti | 1 | 2.315 | 28.381 | 46.815 | 81.743 | 322 | 6.36 | 1.66 |
| Ti | 1 | 2.314 | 28.394 | 46.820 | 81.746 | 323 | 6.37 | 1.66 |
| Br | 1 | 2.316 | 9.192 | 40.093 | 78.231 | 86 | 0.63 | 0.16 |
| Br | 1 | 2.317 | 9.103 | 40.076 | 78.223 | 85 | 0.62 | 0.16 |
| Br | 1 | 2.315 | 9.138 | 40.092 | 78.231 | 86 | 0.63 | 0.16 |
| Br | 1 | 2.315 | 9.193 | 40.100 | 78.235 | 87 | 0.63 | 0.16 |
| Br | 1 | 2.317 | 9.056 | 40.080 | 78.225 | 86 | 0.62 | 0.16 |
| Br | 1 | 2.315 | 9.192 | 40.096 | 78.233 | 87 | 0.63 | 0.16 |
| Br | 1 | 2.431 | 9.669 | 40.070 | 78.213 | 84 | 0.62 | 0.16 |
| Br | 1 | 2.315 | 9.080 | 40.089 | 78.230 | 86 | 0.63 | 0.16 |
| Br | 1 | 2.317 | 9.086 | 40.080 | 78.225 | 86 | 0.62 | 0.16 |
| Br | 1 | 2.314 | 9.205 | 40.100 | 78.236 | 87 | 0.63 | 0.16 |
| Br | 1 | 2.519 | 9.143 | 39.876 | 78.112 | 71 | 0.52 | 0.13 |
| Br | 1 | 2.314 | 9.127 | 40.094 | 78.232 | 87 | 0.63 | 0.16 |
| Br | 1 | 2.433 | 9.658 | 40.065 | 78.211 | 83 | 0.62 | 0.16 |
| Br | 1 | 2.316 | 9.204 | 40.090 | 78.230 | 86 | 0.63 | 0.16 |
| Br | 1 | 2.314 | 9.151 | 40.099 | 78.235 | 87 | 0.63 | 0.16 |
| Br | 1 | 2.316 | 9.223 | 40.103 | 78.237 | 87 | 0.63 | 0.16 |
| Br | 1 | 2.433 | 9.461 | 40.055 | 78.205 | 83 | 0.61 | 0.16 |
| Br | 1 | 2.314 | 9.124 | 40.094 | 78.232 | 87 | 0.63 | 0.16 |
| Br | 1 | 2.513 | 9.261 | 39.895 | 78.121 | 72 | 0.53 | 0.14 |
| Br | 1 | 2.435 | 9.470 | 40.050 | 78.203 | 82 | 0.61 | 0.15 |
| Br | 1 | 2.436 | 9.590 | 40.054 | 78.205 | 83 | 0.61 | 0.16 |
| Br | 1 | 2.433 | 9.610 | 40.066 | 78.211 | 83 | 0.62 | 0.16 |
| Br | 1 | 2.317 | 9.069 | 40.077 | 78.223 | 85 | 0.62 | 0.16 |
| Br | 1 | 2.314 | 9.126 | 40.095 | 78.233 | 87 | 0.63 | 0.16 |
| Br | 1 | 2.317 | 9.160 | 40.083 | 78.227 | 86 | 0.62 | 0.16 |
| Br | 1 | 2.315 | 9.213 | 40.094 | 78.232 | 86 | 0.63 | 0.16 |
| Br | 1 | 2.316 | 9.164 | 40.094 | 78.232 | 87 | 0.63 | 0.16 |
| Br | 1 | 2.315 | 9.237 | 40.107 | 78.239 | 87 | 0.64 | 0.16 |
| Br | 1 | 2.316 | 9.090 | 40.087 | 78.229 | 86 | 0.63 | 0.16 |
| Br | 1 | 2.315 | 9.133 | 40.092 | 78.231 | 86 | 0.63 | 0.16 |
| Br | 1 | 2.313 | 9.112 | 40.090 | 78.231 | 86 | 0.63 | 0.16 |
| Br | 1 | 2.316 | 9.071 | 40.085 | 78.228 | 86 | 0.63 | 0.16 |
| Br | 1 | 2.519 | 9.132 | 39.876 | 78.112 | 71 | 0.53 | 0.13 |
| Br | 1 | 2.514 | 9.211 | 39.896 | 78.122 | 72 | 0.53 | 0.14 |
| Br | 1 | 2.436 | 9.598 | 40.057 | 78.206 | 83 | 0.61 | 0.16 |
| Br | 1 | 2.431 | 9.544 | 40.066 | 78.211 | 84 | 0.62 | 0.16 |
| Sn | 1 | 2.431 | 15.254 | 41.635 | 79.015 | 277 | 0.92 | 0.24 |
| Sn | 1 | 2.431 | 15.275 | 41.647 | 79.021 | 278 | 0.93 | 0.24 |
| Pb | 1 | 2.513 | 10.066 | 40.190 | 78.272 | 236 | 0.26 | 0.07 |

### Ordering F3-55

The phonons are the learned potential's, from a supercell of 1170 atoms and a mesh of 8×8×6 wave vectors. Distances are those of its static structure, with no thermal expansion.

#### Near contacts

Each row is a set of contacts that symmetry makes equal, in the first shell of its two elements. Two elements are listed if their shortest distance is within 1.25 times the larger of their nearest-neighbour distances. A shell ends at the widest gap in their distances that begins within 1.35 times the shortest. σ² is in Å². The last column is the share of the two atoms' separate motion at 300 K that their moving together removes.

| Pair | Length (Å) | In the primitive cell | σ² at 20 K | σ² at 100 K | σ² at 200 K | σ² at 300 K | σ² at 450 K | σ² at 600 K | Correlation |
| --- | --- | --- | --- | --- | --- | --- | --- | --- | --- |
| Ti–Br | 2.313 | 1 | 0.0015 | 0.0016 | 0.0019 | 0.0023 | 0.0031 | 0.0040 | 96% |
| Ti–Br | 2.313 | 1 | 0.0015 | 0.0016 | 0.0019 | 0.0023 | 0.0031 | 0.0040 | 96% |
| Ti–Br | 2.314 | 1 | 0.0015 | 0.0016 | 0.0019 | 0.0023 | 0.0031 | 0.0040 | 96% |
| Ti–Br | 2.314 | 1 | 0.0015 | 0.0016 | 0.0019 | 0.0023 | 0.0031 | 0.0040 | 96% |
| Ti–Br | 2.314 | 1 | 0.0015 | 0.0016 | 0.0019 | 0.0023 | 0.0031 | 0.0040 | 96% |
| Ti–Br | 2.314 | 1 | 0.0015 | 0.0016 | 0.0019 | 0.0023 | 0.0031 | 0.0040 | 96% |
| Ti–Br | 2.314 | 1 | 0.0015 | 0.0016 | 0.0019 | 0.0023 | 0.0031 | 0.0040 | 96% |
| Ti–Br | 2.315 | 1 | 0.0015 | 0.0016 | 0.0019 | 0.0023 | 0.0031 | 0.0040 | 96% |
| Ti–Br | 2.315 | 1 | 0.0015 | 0.0016 | 0.0019 | 0.0023 | 0.0031 | 0.0040 | 96% |
| Ti–Br | 2.315 | 1 | 0.0015 | 0.0016 | 0.0019 | 0.0023 | 0.0031 | 0.0040 | 96% |
| Ti–Br | 2.316 | 1 | 0.0015 | 0.0016 | 0.0019 | 0.0023 | 0.0031 | 0.0040 | 96% |
| Ti–Br | 2.316 | 1 | 0.0015 | 0.0016 | 0.0019 | 0.0023 | 0.0031 | 0.0040 | 96% |
| Ti–Br | 2.316 | 1 | 0.0015 | 0.0016 | 0.0019 | 0.0023 | 0.0031 | 0.0040 | 96% |
| Ti–Br | 2.316 | 1 | 0.0015 | 0.0016 | 0.0019 | 0.0023 | 0.0031 | 0.0040 | 96% |
| Ti–Br | 2.316 | 1 | 0.0015 | 0.0016 | 0.0019 | 0.0023 | 0.0031 | 0.0040 | 96% |
| Ti–Br | 2.316 | 1 | 0.0015 | 0.0016 | 0.0019 | 0.0023 | 0.0031 | 0.0040 | 96% |
| Ti–Br | 2.316 | 1 | 0.0015 | 0.0016 | 0.0019 | 0.0023 | 0.0031 | 0.0040 | 96% |
| Ti–Br | 2.316 | 1 | 0.0015 | 0.0016 | 0.0019 | 0.0023 | 0.0031 | 0.0040 | 96% |
| Ti–Br | 2.317 | 1 | 0.0015 | 0.0016 | 0.0019 | 0.0023 | 0.0032 | 0.0041 | 96% |
| Ti–Br | 2.317 | 1 | 0.0015 | 0.0016 | 0.0019 | 0.0023 | 0.0032 | 0.0040 | 96% |
| Ti–Br | 2.317 | 1 | 0.0015 | 0.0016 | 0.0019 | 0.0023 | 0.0031 | 0.0040 | 96% |
| Ti–Br | 2.317 | 1 | 0.0015 | 0.0016 | 0.0019 | 0.0023 | 0.0031 | 0.0040 | 96% |
| Ti–Br | 2.318 | 1 | 0.0015 | 0.0016 | 0.0019 | 0.0023 | 0.0032 | 0.0040 | 96% |
| Ti–Br | 2.318 | 1 | 0.0015 | 0.0016 | 0.0019 | 0.0023 | 0.0032 | 0.0040 | 96% |
| Sn–Br | 2.431 | 1 | 0.0013 | 0.0014 | 0.0017 | 0.0023 | 0.0032 | 0.0041 | 96% |
| Sn–Br | 2.431 | 1 | 0.0013 | 0.0014 | 0.0017 | 0.0023 | 0.0032 | 0.0041 | 96% |
| Sn–Br | 2.434 | 1 | 0.0013 | 0.0014 | 0.0018 | 0.0023 | 0.0032 | 0.0042 | 96% |
| Sn–Br | 2.434 | 1 | 0.0013 | 0.0014 | 0.0017 | 0.0023 | 0.0032 | 0.0042 | 96% |
| Sn–Br | 2.434 | 1 | 0.0013 | 0.0014 | 0.0018 | 0.0023 | 0.0032 | 0.0042 | 96% |
| Sn–Br | 2.434 | 1 | 0.0013 | 0.0014 | 0.0017 | 0.0023 | 0.0032 | 0.0042 | 96% |
| Sn–Br | 2.435 | 1 | 0.0013 | 0.0014 | 0.0018 | 0.0023 | 0.0032 | 0.0042 | 96% |
| Sn–Br | 2.435 | 1 | 0.0013 | 0.0014 | 0.0017 | 0.0023 | 0.0032 | 0.0042 | 96% |
| Pb–Br | 2.514 | 1 | 0.0013 | 0.0014 | 0.0019 | 0.0026 | 0.0037 | 0.0048 | 96% |
| Pb–Br | 2.514 | 1 | 0.0013 | 0.0014 | 0.0019 | 0.0026 | 0.0036 | 0.0048 | 96% |
| Pb–Br | 2.515 | 1 | 0.0013 | 0.0014 | 0.0019 | 0.0026 | 0.0037 | 0.0048 | 95% |
| Pb–Br | 2.515 | 1 | 0.0013 | 0.0014 | 0.0019 | 0.0026 | 0.0037 | 0.0048 | 96% |

Where a shell is narrow, a measurement sees its thermal σ² and the static variance of its lengths added together. By kind, and split at any gap of over 0.2 Å, these are:

| Pair | Contacts in the primitive cell | Mean length (Å) | Static variance (Å²) | Thermal σ² at 20 K (Å²) | At 300 K | Range of lengths (Å) | Range of σ² at 300 K |
| --- | --- | --- | --- | --- | --- | --- | --- |
| Ti–Br | 24 | 2.316 | 0.0000 | 0.0015 | 0.0023 | 2.313 to 2.318 | 0.0023 to 0.0023 |
| Sn–Br | 8 | 2.433 | 0.0000 | 0.0013 | 0.0023 | 2.431 to 2.435 | 0.0023 to 0.0023 |
| Pb–Br | 4 | 2.514 | 0.0000 | 0.0013 | 0.0026 | 2.514 to 2.515 | 0.0026 to 0.0026 |

#### Pair distribution

Every pair within 13.5 Å adds a Gaussian of variance σ² at its distance. With ρᵢⱼ(r) the pairs of two elements per Å and per atom, each counted from both of its atoms, ρ the atoms per Å³ and w an element's weight, G(r) = Σ wᵢ·wⱼ·ρᵢⱼ(r)/(⟨w⟩²·r) − 4πr·ρ. Here ρ = 1/34.191. For X-rays w is taken as the atomic number, and for neutrons it is the natural element's scattering length in pymatgen's table. That length is negative for Ti, whose pairs with the other elements give negative peaks. At 300 K, in 1/Å²:

| r (Å) | X-rays | neutrons |
| --- | --- | --- |
| 1.20 | −0.44 | −0.44 |
| 1.30 | −0.48 | −0.48 |
| 1.40 | −0.51 | −0.51 |
| 1.50 | −0.55 | −0.55 |
| 1.60 | −0.59 | −0.59 |
| 1.70 | −0.62 | −0.62 |
| 1.80 | −0.66 | −0.66 |
| 1.90 | −0.70 | −0.70 |
| 2.00 | −0.74 | −0.74 |
| 2.10 | −0.77 | −0.77 |
| 2.20 | −0.66 | −0.99 |
| 2.30 | 1.49 | −3.66 |
| 2.40 | 1.10 | −0.03 |
| 2.50 | 0.99 | 0.87 |
| 2.60 | −0.65 | −0.67 |
| 2.70 | −0.99 | −0.99 |
| 2.80 | −1.03 | −1.03 |
| 2.90 | −1.06 | −1.06 |
| 3.00 | −1.09 | −1.09 |
| 3.10 | −1.11 | −1.09 |
| 3.20 | −1.09 | −1.05 |
| 3.30 | −1.01 | −0.90 |
| 3.40 | −0.80 | −0.56 |
| 3.50 | −0.35 | 0.15 |
| 3.60 | 0.52 | 1.52 |
| 3.70 | 1.72 | 3.37 |
| 3.80 | 2.54 | 4.62 |
| 3.90 | 2.55 | 4.58 |
| 4.00 | 2.06 | 3.76 |
| 4.10 | 1.41 | 2.61 |
| 4.20 | 0.76 | 1.35 |
| 4.30 | 0.28 | 0.22 |
| 4.40 | 0.05 | −0.64 |
| 4.50 | −0.02 | −1.21 |
| 4.60 | −0.12 | −1.52 |
| 4.70 | −0.35 | −1.66 |
| 4.80 | −0.68 | −1.68 |
| 4.90 | −1.01 | −1.63 |
| 5.00 | −1.21 | −1.49 |
| 5.10 | −1.22 | −1.25 |
| 5.20 | −1.03 | −0.94 |
| 5.30 | −0.70 | −0.58 |
| 5.40 | −0.31 | −0.26 |
| 5.50 | −0.01 | −0.09 |
| 5.60 | 0.13 | −0.12 |
| 5.70 | 0.07 | −0.37 |
| 5.80 | −0.11 | −0.74 |
| 5.90 | −0.33 | −1.12 |
| 6.00 | −0.53 | −1.37 |
| 6.10 | −0.66 | −1.43 |
| 6.20 | −0.70 | −1.22 |
| 6.30 | −0.56 | −0.71 |
| 6.40 | −0.19 | 0.08 |
| 6.50 | 0.37 | 1.05 |
| 6.60 | 0.99 | 1.98 |
| 6.70 | 1.45 | 2.59 |
| 6.80 | 1.61 | 2.68 |
| 6.90 | 1.43 | 2.26 |
| 7.00 | 1.03 | 1.49 |
| 7.10 | 0.59 | 0.69 |
| 7.20 | 0.23 | 0.10 |
| 7.30 | 0.01 | −0.14 |
| 7.40 | −0.07 | −0.07 |
| 7.50 | −0.03 | 0.16 |
| 7.60 | 0.05 | 0.36 |
| 7.70 | 0.13 | 0.39 |
| 7.80 | 0.15 | 0.20 |
| 7.90 | 0.09 | −0.19 |
| 8.00 | −0.04 | −0.68 |

#### Kinetic energies and isotopes

An atom's kinetic energy K is half of its share of every mode's energy, and its mean force constant is its mass times its mean square angular frequency. K exceeds the classical 3kT/2 by an amount that, when hot, goes as the force constant over the mass, so among one element's sites the stiffest draws the heavy isotopes most. Modes too soft to count elsewhere are given their classical energy here. For a nominal isotope one unit heavier than the element's mean mass m, whether or not it has one, ln β = (K/kT − 3/2)/(m + 1), to first order in the mass. For the first site below at 300 K that is (46.819/25.852 − 1.5)/(47.87 + 1) = 6.37×10⁻³. Between two phases at equilibrium the difference of their 1000 ln β is the vibrational part of the fractionation, per thousand. In the heaviest elements the nucleus's size matters more.

| Element | Atoms | Nearest neighbour (Å) | K at 20 K (meV) | K at 300 K | K at 600 K | Force constant (N/m) | 1000 ln β at 300 K | At 600 K |
| --- | --- | --- | --- | --- | --- | --- | --- | --- |
| Ti | 1 | 2.313 | 28.394 | 46.819 | 81.745 | 323 | 6.37 | 1.66 |
| Ti | 1 | 2.314 | 28.408 | 46.824 | 81.748 | 323 | 6.37 | 1.66 |
| Ti | 1 | 2.314 | 28.437 | 46.842 | 81.758 | 324 | 6.38 | 1.66 |
| Ti | 1 | 2.313 | 28.374 | 46.810 | 81.741 | 322 | 6.36 | 1.66 |
| Ti | 1 | 2.314 | 28.413 | 46.827 | 81.749 | 323 | 6.37 | 1.66 |
| Ti | 1 | 2.314 | 28.429 | 46.839 | 81.756 | 323 | 6.38 | 1.66 |
| Br | 1 | 2.434 | 9.673 | 40.061 | 78.208 | 83 | 0.61 | 0.16 |
| Br | 1 | 2.515 | 9.180 | 39.889 | 78.118 | 72 | 0.53 | 0.13 |
| Br | 1 | 2.514 | 9.162 | 39.892 | 78.120 | 72 | 0.53 | 0.13 |
| Br | 1 | 2.514 | 9.155 | 39.896 | 78.122 | 72 | 0.53 | 0.14 |
| Br | 1 | 2.434 | 9.545 | 40.059 | 78.207 | 83 | 0.61 | 0.16 |
| Br | 1 | 2.315 | 9.153 | 40.095 | 78.233 | 87 | 0.63 | 0.16 |
| Br | 1 | 2.314 | 9.130 | 40.085 | 78.228 | 86 | 0.63 | 0.16 |
| Br | 1 | 2.435 | 9.524 | 40.053 | 78.204 | 83 | 0.61 | 0.15 |
| Br | 1 | 2.317 | 9.064 | 40.078 | 78.224 | 85 | 0.62 | 0.16 |
| Br | 1 | 2.317 | 9.071 | 40.073 | 78.222 | 85 | 0.62 | 0.16 |
| Br | 1 | 2.316 | 9.055 | 40.077 | 78.224 | 85 | 0.62 | 0.16 |
| Br | 1 | 2.431 | 9.601 | 40.068 | 78.212 | 84 | 0.62 | 0.16 |
| Br | 1 | 2.316 | 9.234 | 40.095 | 78.233 | 87 | 0.63 | 0.16 |
| Br | 1 | 2.316 | 9.079 | 40.078 | 78.224 | 85 | 0.62 | 0.16 |
| Br | 1 | 2.316 | 9.139 | 40.091 | 78.231 | 86 | 0.63 | 0.16 |
| Br | 1 | 2.314 | 9.177 | 40.105 | 78.238 | 87 | 0.63 | 0.16 |
| Br | 1 | 2.318 | 9.104 | 40.082 | 78.226 | 86 | 0.62 | 0.16 |
| Br | 1 | 2.515 | 9.180 | 39.891 | 78.120 | 72 | 0.53 | 0.13 |
| Br | 1 | 2.314 | 9.113 | 40.085 | 78.228 | 86 | 0.62 | 0.16 |
| Br | 1 | 2.316 | 9.174 | 40.094 | 78.232 | 86 | 0.63 | 0.16 |
| Br | 1 | 2.317 | 9.048 | 40.076 | 78.223 | 85 | 0.62 | 0.16 |
| Br | 1 | 2.315 | 9.201 | 40.097 | 78.233 | 87 | 0.63 | 0.16 |
| Br | 1 | 2.316 | 9.095 | 40.082 | 78.226 | 86 | 0.62 | 0.16 |
| Br | 1 | 2.431 | 9.619 | 40.070 | 78.213 | 84 | 0.62 | 0.16 |
| Br | 1 | 2.434 | 9.662 | 40.062 | 78.209 | 83 | 0.61 | 0.16 |
| Br | 1 | 2.316 | 9.070 | 40.080 | 78.225 | 86 | 0.62 | 0.16 |
| Br | 1 | 2.315 | 9.186 | 40.100 | 78.235 | 87 | 0.63 | 0.16 |
| Br | 1 | 2.314 | 9.181 | 40.105 | 78.238 | 87 | 0.63 | 0.16 |
| Br | 1 | 2.434 | 9.516 | 40.054 | 78.205 | 83 | 0.61 | 0.16 |
| Br | 1 | 2.314 | 9.170 | 40.100 | 78.236 | 87 | 0.63 | 0.16 |
| Br | 1 | 2.313 | 9.140 | 40.088 | 78.229 | 86 | 0.63 | 0.16 |
| Br | 1 | 2.435 | 9.481 | 40.051 | 78.203 | 82 | 0.61 | 0.15 |
| Br | 1 | 2.317 | 9.082 | 40.079 | 78.224 | 85 | 0.62 | 0.16 |
| Br | 1 | 2.316 | 9.192 | 40.092 | 78.231 | 86 | 0.63 | 0.16 |
| Br | 1 | 2.318 | 9.054 | 40.075 | 78.222 | 85 | 0.62 | 0.16 |
| Br | 1 | 2.313 | 9.176 | 40.104 | 78.237 | 87 | 0.63 | 0.16 |
| Sn | 1 | 2.431 | 15.241 | 41.636 | 79.016 | 277 | 0.92 | 0.24 |
| Sn | 1 | 2.431 | 15.254 | 41.638 | 79.017 | 277 | 0.92 | 0.24 |
| Pb | 1 | 2.514 | 10.096 | 40.201 | 78.278 | 238 | 0.26 | 0.07 |

### Ordering F3-78

The phonons are the learned potential's, from a supercell of 1170 atoms and a mesh of 8×8×6 wave vectors. Distances are those of its static structure, with no thermal expansion.

#### Near contacts

Each row is a set of contacts that symmetry makes equal, in the first shell of its two elements. Two elements are listed if their shortest distance is within 1.25 times the larger of their nearest-neighbour distances. A shell ends at the widest gap in their distances that begins within 1.35 times the shortest. σ² is in Å². The last column is the share of the two atoms' separate motion at 300 K that their moving together removes.

| Pair | Length (Å) | In the primitive cell | σ² at 20 K | σ² at 100 K | σ² at 200 K | σ² at 300 K | σ² at 450 K | σ² at 600 K | Correlation |
| --- | --- | --- | --- | --- | --- | --- | --- | --- | --- |
| Ti–Br | 2.313 | 1 | 0.0015 | 0.0016 | 0.0019 | 0.0023 | 0.0031 | 0.0040 | 96% |
| Ti–Br | 2.313 | 1 | 0.0015 | 0.0016 | 0.0019 | 0.0023 | 0.0031 | 0.0040 | 96% |
| Ti–Br | 2.313 | 1 | 0.0015 | 0.0016 | 0.0019 | 0.0023 | 0.0031 | 0.0040 | 96% |
| Ti–Br | 2.314 | 1 | 0.0015 | 0.0016 | 0.0019 | 0.0023 | 0.0031 | 0.0040 | 96% |
| Ti–Br | 2.314 | 1 | 0.0015 | 0.0016 | 0.0019 | 0.0023 | 0.0031 | 0.0040 | 96% |
| Ti–Br | 2.314 | 1 | 0.0015 | 0.0016 | 0.0019 | 0.0023 | 0.0031 | 0.0040 | 96% |
| Ti–Br | 2.314 | 1 | 0.0015 | 0.0016 | 0.0018 | 0.0023 | 0.0031 | 0.0040 | 96% |
| Ti–Br | 2.315 | 1 | 0.0015 | 0.0016 | 0.0019 | 0.0023 | 0.0031 | 0.0040 | 96% |
| Ti–Br | 2.315 | 1 | 0.0015 | 0.0016 | 0.0019 | 0.0023 | 0.0031 | 0.0040 | 96% |
| Ti–Br | 2.316 | 1 | 0.0015 | 0.0016 | 0.0019 | 0.0023 | 0.0031 | 0.0040 | 96% |
| Ti–Br | 2.316 | 1 | 0.0015 | 0.0016 | 0.0019 | 0.0023 | 0.0032 | 0.0040 | 96% |
| Ti–Br | 2.316 | 1 | 0.0015 | 0.0016 | 0.0019 | 0.0023 | 0.0031 | 0.0040 | 96% |
| Ti–Br | 2.316 | 1 | 0.0015 | 0.0016 | 0.0019 | 0.0023 | 0.0031 | 0.0040 | 96% |
| Ti–Br | 2.316 | 1 | 0.0015 | 0.0016 | 0.0019 | 0.0023 | 0.0031 | 0.0040 | 96% |
| Ti–Br | 2.316 | 1 | 0.0015 | 0.0016 | 0.0019 | 0.0023 | 0.0031 | 0.0040 | 96% |
| Ti–Br | 2.316 | 1 | 0.0015 | 0.0016 | 0.0019 | 0.0023 | 0.0031 | 0.0040 | 96% |
| Ti–Br | 2.316 | 1 | 0.0015 | 0.0016 | 0.0019 | 0.0023 | 0.0031 | 0.0040 | 96% |
| Ti–Br | 2.317 | 1 | 0.0015 | 0.0016 | 0.0019 | 0.0023 | 0.0032 | 0.0040 | 96% |
| Ti–Br | 2.317 | 1 | 0.0015 | 0.0016 | 0.0019 | 0.0023 | 0.0032 | 0.0040 | 96% |
| Ti–Br | 2.317 | 1 | 0.0015 | 0.0016 | 0.0019 | 0.0023 | 0.0032 | 0.0040 | 96% |
| Ti–Br | 2.317 | 1 | 0.0015 | 0.0016 | 0.0019 | 0.0023 | 0.0032 | 0.0040 | 96% |
| Ti–Br | 2.317 | 1 | 0.0015 | 0.0016 | 0.0019 | 0.0023 | 0.0032 | 0.0040 | 96% |
| Ti–Br | 2.317 | 1 | 0.0015 | 0.0016 | 0.0019 | 0.0023 | 0.0031 | 0.0040 | 96% |
| Ti–Br | 2.318 | 1 | 0.0016 | 0.0016 | 0.0019 | 0.0023 | 0.0032 | 0.0041 | 96% |
| Sn–Br | 2.431 | 1 | 0.0013 | 0.0014 | 0.0017 | 0.0023 | 0.0032 | 0.0041 | 96% |
| Sn–Br | 2.431 | 1 | 0.0013 | 0.0013 | 0.0017 | 0.0023 | 0.0032 | 0.0041 | 96% |
| Sn–Br | 2.432 | 1 | 0.0013 | 0.0014 | 0.0017 | 0.0023 | 0.0032 | 0.0042 | 96% |
| Sn–Br | 2.432 | 1 | 0.0013 | 0.0014 | 0.0017 | 0.0023 | 0.0032 | 0.0042 | 96% |
| Sn–Br | 2.432 | 1 | 0.0013 | 0.0014 | 0.0017 | 0.0023 | 0.0032 | 0.0042 | 96% |
| Sn–Br | 2.434 | 1 | 0.0013 | 0.0014 | 0.0017 | 0.0023 | 0.0032 | 0.0042 | 96% |
| Sn–Br | 2.435 | 1 | 0.0013 | 0.0014 | 0.0018 | 0.0023 | 0.0033 | 0.0042 | 96% |
| Sn–Br | 2.435 | 1 | 0.0013 | 0.0014 | 0.0018 | 0.0023 | 0.0032 | 0.0042 | 96% |
| Pb–Br | 2.513 | 1 | 0.0013 | 0.0014 | 0.0019 | 0.0026 | 0.0036 | 0.0048 | 96% |
| Pb–Br | 2.514 | 1 | 0.0013 | 0.0014 | 0.0019 | 0.0026 | 0.0037 | 0.0048 | 96% |
| Pb–Br | 2.514 | 1 | 0.0013 | 0.0014 | 0.0019 | 0.0026 | 0.0037 | 0.0048 | 96% |
| Pb–Br | 2.515 | 1 | 0.0013 | 0.0014 | 0.0019 | 0.0026 | 0.0037 | 0.0048 | 96% |

Where a shell is narrow, a measurement sees its thermal σ² and the static variance of its lengths added together. By kind, and split at any gap of over 0.2 Å, these are:

| Pair | Contacts in the primitive cell | Mean length (Å) | Static variance (Å²) | Thermal σ² at 20 K (Å²) | At 300 K | Range of lengths (Å) | Range of σ² at 300 K |
| --- | --- | --- | --- | --- | --- | --- | --- |
| Ti–Br | 24 | 2.316 | 0.0000 | 0.0015 | 0.0023 | 2.313 to 2.318 | 0.0023 to 0.0023 |
| Sn–Br | 8 | 2.433 | 0.0000 | 0.0013 | 0.0023 | 2.431 to 2.435 | 0.0023 to 0.0023 |
| Pb–Br | 4 | 2.514 | 0.0000 | 0.0013 | 0.0026 | 2.513 to 2.515 | 0.0026 to 0.0026 |

#### Pair distribution

Every pair within 13.5 Å adds a Gaussian of variance σ² at its distance. With ρᵢⱼ(r) the pairs of two elements per Å and per atom, each counted from both of its atoms, ρ the atoms per Å³ and w an element's weight, G(r) = Σ wᵢ·wⱼ·ρᵢⱼ(r)/(⟨w⟩²·r) − 4πr·ρ. Here ρ = 1/34.213. For X-rays w is taken as the atomic number, and for neutrons it is the natural element's scattering length in pymatgen's table. That length is negative for Ti, whose pairs with the other elements give negative peaks. At 300 K, in 1/Å²:

| r (Å) | X-rays | neutrons |
| --- | --- | --- |
| 1.20 | −0.44 | −0.44 |
| 1.30 | −0.48 | −0.48 |
| 1.40 | −0.51 | −0.51 |
| 1.50 | −0.55 | −0.55 |
| 1.60 | −0.59 | −0.59 |
| 1.70 | −0.62 | −0.62 |
| 1.80 | −0.66 | −0.66 |
| 1.90 | −0.70 | −0.70 |
| 2.00 | −0.73 | −0.73 |
| 2.10 | −0.77 | −0.77 |
| 2.20 | −0.67 | −0.99 |
| 2.30 | 1.49 | −3.66 |
| 2.40 | 1.12 | −0.02 |
| 2.50 | 0.98 | 0.86 |
| 2.60 | −0.65 | −0.68 |
| 2.70 | −0.99 | −0.99 |
| 2.80 | −1.03 | −1.03 |
| 2.90 | −1.06 | −1.06 |
| 3.00 | −1.09 | −1.09 |
| 3.10 | −1.11 | −1.09 |
| 3.20 | −1.09 | −1.05 |
| 3.30 | −1.01 | −0.90 |
| 3.40 | −0.80 | −0.56 |
| 3.50 | −0.35 | 0.16 |
| 3.60 | 0.52 | 1.52 |
| 3.70 | 1.72 | 3.36 |
| 3.80 | 2.54 | 4.61 |
| 3.90 | 2.55 | 4.57 |
| 4.00 | 2.06 | 3.74 |
| 4.10 | 1.40 | 2.59 |
| 4.20 | 0.74 | 1.35 |
| 4.30 | 0.27 | 0.22 |
| 4.40 | 0.04 | −0.63 |
| 4.50 | −0.03 | −1.19 |
| 4.60 | −0.12 | −1.51 |
| 4.70 | −0.34 | −1.65 |
| 4.80 | −0.67 | −1.68 |
| 4.90 | −0.99 | −1.62 |
| 5.00 | −1.20 | −1.48 |
| 5.10 | −1.21 | −1.25 |
| 5.20 | −1.02 | −0.93 |
| 5.30 | −0.69 | −0.57 |
| 5.40 | −0.31 | −0.25 |
| 5.50 | −0.01 | −0.09 |
| 5.60 | 0.12 | −0.13 |
| 5.70 | 0.06 | −0.38 |
| 5.80 | −0.12 | −0.75 |
| 5.90 | −0.34 | −1.12 |
| 6.00 | −0.53 | −1.37 |
| 6.10 | −0.66 | −1.43 |
| 6.20 | −0.69 | −1.22 |
| 6.30 | −0.56 | −0.73 |
| 6.40 | −0.20 | 0.04 |
| 6.50 | 0.35 | 0.99 |
| 6.60 | 0.96 | 1.93 |
| 6.70 | 1.43 | 2.57 |
| 6.80 | 1.60 | 2.70 |
| 6.90 | 1.43 | 2.30 |
| 7.00 | 1.05 | 1.56 |
| 7.10 | 0.62 | 0.76 |
| 7.20 | 0.27 | 0.18 |
| 7.30 | 0.05 | −0.07 |
| 7.40 | −0.03 | −0.03 |
| 7.50 | −0.02 | 0.16 |
| 7.60 | 0.05 | 0.33 |
| 7.70 | 0.11 | 0.35 |
| 7.80 | 0.13 | 0.16 |
| 7.90 | 0.07 | −0.22 |
| 8.00 | −0.06 | −0.70 |

#### Kinetic energies and isotopes

An atom's kinetic energy K is half of its share of every mode's energy, and its mean force constant is its mass times its mean square angular frequency. K exceeds the classical 3kT/2 by an amount that, when hot, goes as the force constant over the mass, so among one element's sites the stiffest draws the heavy isotopes most. Modes too soft to count elsewhere are given their classical energy here. For a nominal isotope one unit heavier than the element's mean mass m, whether or not it has one, ln β = (K/kT − 3/2)/(m + 1), to first order in the mass. For the first site below at 300 K that is (46.821/25.852 − 1.5)/(47.87 + 1) = 6.37×10⁻³. Between two phases at equilibrium the difference of their 1000 ln β is the vibrational part of the fractionation, per thousand. In the heaviest elements the nucleus's size matters more.

| Element | Atoms | Nearest neighbour (Å) | K at 20 K (meV) | K at 300 K | K at 600 K | Force constant (N/m) | 1000 ln β at 300 K | At 600 K |
| --- | --- | --- | --- | --- | --- | --- | --- | --- |
| Ti | 1 | 2.313 | 28.397 | 46.821 | 81.746 | 323 | 6.37 | 1.66 |
| Ti | 1 | 2.314 | 28.402 | 46.822 | 81.747 | 323 | 6.37 | 1.66 |
| Ti | 1 | 2.313 | 28.355 | 46.804 | 81.737 | 322 | 6.35 | 1.65 |
| Ti | 1 | 2.314 | 28.416 | 46.827 | 81.750 | 323 | 6.37 | 1.66 |
| Ti | 1 | 2.314 | 28.432 | 46.838 | 81.756 | 323 | 6.38 | 1.66 |
| Ti | 1 | 2.313 | 28.396 | 46.823 | 81.747 | 323 | 6.37 | 1.66 |
| Br | 1 | 2.435 | 9.669 | 40.056 | 78.206 | 83 | 0.61 | 0.16 |
| Br | 1 | 2.514 | 9.175 | 39.892 | 78.120 | 72 | 0.53 | 0.13 |
| Br | 1 | 2.514 | 9.171 | 39.890 | 78.119 | 72 | 0.53 | 0.13 |
| Br | 1 | 2.513 | 9.167 | 39.897 | 78.123 | 72 | 0.54 | 0.14 |
| Br | 1 | 2.434 | 9.553 | 40.060 | 78.208 | 83 | 0.61 | 0.16 |
| Br | 1 | 2.314 | 9.164 | 40.097 | 78.234 | 87 | 0.63 | 0.16 |
| Br | 1 | 2.314 | 9.126 | 40.085 | 78.228 | 86 | 0.62 | 0.16 |
| Br | 1 | 2.435 | 9.516 | 40.054 | 78.205 | 83 | 0.61 | 0.16 |
| Br | 1 | 2.317 | 9.036 | 40.075 | 78.223 | 85 | 0.62 | 0.16 |
| Br | 1 | 2.318 | 9.066 | 40.070 | 78.220 | 85 | 0.62 | 0.16 |
| Br | 1 | 2.317 | 9.009 | 40.073 | 78.221 | 85 | 0.62 | 0.16 |
| Br | 1 | 2.313 | 9.169 | 40.099 | 78.235 | 87 | 0.63 | 0.16 |
| Br | 1 | 2.317 | 9.211 | 40.087 | 78.228 | 86 | 0.63 | 0.16 |
| Br | 1 | 2.432 | 9.596 | 40.065 | 78.211 | 83 | 0.62 | 0.16 |
| Br | 1 | 2.432 | 9.555 | 40.064 | 78.210 | 83 | 0.61 | 0.16 |
| Br | 1 | 2.431 | 9.571 | 40.073 | 78.215 | 84 | 0.62 | 0.16 |
| Br | 1 | 2.316 | 9.157 | 40.093 | 78.232 | 86 | 0.63 | 0.16 |
| Br | 1 | 2.515 | 9.140 | 39.885 | 78.117 | 71 | 0.53 | 0.13 |
| Br | 1 | 2.314 | 9.097 | 40.082 | 78.226 | 86 | 0.62 | 0.16 |
| Br | 1 | 2.316 | 9.199 | 40.096 | 78.233 | 87 | 0.63 | 0.16 |
| Br | 1 | 2.316 | 9.022 | 40.075 | 78.222 | 85 | 0.62 | 0.16 |
| Br | 1 | 2.316 | 9.115 | 40.085 | 78.227 | 86 | 0.62 | 0.16 |
| Br | 1 | 2.316 | 9.055 | 40.080 | 78.225 | 86 | 0.62 | 0.16 |
| Br | 1 | 2.431 | 9.629 | 40.068 | 78.212 | 84 | 0.62 | 0.16 |
| Br | 1 | 2.317 | 9.173 | 40.083 | 78.226 | 86 | 0.62 | 0.16 |
| Br | 1 | 2.315 | 9.072 | 40.082 | 78.226 | 86 | 0.62 | 0.16 |
| Br | 1 | 2.316 | 9.159 | 40.091 | 78.231 | 86 | 0.63 | 0.16 |
| Br | 1 | 2.314 | 9.182 | 40.107 | 78.239 | 87 | 0.64 | 0.16 |
| Br | 1 | 2.317 | 9.107 | 40.085 | 78.228 | 86 | 0.62 | 0.16 |
| Br | 1 | 2.432 | 9.588 | 40.065 | 78.211 | 83 | 0.62 | 0.16 |
| Br | 1 | 2.313 | 9.117 | 40.085 | 78.228 | 86 | 0.63 | 0.16 |
| Br | 1 | 2.315 | 9.117 | 40.092 | 78.231 | 86 | 0.63 | 0.16 |
| Br | 1 | 2.316 | 9.046 | 40.076 | 78.223 | 85 | 0.62 | 0.16 |
| Br | 1 | 2.316 | 9.193 | 40.093 | 78.232 | 86 | 0.63 | 0.16 |
| Br | 1 | 2.317 | 9.050 | 40.075 | 78.222 | 85 | 0.62 | 0.16 |
| Br | 1 | 2.313 | 9.190 | 40.101 | 78.236 | 87 | 0.63 | 0.16 |
| Sn | 1 | 2.431 | 15.240 | 41.635 | 79.015 | 277 | 0.92 | 0.24 |
| Sn | 1 | 2.431 | 15.304 | 41.654 | 79.025 | 278 | 0.93 | 0.24 |
| Pb | 1 | 2.513 | 10.094 | 40.200 | 78.278 | 238 | 0.26 | 0.07 |

### Limits

As a test, six supercells were drawn from the harmonic phonons' own distribution of displacements, with zero-point motion. This is the rms force that the harmonic constants miss in them, as a share of the whole, at the first of 100, 300 and 600 K where it passes 40%. The test's supercell is smaller than the phonons', and has harmonic constants of its own. A large share need not shift an element's mean frequency much.

| T (K) | All atoms of ordering F3-28 | Sn | Br | Ti | Pb |
| --- | --- | --- | --- | --- | --- |
| 300 | 39% | 29% | 44% | 33% | 32% |
| 600 | 55% | 39% | 60% | 45% | 42% |

| T (K) | All atoms of ordering F3-1 | Ti | Br | Sn | Pb |
| --- | --- | --- | --- | --- | --- |
| 300 | 38% | 31% | 44% | 29% | 33% |
| 600 | 53% | 44% | 58% | 39% | 39% |

| T (K) | All atoms of ordering F3-55 | Ti | Br | Pb | Sn |
| --- | --- | --- | --- | --- | --- |
| 300 | 39% | 32% | 44% | 35% | 26% |
| 600 | 52% | 41% | 58% | 40% | 41% |

| T (K) | All atoms of ordering F3-78 | Ti | Br | Pb | Sn |
| --- | --- | --- | --- | --- | --- |
| 300 | 37% | 29% | 43% | 32% | 28% |
| 600 | 56% | 41% | 63% | 43% | 44% |

The motion is harmonic, so the peaks are symmetric. These values have no error bar of their own. With the force constants interpolated between the supercell's own wave vectors, ordering F3-28 has imaginary modes down to 0.06i THz, which are left out of any sum that meets them. At q = (−1/18, −1/18, 1/9) in the conventional cell's reciprocal axes, interpolation gives 0.06i THz, and a supercell that holds that wave vector gives 0.14 THz. So that mode is an artefact of the interpolation. With the force constants interpolated between the supercell's own wave vectors, ordering F3-1 has imaginary modes down to 0.06i THz, which are left out of any sum that meets them. At q = (−1/20, −1/20, 1/10) in the conventional cell's reciprocal axes, interpolation gives 0.06i THz, and a supercell that holds that wave vector gives 0.13 THz. So that mode is an artefact of the interpolation. With the force constants interpolated between the supercell's own wave vectors, ordering F3-55 has imaginary modes down to 0.02i THz, which are left out of any sum that meets them. They may be artefacts of that interpolation. With the force constants interpolated between the supercell's own wave vectors, ordering F3-78 has imaginary modes down to 0.03i THz, which are left out of any sum that meets them. They may be artefacts of that interpolation. In ordering F3-28 55% of the rms force at 600 K isn't harmonic, so its values at that temperature and above are rough. For Br in ordering F3-28 44% of the rms force isn't harmonic at 300 K, so that element's motion is rough from there. In ordering F3-1 53% of the rms force at 600 K isn't harmonic, so its values at that temperature and above are rough. For Br in ordering F3-1 44% of the rms force isn't harmonic at 300 K, so that element's motion is rough from there. In ordering F3-55 52% of the rms force at 600 K isn't harmonic, so its values at that temperature and above are rough. For Br in ordering F3-55 44% of the rms force isn't harmonic at 300 K, so that element's motion is rough from there. In ordering F3-78 56% of the rms force at 600 K isn't harmonic, so its values at that temperature and above are rough. For Br in ordering F3-78 43% of the rms force isn't harmonic at 300 K, so that element's motion is rough from there. No separate long-range electric term is added to the phonons, so the splitting of longitudinal from transverse optical modes is missing at Γ and rough near it.

## Optical properties of Ti6Sn2PbBr36 in polymorph F3

Values are weighted means over 3 orderings of this polymorph, ordering F3-28 (P1) (41%), ordering F3-1 (P1) (30%) and ordering F3-55 (P1) (18%), which together stand for 90% of its weight at 300 K. Each one's share includes the orderings that it stands for, which have no DFT of their own.

### Ordering F3-28 (P1)

#### Set-up

The cell has 45 atoms, and these vectors in Å, which fix the axes x, y and z and all fractional coordinates: a₁ = (10.4399, 0.0035, 0.0035); a₂ = (0.1032, 11.4802, -0.0123); a₃ = (2.9414, 3.3463, 13.1733). The ground state is that of r²SCAN+rVV10 in VASP, at 600 eV on a 2×2×2 mesh, with 368 valence electrons.

```
       N       E                     dE             d eps       ncg     rms          rms(c)
DAV:   1    -0.716215847357E+03   -0.71622E+03   -0.76711E+00  6808   0.274E+01    0.841E+00
DAV:   2    -0.715327693397E+03    0.88815E+00   -0.46120E+00  6816   0.267E+01    0.854E+00
DAV:   3    -0.713911249659E+03    0.14164E+01   -0.10434E+00  7008   0.182E+01    0.132E+00
DAV:   4    -0.713959760003E+03   -0.48510E-01   -0.28995E-01  7224   0.294E+00    0.732E-01
DAV:   5    -0.713957841128E+03    0.19189E-02   -0.54157E-02  7200   0.179E+00    0.440E-01
DAV:   6    -0.713957204666E+03    0.63646E-03   -0.11444E-02  7224   0.766E-01    0.257E-01
DAV:   7    -0.713956771939E+03    0.43273E-03   -0.43037E-03  6976   0.655E-01    0.174E-01
DAV:   8    -0.713956135168E+03    0.63677E-03   -0.11444E-03  7008   0.408E-01    0.314E-02
DAV:   9    -0.713956132074E+03    0.30936E-05   -0.28975E-04  6468   0.766E-02    0.147E-02
DAV:  10    -0.713956117591E+03    0.14484E-04   -0.93119E-06  2880   0.439E-02    0.130E-02
DAV:  11    -0.713956120889E+03   -0.32987E-05   -0.92210E-06  2872   0.327E-02
   1 F= -.71395612E+03 E0= -.71395612E+03  d E =-.259245E-82
```

Its density was then held while many empty bands were found on other meshes. ε₂ is the sum of the squared dipoles of all the vertical transitions at each energy, integrated by tetrahedra, and ε₁ follows from it by the Kramers–Kronig relation. This treats electrons and holes as independent, so it has no excitons, no local fields and no transitions that need a phonon. These are the optical run's main settings.

```
ENCUT = 600
NBANDS = 615
ISMEAR = -5
SIGMA = 0.03
METAGGA = R2SCAN
LUSE_VDW = True
BPARAM = 11.95
CPARAM = 0.0093
ICHARG = 11
LOPTICS = True
OMEGAMAX = 120
NEDOS = 12001
CSHIFT = 1e-06
```

#### Convergence

On the 2×2×2 mesh VASP's real part begins with the static tensor:

```
  frequency dependent      REAL DIELECTRIC FUNCTION (independent particle, no local field effects) density-density
     E(ev)        X           Y           Z          XY          YZ          ZX
    0.000000    4.251628    4.252037    4.220847   -0.026440   -0.005636    0.031179
```

On the 3×2×2 mesh VASP's real part begins with the static tensor:

```
  frequency dependent      REAL DIELECTRIC FUNCTION (independent particle, no local field effects) density-density
     E(ev)        X           Y           Z          XY          YZ          ZX
    0.000000    4.284219    4.284724    4.249561   -0.027648   -0.004175    0.030706
```

| Mesh | Distinct points | Bands | Complete to (eV) | Least direct gap (eV) | ε₁(0) along x | Along y | Along z | Mean |
| --- | --- | --- | --- | --- | --- | --- | --- | --- |
| 2×2×2 | 8 | 624 | 25.36 | 1.889 | 4.252 | 4.252 | 4.221 | 4.241 |
| 3×2×2 | 8 | 624 | 25.39 | 1.912 | 4.284 | 4.285 | 4.250 | 4.273 |

A run is complete up to its top band's lowest level, measured from the valence top. VASP rounds the number of bands up to suit its processors, so two meshes can have unlike numbers. The finer mesh is the one used from here on. As a check, the static limit was also summed directly from the dipoles at the mesh's points, as ε = 1 + (8π e²/V) Σ w r²/ΔE, where r² is the squared dipole as a mean over x, y and z, with e² = 14.400 eV Å, V = 1579.16 Å³ and w each point's weight with its spins. That gives 4.233, against 4.273 from VASP. Up to 23 eV, where both runs are complete, this sum is 4.200 on the coarser mesh and 4.199 on the finer. The table shows how this sum and the oscillator strengths build up with the transitions' energy.

| Up to (eV) | ε₁(0) so far | Electrons' worth of strength |
| --- | --- | --- |
| 2 | 1.002 | 0.01 |
| 3 | 1.114 | 0.74 |
| 4 | 1.840 | 11.00 |
| 5 | 2.260 | 20.46 |
| 6 | 2.524 | 29.81 |
| 7 | 2.844 | 44.74 |
| 8 | 2.942 | 51.08 |
| 9 | 3.100 | 64.40 |
| 10 | 3.316 | 86.62 |
| 12 | 3.693 | 138.60 |
| 14 | 3.949 | 187.32 |
| 16 | 4.054 | 213.90 |
| 18 | 4.123 | 236.55 |
| 20 | 4.166 | 254.32 |
| 22 | 4.190 | 266.42 |
| 24 | 4.205 | 275.23 |
| 26 | 4.212 | 280.52 |
| 28 | 4.215 | 282.97 |
| 30 | 4.216 | 283.48 |
| all | 4.233 | 311.98 |

A complete set of bands would give about the cell's 368 electrons, so 56 are missing, all in transitions above 25.39 eV. One electron's strength at the energy ΔE adds (4π e² ħ²/mV)/ΔE² = 0.87 eV²/ΔE² to the static permittivity. So the permittivity here is too low, by at most 56 × 0.87/25.39² = 0.08, and by less as far as those transitions lie higher.

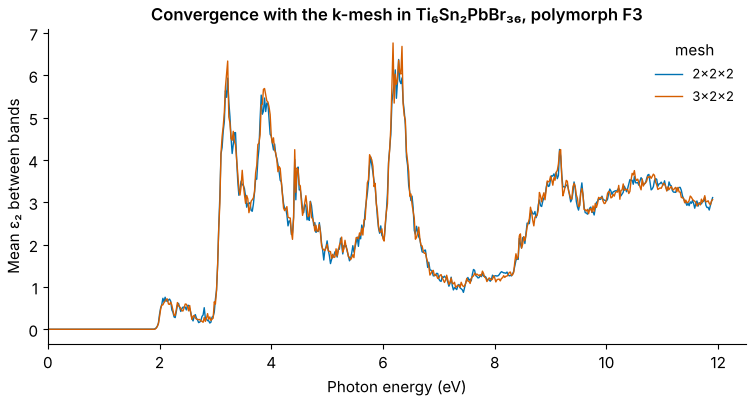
Ordering F3-28 (P1). The mean ε₂ of transitions between bands on each k-mesh, as calculated, with no shift and no further smoothing.

#### The gap

The band edges were sought on the finer mesh and in a further run at the held density, at Γ and at the band edges' own points. These are VASP's levels in eV round the gap, where the edges and the least direct gap lie.

```
 k-point     1 :       0.3333    0.0000    0.0000
  band No.  band energies     occupation
    183      -1.3808      2.00000
    184      -1.2926      2.00000
    185       0.6197      0.00000
    186       1.6351      0.00000
 k-point     2 :       0.0000    0.0000    0.0000
  band No.  band energies     occupation
    183      -1.3747      2.00000
    184      -1.3428      2.00000
    185       0.6050      0.00000
    186       1.6340      0.00000
```

So r²SCAN+rVV10 has the valence top at (0.333, 0, 0) and the conduction bottom at Γ, and its gap is 0.6050 − (-1.2926) = 1.898 eV. The least direct gap is 1.912 eV, at (0.333, 0, 0).

A semilocal functional tends to make gaps too narrow, so the levels were calculated again in the hybrid HSE06. A gap needs fewer k-points than a spectrum does. It was run at 500 eV on a 2×2×2 mesh, with the band edges' own points added at no weight where the mesh lacks them. r²SCAN was run first with the same settings and no rVV10, to give the starting orbitals and a gap to compare with.

```
 k-point     2 :       0.5000    0.0000    0.0000
  band No.  band energies     occupation
    183      -1.3835      2.00000
    184      -1.2634      2.00000
    185       0.6313      0.00000
    186       1.6414      0.00000
 k-point     1 :       0.0000    0.0000    0.0000
  band No.  band energies     occupation
    183      -1.3719      2.00000
    184      -1.3402      2.00000
    185       0.6132      0.00000
    186       1.6407      0.00000
```

Its gap is 0.6132 − (-1.2634) = 1.877 eV, and its least direct gap among these few points 1.895 eV. The hybrid then took these settings and cycles.

```
ENCUT = 500
NBANDS = 224
GGA = PE
LHFCALC = True
HFSCREEN = 0.20787
PRECFOCK = Fast
```

```
       N       E                     dE             d eps       ncg     rms          rms(c)
DAV:   1    -0.215186581514E+03   -0.21519E+03   -0.83462E+00  6720   0.238E+01    0.335E+00
DAV:   2    -0.214946391310E+03    0.24019E+00   -0.90174E-01  7776   0.640E+00    0.157E+00
DAV:   3    -0.214968015613E+03   -0.21624E-01   -0.24132E-01  7296   0.328E+00    0.119E+00
DAV:   4    -0.214952496349E+03    0.15519E-01   -0.47842E-02  7568   0.152E+00    0.787E-01
DAV:   5    -0.214945350359E+03    0.71460E-02   -0.17321E-02  5840   0.945E-01    0.502E-01
DAV:   6    -0.214946315601E+03   -0.96524E-03   -0.15986E-02  5712   0.471E-01    0.377E-01
DAV:   7    -0.214945344263E+03    0.97134E-03   -0.10520E-03  3456   0.457E-01    0.267E-01
DAV:   8    -0.214945378900E+03   -0.34637E-04   -0.86800E-04  2448   0.258E-01
   1 F= -.21494538E+03 E0= -.21494538E+03  d E =-.725482E-19
```

These are its levels at every point that was run.

```
 k-point     1 :       0.0000    0.0000    0.0000
  band No.  band energies     occupation
    183      -1.7973      2.00000
    184      -1.7798      2.00000
    185       0.9392      0.00000
    186       2.0934      0.00000
 k-point     2 :       0.5000    0.0000    0.0000
  band No.  band energies     occupation
    183      -1.8232      2.00000
    184      -1.6894      2.00000
    185       0.9592      0.00000
    186       2.0891      0.00000
 k-point     3 :       0.0000    0.5000    0.0000
  band No.  band energies     occupation
    183      -1.8215      2.00000
    184      -1.8117      2.00000
    185       0.9896      0.00000
    186       2.0968      0.00000
 k-point     4 :       0.5000    0.5000    0.0000
  band No.  band energies     occupation
    183      -1.8002      2.00000
    184      -1.7840      2.00000
    185       1.0012      0.00000
    186       2.0810      0.00000
 k-point     5 :       0.0000    0.0000    0.5000
  band No.  band energies     occupation
    183      -1.8132      2.00000
    184      -1.7933      2.00000
    185       0.9518      0.00000
    186       2.1001      0.00000
 k-point     6 :       0.5000    0.0000    0.5000
  band No.  band energies     occupation
    183      -1.8017      2.00000
    184      -1.7876      2.00000
    185       0.9667      0.00000
    186       2.0703      0.00000
 k-point     7 :       0.0000    0.5000    0.5000
  band No.  band energies     occupation
    183      -1.8061      2.00000
    184      -1.7895      2.00000
    185       0.9842      0.00000
    186       2.1083      0.00000
 k-point     8 :       0.5000    0.5000    0.5000
  band No.  band energies     occupation
    183      -1.8113      2.00000
    184      -1.7620      2.00000
    185       0.9965      0.00000
    186       2.0835      0.00000
 k-point     9 :       0.3333    0.0000    0.0000
  band No.  band energies     occupation
    183      -1.8159      2.00000
    184      -1.7178      2.00000
    185       0.9545      0.00000
    186       2.0908      0.00000
```

The valence top lies at (0.5, 0, 0) and the conduction bottom at Γ, so the gap is 0.9392 − (-1.6894) = 2.629 eV. Among these points the least direct gap is 2.649 eV, at (0.5, 0, 0). At the same settings the hybrid thus changes the gap by +0.752 eV. Those settings, with no rVV10, a lower cutoff and fewer points, take the gap from r²SCAN+rVV10's 1.898 to 1.877 eV, which no error bar here covers. Against the gap of the spectrum's own bands, HSE06's lies 2.6286 − 1.8976 = 0.7310 eV higher. Moving all their empty levels up by that puts their least direct gap at 1.912 + 0.731 = 2.64 eV.

For an error bar both were run again on a 1×1×1 mesh. First r²SCAN, then HSE06:

```
 k-point     2 :       0.3333    0.0000    0.0000
  band No.  band energies     occupation
    183      -1.3789      2.00000
    184      -1.2886      2.00000
    185       0.6221      0.00000
    186       1.6550      0.00000
 k-point     1 :       0.0000    0.0000    0.0000
  band No.  band energies     occupation
    183      -1.3701      2.00000
    184      -1.3406      2.00000
    185       0.6082      0.00000
    186       1.6518      0.00000
```

```
 k-point     2 :       0.3333    0.0000    0.0000
  band No.  band energies     occupation
    183      -1.8172      2.00000
    184      -1.7153      2.00000
    185       0.9534      0.00000
    186       2.1016      0.00000
 k-point     1 :       0.0000    0.0000    0.0000
  band No.  band energies     occupation
    183      -1.8007      2.00000
    184      -1.7821      2.00000
    185       0.9448      0.00000
    186       2.1056      0.00000
```

Here the gaps are 0.6082 − (-1.2886) = 1.897 eV and 0.9448 − (-1.7153) = 2.660 eV, so the hybrid's change is +0.763 eV. HSE06's gaps on the two meshes differ by |2.6286 − 2.6601| = 0.0315 eV.

Heavy atoms' orbitals make up part of the band edges, so r²SCAN was also run with spinors and spin–orbit coupling, self-consistently on a 1×1×1 mesh with the band edges' own points added. Without the coupling it gave edges that are already printed above. These are the edges with it, where each level holds one electron.

```
 k-point     2 :       0.3333    0.0000    0.0000
  band No.  band energies     occupation
    365      -1.3131      1.00000
    366      -1.2933      1.00000
    367      -1.2273      1.00000
    368      -1.2173      1.00000
    369       0.6579      0.00000
    370       0.6610      0.00000
    371       1.6603      0.00000
    372       1.6621      0.00000
 k-point     1 :       0.0000    0.0000    0.0000
  band No.  band energies     occupation
    365      -1.2859      1.00000
    366      -1.2859      1.00000
    367      -1.2500      1.00000
    368      -1.2500      1.00000
    369       0.6454      0.00000
    370       0.6455      0.00000
    371       1.6578      0.00000
    372       1.6578      0.00000
```

The gap goes from 0.6082 − (-1.2886) = 1.897 eV to 0.6454 − (-1.2173) = 1.863 eV, a change of -0.034 eV. Added to HSE06's gap, that gives 2.59 eV. The spectrum below leaves the coupling out.

#### Which transitions are allowed

A transition's oscillator strength along an axis is f = ΔE |r|² / (ħ²/2m), with r the dipole between its two states, read from VASP's file WAVEDER. It is added up over degenerate levels, for one spin. ħ²/2m is 3.810 eV Å². Here and below, physical constants are CODATA's. V1 is the highest filled band and C1 the lowest empty one. Here a transition counts as allowed if f reaches 0.05 along some axis, as forbidden if it stays under 0.001, and as weak in between. These are the lowest at the points of the further run, among those from at most the 11 highest filled bands to at most the 7 lowest empty ones, with r²SCAN+rVV10's own energies.

At (0.333, 0, 0):

| ΔE (eV) | From | To | r² along x, y, z (Å²) | f along x | f along y | f along z | Kind |
| --- | --- | --- | --- | --- | --- | --- | --- |
| 1.912 | V1 (Br p 99%) | C1 (Br p 63% and Pb s 31%) | 0.0011, 0.0039, 0.0026 | 0.0006 | 0.0020 | 0.0013 | weak |
| 2.001 | V2 (Br p 98%) | C1 (Br p 63% and Pb s 31%) | 0.0077, 0.0018, 0.0620 | 0.0040 | 0.0010 | 0.0326 | weak |
| 2.030 | V3 (Br p 99%) | C1 (Br p 63% and Pb s 31%) | 0.0003, 0.0144, 0.0071 | 0.0002 | 0.0077 | 0.0038 | weak |
| 2.049 | V4 (Br p 99%) | C1 (Br p 63% and Pb s 31%) | 0.0001, 0.0059, 0.0044 | 0.0000 | 0.0032 | 0.0024 | weak |
| 2.062 | V5 (Br p 99%) | C1 (Br p 63% and Pb s 31%) | 0.0064, 0.0098, 0.0199 | 0.0034 | 0.0053 | 0.0108 | weak |
| 2.079 | V6 (Br p 99%) | C1 (Br p 63% and Pb s 31%) | 0.0161, 0.0129, 0.0032 | 0.0088 | 0.0070 | 0.0018 | weak |
| 2.090 | V7 (Br p 99%) | C1 (Br p 63% and Pb s 31%) | 0.0038, 0.0027, 0.0022 | 0.0021 | 0.0015 | 0.0012 | weak |
| 2.106 | V8 (Br p 99%) | C1 (Br p 63% and Pb s 31%) | 0.0025, 0.0318, 0.0033 | 0.0014 | 0.0176 | 0.0018 | weak |
| 2.116 | V9 (Br p 98%) | C1 (Br p 63% and Pb s 31%) | 0.0172, 0.0055, 0.0021 | 0.0095 | 0.0031 | 0.0012 | weak |
| 2.122 | V10 (Br p 98%) | C1 (Br p 63% and Pb s 31%) | 0.0093, 0.0111, 0.0040 | 0.0052 | 0.0062 | 0.0022 | weak |
| 2.148 | V11 (Br p 98%) | C1 (Br p 63% and Pb s 31%) | 0.0024, 0.0440, 0.0085 | 0.0014 | 0.0248 | 0.0048 | weak |
| 2.928 | V1 (Br p 99%) | C2 (Ti d 81% and Br p 15%) | 0.0116, 0.0028, 0.0084 | 0.0089 | 0.0022 | 0.0064 | weak |

At Γ:

| ΔE (eV) | From | To | r² along x, y, z (Å²) | f along x | f along y | f along z | Kind |
| --- | --- | --- | --- | --- | --- | --- | --- |
| 1.948 | V1 (Br p 99%) | C1 (Br p 63% and Pb s 31%) | 0.0241, 0.0023, 0.0011 | 0.0123 | 0.0012 | 0.0006 | weak |
| 1.980 | V2 (Br p 99%) | C1 (Br p 63% and Pb s 31%) | 0.0244, 0.0007, 0.0015 | 0.0127 | 0.0004 | 0.0008 | weak |
| 1.984 | V3 (Br p 98%) | C1 (Br p 63% and Pb s 31%) | 0.0456, 0.0161, 0.0975 | 0.0238 | 0.0084 | 0.0508 | allowed |
| 2.006 | V4 (Br p 99%) | C1 (Br p 63% and Pb s 31%) | 0.0195, 0.0332, 0.0043 | 0.0103 | 0.0175 | 0.0023 | weak |
| 2.022 | V5 (Br p 99%) | C1 (Br p 63% and Pb s 31%) | 0.0492, 0.0003, 0.0000 | 0.0261 | 0.0001 | 0.0000 | weak |
| 2.047 | V6 (Br p 99%) | C1 (Br p 63% and Pb s 31%) | 0.0012, 0.0074, 0.0044 | 0.0006 | 0.0040 | 0.0024 | weak |
| 2.051 | V7 (Br p 99%) | C1 (Br p 63% and Pb s 31%) | 0.0026, 0.0034, 0.0201 | 0.0014 | 0.0018 | 0.0109 | weak |
| 2.068 | V8 (Br p 98%) | C1 (Br p 63% and Pb s 31%) | 0.1213, 0.0046, 0.0084 | 0.0659 | 0.0025 | 0.0046 | allowed |
| 2.083 | V9 (Br p 98%) | C1 (Br p 63% and Pb s 31%) | 0.0321, 0.0002, 0.0000 | 0.0176 | 0.0001 | 0.0000 | weak |
| 2.116 | V10 (Br p 98%) | C1 (Br p 63% and Pb s 31%) | 0.0621, 0.0934, 0.0034 | 0.0345 | 0.0519 | 0.0019 | allowed |
| 2.126 | V11 (Br p 97%) | C1 (Br p 63% and Pb s 31%) | 0.0784, 0.0037, 0.0175 | 0.0437 | 0.0021 | 0.0098 | weak |
| 2.977 | V1 (Br p 99%) | C2 (Ti d 85% and Br p 13%) | 0.0119, 0.0107, 0.0021 | 0.0093 | 0.0083 | 0.0016 | weak |

The lowest transition, at (0.333, 0, 0), goes from Br p 99% to Br p 63% and Pb s 31%. It is weak, with f = 0.002 along y. The lowest allowed one at the points listed lies 0.072 eV higher, at Γ.

#### The spectrum

These are rows of VASP's imaginary part, every 0.1 eV and then every 0.5, on the 3×2×2 mesh, from just under the gap, before any shift.

```
  frequency dependent IMAGINARY DIELECTRIC FUNCTION (independent particle, no local field effects) density-density
     E(ev)      X         Y         Z        XY        YZ        ZX
    1.700000    0.000000    0.000000    0.000000    0.000000    0.000000    0.000000
    1.800000    0.000000    0.000000    0.000000    0.000000    0.000000    0.000000
    1.900000    0.000000    0.000000    0.000000    0.000000    0.000000    0.000000
    2.000000    0.556850    0.053078    0.252588    0.016925   -0.007093   -0.031583
    2.100000    0.966835    0.375058    0.738052    0.042809   -0.069582    0.050647
    2.200000    0.792950    0.568839    0.554455   -0.033207   -0.088574    0.067776
    2.300000    0.464128    0.480644    0.389519   -0.031195    0.138109    0.049348
    2.400000    0.371550    0.514792    0.423577   -0.212009   -0.079174    0.144348
    2.500000    0.440073    0.575826    0.596581   -0.128727   -0.014670    0.195528
    2.600000    0.226594    0.609857    0.167264   -0.222793    0.063569   -0.024350
    2.700000    0.174720    0.292540    0.221101    0.078458    0.074145    0.084799
    2.800000    0.288282    0.251608    0.759207   -0.073399    0.139142    0.041701
    2.900000    0.259579    0.195320    0.609066   -0.056328    0.059637   -0.277470
    3.000000    0.911771    0.422192    0.781940   -0.155371   -0.147155    0.250230
    3.100000    5.161229    3.452283    4.228640   -0.873928   -0.432279    1.442658
    3.200000    6.109177    5.831502    6.355567    0.618585   -0.180453    0.096350
    3.300000    4.731647    4.771523    4.151126   -0.316647    0.416336   -0.718157
    3.400000    3.537920    3.653582    2.842736    0.219485   -0.032460   -0.191663
    3.500000    4.221573    2.815337    3.063077    0.494220   -0.104508   -0.296698
    3.600000    2.852637    2.714950    2.645720    0.102221   -0.124840   -0.053338
    3.700000    3.261442    3.620865    2.886424    0.410886   -0.545831    0.028503
    3.800000    4.534095    5.010706    4.431775   -0.667915    0.036619    0.266960
    3.900000    5.054954    5.866919    5.364026    0.105179    0.370019   -0.118441
    4.000000    5.016285    4.418362    4.296885   -0.186791    0.079273   -0.186166
    4.100000    3.867158    3.911914    4.247290    0.097617    0.206132    0.432778
    4.200000    3.007881    3.012660    3.005667   -0.258803   -0.111220    0.248585
    4.300000    2.649596    2.846654    2.853204   -0.038597   -0.172448   -0.301271
    4.400000    2.283209    2.950666    2.468498   -0.066860   -0.339068   -0.023210
    4.500000    3.400607    3.033504    3.626463    0.170449   -0.192590   -0.596910
    4.600000    3.460676    2.634682    2.791189   -0.292303    0.124404    0.219477
    4.700000    2.919476    3.183204    3.066806   -0.152443    0.666594    0.241402
    4.800000    2.421231    3.086392    2.084000   -0.132880    0.396993    0.099550
    4.900000    1.723929    2.101481    1.814759   -0.192065    0.229466    0.117200
    5.000000    1.915175    2.101922    1.913099   -0.276916   -0.199585   -0.057783
    5.100000    1.636447    1.649534    1.956785   -0.086525   -0.274542    0.164828
    5.200000    1.965196    1.748376    2.141492   -0.203527   -0.308680    0.130992
    5.300000    1.548728    1.743209    1.929483    0.117056   -0.486909    0.142587
    5.400000    2.060333    1.544771    1.747645    0.069028   -0.210167    0.049936
    5.500000    2.376547    1.456702    2.674778    0.413353    0.077238   -0.308261
    5.600000    2.029868    1.737646    2.295245    0.159517   -0.040171   -0.140091
    5.700000    3.009081    3.548068    2.617766    0.155767    0.377377   -0.083828
    5.800000    3.817681    4.173022    3.801516    0.274950    0.519979    0.052293
    5.900000    2.896066    2.934073    2.614655    0.153800   -0.194965   -0.085424
    6.000000    2.046065    2.272050    2.272089    0.273096    0.520549    0.048606
    6.100000    4.912736    2.736244    4.085225    0.509985   -0.605250   -1.004692
    6.200000    6.420335    4.024000    4.887765   -0.407670   -1.273601    0.532141
    6.300000    6.044349    6.328395    6.061562   -0.675837   -0.301403    1.662324
    6.400000    5.559804    5.501246    4.946036    1.056101    0.429215    0.137835
    6.500000    3.128865    3.027192    3.530292    0.198941    0.029825   -0.221366
    6.600000    2.123671    2.444626    1.946742    0.173211    0.091276   -0.147385
    6.700000    2.179444    1.798300    2.053209   -0.112228   -0.119287   -0.080880
    6.800000    1.382200    1.815318    1.602888    0.094619    0.165842   -0.139429
    6.900000    1.254945    1.634531    1.242860   -0.000671    0.076385    0.034663
    7.000000    1.159861    1.072952    1.188670   -0.062069   -0.009921    0.045104
    7.100000    1.071279    1.388184    1.084348   -0.016796    0.064918   -0.004424
    7.200000    1.006282    1.219031    1.131589   -0.044960    0.079379   -0.002019
    7.300000    0.885293    1.049676    0.961816   -0.034172    0.138625    0.020939
    7.400000    1.038002    1.273549    1.176774   -0.120376   -0.157914    0.042858
    7.500000    1.230213    1.188921    1.254232   -0.115300   -0.114492   -0.018946
    7.600000    1.561968    1.041071    1.126837   -0.029129   -0.009599   -0.166999
    7.700000    1.536088    1.171603    1.151743   -0.105487   -0.204524    0.068442
    7.800000    1.382452    1.365451    1.255901    0.029253   -0.069861   -0.100467
    7.900000    1.278823    1.101889    1.288243   -0.028516   -0.192530   -0.122515
    8.000000    1.328985    1.167979    1.161447    0.043116   -0.051214    0.099114
    8.100000    1.218322    1.120875    1.054635    0.045824   -0.072040   -0.129190
    8.200000    1.359552    1.221683    1.213401    0.258118   -0.070284   -0.083823
    8.300000    1.337061    1.082213    1.351665    0.075912   -0.041783   -0.191567
    8.400000    1.526960    1.710678    1.671220    0.112852   -0.029928   -0.175657
    8.500000    2.192012    2.024051    1.919429   -0.139726   -0.105161   -0.107091
    8.600000    2.320453    2.638371    2.535547   -0.169144    0.379204   -0.140092
    8.700000    2.493123    2.403522    2.444543   -0.098728    0.062514    0.009275
    8.800000    2.896921    3.571466    3.451119    0.023150    0.355128    0.011372
    8.900000    3.074201    2.792387    3.038957    0.120425    0.015579    0.102260
    9.000000    3.515261    4.104223    3.269383    0.141256   -0.419921    0.250732
    9.100000    4.427167    3.112113    3.403708    0.004949   -0.320288    0.035641
    9.200000    3.852809    2.906466    3.816576    0.231321   -0.246096   -0.147648
    9.300000    3.292966    3.193924    3.531074    0.095643   -0.180747    0.157534
    9.400000    3.637529    3.267040    3.105305   -0.034294   -0.126043   -0.098106
    9.500000    3.135861    2.892527    2.748956    0.024293   -0.067029    0.062681
    9.600000    2.819109    2.645475    2.900270   -0.058847   -0.011474    0.018844
    9.700000    2.991549    2.823752    2.777761   -0.005524   -0.027212   -0.203323
    9.800000    3.122122    3.104095    3.007673    0.219338   -0.177401   -0.022697
    9.900000    3.104457    3.009844    3.323518    0.131275    0.146836   -0.081224
   10.000000    3.060683    3.047547    3.106035   -0.253800   -0.372772    0.070135
   10.100000    3.071323    3.169188    3.153048   -0.100462   -0.104145    0.008195
   10.200000    3.379820    3.153308    2.924750    0.056016   -0.142511   -0.021661
   10.300000    3.471263    3.802454    3.456806   -0.049588   -0.180443    0.187353
   10.400000    3.198660    3.168719    3.107784    0.025371    0.065115   -0.095004
   10.500000    3.687556    3.822032    3.706660   -0.144468   -0.059552    0.142239
   10.600000    3.457060    3.276694    3.437509    0.119171    0.118676    0.015331
   10.700000    3.278357    3.639048    3.436131    0.043153    0.181867    0.020813
   10.800000    3.415368    3.665380    3.602342    0.033672    0.016269   -0.266885
   10.900000    3.517447    3.391112    3.421911    0.158893    0.272469   -0.143258
   11.000000    3.186615    3.255911    3.643032    0.065528    0.077503   -0.023271
   11.100000    3.026858    3.713267    3.493960    0.073079    0.326946   -0.098321
   11.200000    3.430988    3.502888    2.981236   -0.003093    0.294816   -0.120579
   11.300000    3.067997    3.274256    3.113127   -0.049846    0.158261   -0.081516
   11.400000    2.957356    3.129016    2.787496   -0.014504    0.129905   -0.073612
   11.500000    3.107363    3.304891    3.170260   -0.030904    0.052381    0.074927
   11.600000    2.970350    3.209221    3.088393   -0.018285   -0.040835    0.001322
   11.700000    3.170759    3.127922    3.027973    0.116336    0.069805    0.157153
   11.800000    2.955757    3.015705    3.025365   -0.038703    0.049811    0.089042
   11.900000    3.148972    2.891129    2.909818   -0.003272    0.089262   -0.090774
   12.000000    3.252885    3.015072    2.925917   -0.122546    0.124478    0.101501
   12.500000    3.064139    3.132442    3.191894    0.037713   -0.029366    0.146738
   13.000000    2.753593    2.644354    2.729891    0.077572    0.032351   -0.103217
   13.500000    2.524861    2.329353    2.254344   -0.124659   -0.203206    0.119691
   14.000000    1.718105    1.694753    1.620108    0.002980   -0.011440   -0.017124
   14.500000    1.425014    1.311245    1.444456    0.046248   -0.099336    0.017920
   15.000000    1.124921    1.177746    1.133503   -0.013046    0.015348   -0.015975
   15.500000    1.007094    1.034643    1.012439    0.041871    0.029941   -0.030146
   16.000000    0.819345    0.929392    0.919872    0.004031    0.043738   -0.024841
   16.500000    1.402199    1.426537    1.413845    0.083034    0.101553    0.071356
   17.000000    0.800628    0.873034    0.750215    0.027164    0.044187    0.011216
   17.500000    0.991467    1.008020    1.101176   -0.009431    0.039467    0.030349
   18.000000    0.786371    0.779647    0.779666    0.004325   -0.018958    0.005959
   18.500000    0.714323    0.708833    0.704109   -0.003396   -0.028470   -0.040009
   19.000000    0.647405    0.678163    0.657980    0.008292   -0.014156   -0.020260
   19.500000    0.565055    0.558399    0.575512    0.026804    0.000534   -0.008737
   20.000000    0.519140    0.482540    0.519838    0.009340   -0.004121   -0.009602
   20.500000    0.446182    0.458837    0.457802   -0.011656    0.003098   -0.007958
   21.000000    0.377034    0.404174    0.400209   -0.000489   -0.006306    0.025351
   21.500000    0.332514    0.333693    0.329801   -0.004220    0.002656   -0.002674
   22.000000    0.310789    0.313436    0.296324   -0.017480    0.003255   -0.002393
   22.500000    0.285016    0.292762    0.288949   -0.002499    0.000999   -0.009812
   23.000000    0.259243    0.261814    0.285250   -0.014768   -0.001832   -0.009867
   23.500000    0.216203    0.217763    0.225103   -0.002079    0.002949    0.003110
   24.000000    0.196994    0.200118    0.201692   -0.002082    0.000618    0.006966
```

Every transition under 30 eV was moved up by the 0.731 eV that brings the gap to HSE06's, with its dipole kept, and ε₁ was found again. That takes the mean static permittivity from 4.27 to 3.91, with principal values from 3.87 to 3.95.

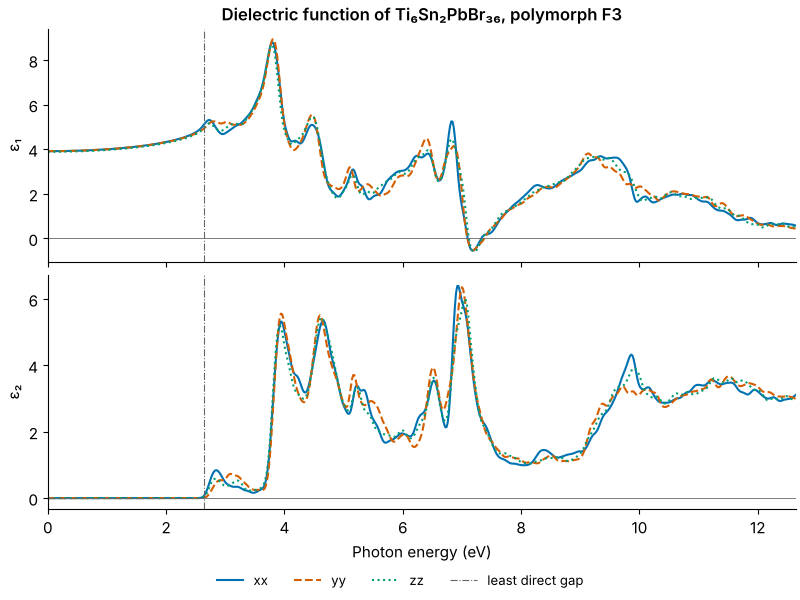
Ordering F3-28 (P1). The real (top) and imaginary (bottom) diagonal parts of the dielectric tensor from independent transitions in r²SCAN+rVV10, moved up by 0.73 eV to HSE06's gap, smoothed by 0.05 eV.

The table gives the tensor that results, in the axes above, each value as a mean over 0.02 eV. The complex index is n + ik = √ε, the absorption coefficient is α = 4πk/λ, and the reflectance face on is |(√ε − 1)/(√ε + 1)|². In the table n, k and α are those of the mean of the tensor's diagonal, and R is the mean over its three principal polarisations.

| Energy (eV) | ε₁ xx | ε₁ yy | ε₁ zz | ε₁ xy | ε₁ xz | ε₁ yz | ε₂ xx | ε₂ yy | ε₂ zz | ε₂ xy | ε₂ xz | ε₂ yz | n | k | α (1/µm) | R (%) |
| --- | --- | --- | --- | --- | --- | --- | --- | --- | --- | --- | --- | --- | --- | --- | --- | --- |
| 0.0 | 3.92 | 3.92 | 3.89 | -0.02 | 0.02 | 0.00 | 0.00 | 0.00 | 0.00 | 0.00 | 0.00 | 0.00 | 1.976 | 0.000 | 0.00 | 10.8 |
| 0.5 | 3.94 | 3.94 | 3.91 | -0.02 | 0.03 | 0.00 | 0.00 | 0.00 | 0.00 | 0.00 | 0.00 | 0.00 | 1.981 | 0.000 | 0.00 | 10.8 |
| 1.0 | 4.00 | 4.00 | 3.97 | -0.02 | 0.03 | 0.00 | 0.00 | 0.00 | 0.00 | 0.00 | 0.00 | 0.00 | 1.997 | 0.000 | 0.00 | 11.1 |
| 1.5 | 4.12 | 4.12 | 4.09 | -0.03 | 0.03 | 0.00 | 0.00 | 0.00 | 0.00 | 0.00 | 0.00 | 0.00 | 2.027 | 0.000 | 0.00 | 11.5 |
| 1.7 | 4.19 | 4.19 | 4.15 | -0.03 | 0.03 | 0.00 | 0.00 | 0.00 | 0.00 | 0.00 | 0.00 | 0.00 | 2.043 | 0.000 | 0.00 | 11.8 |
| 1.8 | 4.23 | 4.23 | 4.19 | -0.03 | 0.03 | -0.01 | 0.00 | 0.00 | 0.00 | 0.00 | 0.00 | 0.00 | 2.053 | 0.000 | 0.00 | 11.9 |
| 1.9 | 4.27 | 4.27 | 4.24 | -0.03 | 0.03 | -0.01 | 0.00 | 0.00 | 0.00 | 0.00 | 0.00 | 0.00 | 2.064 | 0.000 | 0.00 | 12.1 |
| 2.0 | 4.33 | 4.32 | 4.28 | -0.03 | 0.04 | -0.01 | 0.00 | 0.00 | 0.00 | 0.00 | 0.00 | 0.00 | 2.076 | 0.000 | 0.00 | 12.2 |
| 2.1 | 4.38 | 4.38 | 4.34 | -0.03 | 0.04 | -0.01 | 0.00 | 0.00 | 0.00 | 0.00 | 0.00 | 0.00 | 2.090 | 0.000 | 0.00 | 12.4 |
| 2.2 | 4.45 | 4.44 | 4.40 | -0.03 | 0.04 | -0.01 | 0.00 | 0.00 | 0.00 | 0.00 | 0.00 | 0.00 | 2.105 | 0.000 | 0.00 | 12.7 |
| 2.3 | 4.53 | 4.51 | 4.48 | -0.03 | 0.04 | -0.01 | 0.00 | 0.00 | 0.00 | 0.00 | 0.00 | 0.00 | 2.123 | 0.000 | 0.00 | 12.9 |
| 2.4 | 4.63 | 4.60 | 4.56 | -0.04 | 0.05 | -0.01 | 0.00 | 0.00 | 0.00 | 0.00 | 0.00 | 0.00 | 2.144 | 0.000 | 0.00 | 13.2 |
| 2.5 | 4.75 | 4.70 | 4.68 | -0.04 | 0.05 | -0.02 | 0.00 | 0.00 | 0.00 | 0.00 | 0.00 | 0.00 | 2.170 | 0.000 | 0.00 | 13.6 |
| 2.6 | 4.95 | 4.84 | 4.83 | -0.04 | 0.06 | -0.03 | 0.00 | 0.00 | 0.00 | 0.00 | 0.00 | 0.00 | 2.208 | 0.000 | 0.00 | 14.2 |
| 2.7 | 5.40 | 5.08 | 5.20 | -0.04 | 0.09 | -0.05 | 0.21 | 0.02 | 0.06 | 0.01 | -0.03 | -0.01 | 2.286 | 0.021 | 0.58 | 15.3 |
| 2.8 | 5.16 | 5.26 | 5.03 | -0.04 | -0.01 | -0.05 | 0.87 | 0.40 | 0.53 | -0.03 | 0.08 | -0.11 | 2.274 | 0.132 | 3.75 | 15.3 |
| 2.9 | 4.73 | 5.12 | 4.83 | -0.19 | 0.13 | 0.08 | 0.72 | 0.55 | 0.51 | 0.05 | -0.13 | -0.19 | 2.216 | 0.134 | 3.92 | 14.5 |
| 3.0 | 4.71 | 5.21 | 4.97 | -0.15 | 0.04 | 0.21 | 0.31 | 0.42 | 0.25 | 0.03 | 0.05 | -0.01 | 2.229 | 0.073 | 2.23 | 14.5 |
| 3.1 | 4.92 | 4.94 | 5.14 | -0.11 | 0.13 | -0.12 | 0.32 | 0.83 | 0.40 | -0.19 | 0.07 | -0.01 | 2.238 | 0.115 | 3.62 | 14.8 |
| 3.2 | 5.13 | 5.11 | 5.14 | -0.01 | 0.11 | 0.04 | 0.37 | 0.86 | 0.54 | -0.11 | 0.07 | 0.01 | 2.268 | 0.131 | 4.25 | 15.2 |
| 3.3 | 5.21 | 5.11 | 4.98 | -0.02 | -0.10 | 0.09 | 0.15 | 0.47 | 0.31 | -0.07 | 0.03 | -0.01 | 2.259 | 0.069 | 2.30 | 15.0 |
| 3.4 | 5.49 | 5.39 | 5.55 | 0.08 | 0.00 | 0.01 | 0.21 | 0.28 | 0.22 | -0.02 | 0.10 | 0.06 | 2.341 | 0.051 | 1.75 | 16.1 |
| 3.5 | 6.01 | 5.80 | 5.98 | -0.02 | -0.02 | 0.06 | 0.14 | 0.24 | 0.16 | -0.03 | -0.01 | 0.01 | 2.436 | 0.037 | 1.30 | 17.5 |
| 3.6 | 6.52 | 6.31 | 6.57 | 0.03 | 0.00 | -0.09 | 0.35 | 0.37 | 0.21 | 0.05 | 0.08 | 0.15 | 2.544 | 0.061 | 2.21 | 19.0 |
| 3.7 | 7.83 | 7.56 | 7.72 | -0.10 | 0.21 | -0.13 | 0.48 | 0.27 | 0.56 | 0.09 | 0.11 | 0.06 | 2.777 | 0.079 | 2.95 | 22.2 |
| 3.8 | 9.49 | 9.38 | 9.25 | -0.24 | 0.02 | 0.06 | 2.69 | 2.38 | 2.90 | -0.40 | 0.78 | -0.47 | 3.092 | 0.429 | 16.54 | 27.0 |
| 3.9 | 8.13 | 7.71 | 6.87 | 0.50 | -0.13 | 0.55 | 5.35 | 5.75 | 5.10 | 0.35 | 0.12 | 0.33 | 2.904 | 0.929 | 36.74 | 27.8 |
| 4.0 | 4.99 | 4.64 | 4.73 | -0.07 | -0.37 | -0.11 | 4.93 | 4.95 | 4.26 | -0.25 | -0.43 | -0.09 | 2.398 | 0.983 | 39.84 | 23.3 |
| 4.1 | 4.05 | 4.14 | 3.94 | 0.45 | 0.11 | -0.23 | 4.07 | 4.44 | 4.10 | 0.03 | -0.10 | 0.14 | 2.223 | 0.946 | 39.31 | 21.2 |
| 4.2 | 4.78 | 4.10 | 4.58 | 0.00 | 0.01 | -0.20 | 3.85 | 3.48 | 3.31 | 0.57 | -0.17 | 0.31 | 2.259 | 0.785 | 33.43 | 19.6 |
| 4.3 | 4.21 | 4.39 | 4.62 | -0.04 | 0.25 | -0.27 | 3.30 | 2.96 | 3.12 | 0.24 | -0.08 | -0.08 | 2.215 | 0.706 | 30.76 | 18.3 |
| 4.4 | 4.82 | 5.33 | 5.20 | -0.46 | 0.29 | -0.30 | 3.07 | 2.87 | 3.30 | 0.15 | -0.15 | -0.41 | 2.354 | 0.655 | 29.19 | 19.4 |
| 4.5 | 4.88 | 5.80 | 5.54 | -0.32 | 0.32 | 0.44 | 4.08 | 4.65 | 4.41 | -0.32 | 0.48 | 0.15 | 2.486 | 0.881 | 40.18 | 23.0 |
| 4.6 | 4.36 | 4.08 | 4.18 | 0.40 | -0.26 | 0.04 | 5.24 | 6.02 | 5.78 | 0.01 | 0.14 | 0.36 | 2.374 | 1.196 | 55.76 | 25.9 |
| 4.7 | 2.57 | 2.61 | 2.59 | -0.19 | -0.37 | -0.13 | 5.57 | 4.74 | 5.21 | -0.36 | 0.22 | -0.16 | 2.046 | 1.265 | 60.24 | 24.7 |
| 4.8 | 2.17 | 2.31 | 1.99 | -0.05 | 0.27 | -0.09 | 4.15 | 4.01 | 4.45 | -0.12 | 0.02 | 0.08 | 1.855 | 1.133 | 55.13 | 21.4 |
| 4.9 | 1.63 | 2.12 | 1.74 | 0.01 | -0.11 | -0.10 | 3.61 | 3.81 | 3.56 | -0.44 | 0.10 | -0.15 | 1.720 | 1.063 | 52.80 | 19.3 |
| 5.0 | 2.20 | 2.35 | 2.31 | 0.19 | -0.11 | -0.06 | 2.81 | 2.91 | 2.89 | -0.14 | -0.06 | 0.05 | 1.726 | 0.831 | 42.13 | 15.0 |
| 5.1 | 2.60 | 3.46 | 2.58 | 0.14 | 0.10 | 0.05 | 2.26 | 2.39 | 2.02 | -0.16 | 0.00 | -0.28 | 1.805 | 0.616 | 31.82 | 12.5 |
| 5.2 | 3.25 | 1.71 | 2.90 | 0.29 | -0.38 | 0.17 | 4.47 | 3.55 | 3.36 | -0.10 | -0.23 | -0.19 | 1.902 | 0.998 | 52.60 | 19.5 |
| 5.3 | 2.65 | 2.29 | 1.81 | -0.22 | 0.44 | 0.44 | 2.85 | 2.81 | 2.60 | -0.03 | -0.09 | 0.25 | 1.704 | 0.808 | 43.39 | 14.8 |
| 5.4 | 1.50 | 2.60 | 2.38 | 0.09 | 0.07 | 0.35 | 2.87 | 2.78 | 2.37 | -0.05 | 0.14 | 0.29 | 1.672 | 0.799 | 43.72 | 14.3 |
| 5.5 | 1.98 | 2.16 | 1.87 | -0.21 | -0.13 | -0.09 | 2.36 | 2.84 | 2.09 | 0.05 | 0.09 | 0.41 | 1.605 | 0.758 | 42.24 | 12.8 |
| 5.6 | 1.88 | 1.80 | 2.31 | 0.02 | -0.06 | -0.21 | 2.15 | 2.88 | 2.15 | -0.26 | 0.27 | 0.26 | 1.600 | 0.748 | 42.47 | 12.7 |
| 5.7 | 2.52 | 2.08 | 2.56 | -0.05 | -0.16 | -0.40 | 1.50 | 2.28 | 1.88 | -0.14 | 0.15 | 0.28 | 1.648 | 0.573 | 33.08 | 10.6 |
| 5.8 | 2.74 | 2.15 | 2.62 | 0.11 | -0.13 | -0.49 | 1.82 | 1.69 | 1.77 | -0.13 | 0.18 | -0.10 | 1.668 | 0.528 | 31.06 | 10.0 |
| 5.9 | 2.97 | 2.71 | 2.94 | 0.30 | -0.22 | -0.22 | 1.88 | 1.77 | 1.83 | -0.21 | 0.20 | -0.30 | 1.772 | 0.515 | 30.78 | 11.0 |
| 6.0 | 2.81 | 2.81 | 2.87 | 0.40 | -0.17 | -0.06 | 1.99 | 1.88 | 2.18 | -0.08 | 0.16 | -0.44 | 1.775 | 0.569 | 34.58 | 11.6 |
| 6.1 | 3.09 | 2.66 | 2.97 | 0.24 | -0.35 | 0.08 | 1.82 | 1.86 | 1.72 | 0.03 | 0.07 | -0.31 | 1.778 | 0.506 | 31.30 | 10.9 |
| 6.2 | 3.78 | 3.24 | 3.53 | 0.35 | -0.37 | 0.20 | 1.96 | 1.42 | 1.81 | 0.06 | -0.29 | -0.13 | 1.928 | 0.449 | 28.20 | 12.1 |
| 6.3 | 3.52 | 3.93 | 3.74 | -0.07 | 0.02 | 0.20 | 2.49 | 1.68 | 2.43 | 0.45 | -0.69 | -0.13 | 2.007 | 0.548 | 34.99 | 14.3 |
| 6.4 | 3.86 | 4.72 | 4.00 | -0.15 | 0.20 | 0.36 | 2.48 | 2.60 | 2.69 | 0.26 | -0.23 | -0.11 | 2.136 | 0.606 | 39.31 | 16.4 |
| 6.5 | 3.57 | 3.66 | 3.52 | -0.17 | 0.41 | 0.13 | 3.83 | 4.33 | 4.13 | -0.21 | -0.01 | 0.41 | 2.125 | 0.964 | 63.52 | 20.5 |
| 6.6 | 2.33 | 2.36 | 2.38 | 0.22 | 0.01 | -0.23 | 3.22 | 3.33 | 3.15 | -0.15 | 0.11 | -0.07 | 1.782 | 0.906 | 60.63 | 16.8 |
| 6.7 | 2.92 | 3.30 | 3.18 | -0.11 | -0.07 | 0.20 | 2.15 | 2.51 | 2.33 | 0.37 | 0.17 | 0.27 | 1.876 | 0.621 | 42.18 | 13.3 |
| 6.8 | 5.77 | 3.32 | 5.03 | -0.17 | -0.23 | -1.04 | 2.15 | 3.66 | 2.77 | 0.16 | -0.66 | 0.44 | 2.260 | 0.633 | 43.60 | 19.1 |
| 6.9 | 4.55 | 4.10 | 3.91 | -0.92 | 1.47 | -0.49 | 7.87 | 5.42 | 5.33 | -1.15 | 1.00 | -0.91 | 2.416 | 1.285 | 89.88 | 27.0 |
| 7.0 | 1.50 | 2.23 | 2.89 | 0.09 | 0.54 | 0.41 | 5.26 | 7.73 | 5.33 | -1.07 | 0.71 | 0.45 | 2.086 | 1.464 | 103.88 | 28.2 |
| 7.1 | -0.44 | -0.05 | -0.50 | 0.85 | -1.15 | 0.27 | 5.12 | 4.99 | 5.51 | -0.29 | 0.62 | -0.36 | 1.563 | 1.666 | 119.87 | 33.0 |
| 7.2 | -0.61 | -0.69 | -0.72 | 0.23 | -0.43 | -0.01 | 3.39 | 3.48 | 3.52 | 0.34 | -0.08 | 0.38 | 1.194 | 1.449 | 105.77 | 31.4 |
| 7.3 | -0.22 | -0.42 | -0.39 | 0.10 | -0.22 | -0.12 | 2.31 | 2.65 | 2.25 | 0.07 | -0.12 | 0.19 | 1.022 | 1.176 | 87.02 | 25.5 |
| 7.4 | 0.17 | -0.01 | 0.14 | -0.06 | 0.02 | -0.22 | 2.17 | 1.91 | 2.12 | -0.03 | -0.12 | 0.04 | 1.041 | 0.993 | 74.47 | 19.3 |
| 7.5 | 0.17 | 0.54 | 0.44 | -0.03 | -0.11 | -0.03 | 1.74 | 1.86 | 1.63 | 0.13 | -0.14 | 0.07 | 1.042 | 0.837 | 63.66 | 14.5 |
| 7.6 | 0.68 | 0.90 | 0.90 | -0.07 | 0.00 | 0.00 | 1.20 | 1.45 | 1.38 | 0.01 | 0.03 | -0.08 | 1.097 | 0.613 | 47.20 | 8.1 |
| 7.7 | 1.06 | 0.96 | 1.17 | -0.09 | 0.03 | 0.03 | 1.20 | 1.15 | 1.37 | -0.02 | 0.10 | -0.03 | 1.160 | 0.534 | 41.65 | 6.3 |
| 7.8 | 1.24 | 1.33 | 1.18 | -0.07 | -0.09 | -0.11 | 1.03 | 1.30 | 1.25 | -0.05 | 0.00 | 0.22 | 1.220 | 0.489 | 38.68 | 5.6 |
| 7.9 | 1.55 | 1.41 | 1.35 | 0.10 | -0.06 | -0.10 | 1.06 | 1.06 | 1.23 | -0.06 | 0.07 | -0.01 | 1.275 | 0.438 | 35.11 | 5.1 |
| 8.0 | 1.78 | 1.50 | 1.63 | 0.01 | -0.13 | -0.08 | 1.01 | 1.14 | 1.12 | -0.05 | 0.11 | 0.08 | 1.342 | 0.406 | 32.94 | 5.1 |
| 8.1 | 1.99 | 1.83 | 1.85 | 0.02 | -0.12 | -0.22 | 0.96 | 1.00 | 1.06 | -0.10 | 0.01 | 0.02 | 1.420 | 0.356 | 29.20 | 5.1 |
| 8.2 | 2.35 | 1.96 | 2.13 | 0.04 | -0.11 | -0.13 | 1.07 | 1.04 | 1.04 | 0.02 | -0.02 | -0.11 | 1.506 | 0.349 | 29.03 | 5.9 |
| 8.3 | 2.47 | 2.17 | 2.21 | 0.05 | -0.11 | -0.05 | 1.43 | 0.95 | 1.03 | 0.01 | -0.15 | -0.06 | 1.555 | 0.365 | 30.74 | 6.6 |
| 8.4 | 2.32 | 2.23 | 2.28 | 0.01 | -0.01 | -0.08 | 1.43 | 1.21 | 1.23 | -0.09 | 0.01 | -0.21 | 1.565 | 0.413 | 35.13 | 7.3 |
| 8.5 | 2.27 | 2.39 | 2.39 | 0.15 | -0.17 | 0.03 | 1.32 | 1.42 | 1.19 | -0.05 | -0.05 | -0.12 | 1.587 | 0.413 | 35.58 | 7.5 |
| 8.6 | 2.42 | 2.30 | 2.52 | 0.07 | -0.08 | -0.02 | 1.13 | 1.13 | 1.18 | -0.01 | -0.02 | -0.13 | 1.595 | 0.359 | 31.32 | 7.0 |
| 8.7 | 2.62 | 2.63 | 2.52 | 0.16 | -0.11 | 0.11 | 1.24 | 1.19 | 1.23 | 0.01 | 0.06 | -0.10 | 1.651 | 0.370 | 32.59 | 7.9 |
| 8.8 | 2.72 | 2.73 | 2.77 | 0.11 | -0.19 | 0.05 | 1.37 | 1.10 | 1.08 | 0.06 | -0.10 | -0.02 | 1.692 | 0.350 | 31.18 | 8.2 |
| 8.9 | 2.88 | 2.96 | 3.04 | 0.15 | -0.08 | 0.02 | 1.33 | 1.17 | 1.24 | 0.17 | -0.13 | -0.05 | 1.757 | 0.355 | 32.05 | 9.0 |
| 9.0 | 2.97 | 3.28 | 3.32 | -0.01 | -0.09 | 0.13 | 1.44 | 1.24 | 1.36 | 0.12 | -0.15 | -0.04 | 1.824 | 0.369 | 33.68 | 10.1 |
| 9.1 | 3.40 | 3.86 | 3.69 | 0.04 | -0.06 | 0.08 | 1.57 | 1.60 | 1.88 | 0.19 | -0.28 | 0.11 | 1.958 | 0.430 | 39.62 | 12.4 |
| 9.2 | 3.50 | 3.32 | 3.52 | -0.39 | 0.23 | 0.23 | 1.93 | 2.38 | 2.00 | 0.32 | -0.23 | -0.16 | 1.934 | 0.543 | 50.67 | 13.4 |
| 9.3 | 3.79 | 3.71 | 3.74 | -0.23 | -0.10 | 0.26 | 1.90 | 2.59 | 2.45 | -0.15 | 0.08 | 0.37 | 2.019 | 0.573 | 53.98 | 14.4 |
| 9.4 | 3.57 | 2.82 | 3.40 | -0.02 | 0.11 | -0.41 | 2.59 | 2.89 | 2.55 | -0.06 | -0.14 | 0.29 | 1.934 | 0.692 | 65.95 | 15.1 |
| 9.5 | 3.60 | 3.43 | 3.78 | -0.02 | 0.21 | -0.02 | 2.67 | 2.79 | 2.81 | -0.13 | 0.03 | -0.04 | 2.018 | 0.684 | 65.82 | 15.7 |
| 9.6 | 3.61 | 2.99 | 3.26 | 0.14 | 0.12 | -0.39 | 3.04 | 3.18 | 3.31 | -0.16 | 0.11 | 0.01 | 1.982 | 0.802 | 78.00 | 17.0 |
| 9.7 | 3.40 | 2.96 | 2.86 | 0.07 | 0.02 | -0.30 | 3.77 | 3.44 | 3.27 | -0.02 | 0.19 | -0.22 | 1.965 | 0.889 | 87.38 | 17.9 |
| 9.8 | 3.11 | 2.42 | 2.96 | 0.05 | -0.09 | -0.20 | 4.04 | 2.98 | 3.65 | 0.03 | -0.16 | -0.17 | 1.920 | 0.926 | 91.94 | 18.1 |
| 9.9 | 1.86 | 2.20 | 2.47 | 0.14 | -0.10 | -0.02 | 4.80 | 3.66 | 4.20 | 0.34 | 0.06 | -0.34 | 1.861 | 1.134 | 113.79 | 21.3 |
| 10.0 | 1.99 | 2.54 | 1.80 | -0.08 | 0.01 | 0.00 | 3.26 | 3.12 | 3.93 | 0.07 | 0.04 | -0.15 | 1.752 | 0.980 | 99.34 | 18.0 |
| 10.1 | 2.10 | 2.13 | 1.76 | -0.17 | -0.05 | 0.16 | 3.04 | 3.17 | 3.04 | 0.04 | -0.13 | -0.08 | 1.684 | 0.915 | 93.71 | 16.3 |
| 10.2 | 1.54 | 1.78 | 1.68 | -0.03 | 0.04 | 0.30 | 3.21 | 3.19 | 3.03 | -0.19 | -0.11 | -0.11 | 1.616 | 0.972 | 100.52 | 17.1 |
| 10.3 | 1.64 | 1.53 | 1.83 | 0.09 | -0.09 | -0.14 | 2.95 | 3.49 | 3.35 | -0.15 | -0.02 | 0.62 | 1.633 | 0.999 | 104.33 | 17.6 |
| 10.4 | 1.82 | 1.86 | 1.83 | 0.12 | -0.17 | 0.01 | 2.94 | 2.66 | 2.76 | 0.04 | -0.02 | -0.16 | 1.609 | 0.866 | 91.28 | 14.9 |
| 10.5 | 1.96 | 2.10 | 1.99 | -0.01 | 0.06 | 0.02 | 2.92 | 2.69 | 2.97 | 0.10 | -0.10 | -0.23 | 1.660 | 0.860 | 91.57 | 15.0 |
| 10.6 | 2.03 | 2.12 | 2.01 | -0.05 | -0.02 | 0.10 | 3.06 | 3.03 | 3.23 | 0.12 | -0.21 | -0.07 | 1.700 | 0.914 | 98.15 | 16.3 |
| 10.7 | 2.03 | 2.01 | 1.89 | -0.12 | 0.07 | -0.19 | 2.95 | 3.08 | 2.89 | -0.02 | 0.11 | -0.10 | 1.666 | 0.893 | 96.83 | 15.7 |
| 10.8 | 1.81 | 1.96 | 1.79 | 0.07 | -0.22 | 0.12 | 3.27 | 2.97 | 3.28 | -0.11 | 0.22 | -0.13 | 1.662 | 0.954 | 104.44 | 16.9 |
| 10.9 | 2.05 | 1.90 | 1.77 | 0.13 | -0.02 | 0.08 | 3.35 | 3.22 | 3.15 | 0.08 | -0.10 | -0.27 | 1.684 | 0.962 | 106.30 | 17.1 |
| 11.0 | 1.77 | 1.97 | 1.93 | 0.02 | 0.14 | 0.16 | 3.48 | 3.17 | 3.21 | -0.06 | -0.07 | -0.23 | 1.685 | 0.975 | 108.73 | 17.5 |
| 11.1 | 1.59 | 1.80 | 1.79 | 0.04 | -0.10 | 0.30 | 3.34 | 3.24 | 3.32 | 0.07 | -0.02 | 0.03 | 1.651 | 1.000 | 112.54 | 17.8 |
| 11.2 | 1.55 | 1.76 | 1.90 | 0.00 | 0.12 | 0.17 | 3.67 | 3.81 | 3.53 | 0.03 | 0.03 | -0.03 | 1.702 | 1.077 | 122.26 | 19.6 |
| 11.3 | 1.28 | 1.37 | 1.39 | 0.14 | -0.13 | 0.26 | 3.54 | 3.32 | 3.66 | 0.08 | 0.23 | 0.08 | 1.598 | 1.098 | 125.76 | 19.7 |
| 11.4 | 1.25 | 1.70 | 1.20 | -0.08 | -0.21 | 0.16 | 3.39 | 3.42 | 3.42 | 0.24 | -0.03 | 0.24 | 1.592 | 1.072 | 123.81 | 19.1 |
| 11.5 | 1.07 | 1.32 | 1.40 | 0.03 | -0.22 | 0.16 | 3.43 | 3.69 | 3.68 | 0.10 | -0.26 | 0.03 | 1.593 | 1.131 | 131.77 | 20.4 |
| 11.6 | 0.88 | 0.89 | 0.93 | 0.03 | 0.05 | 0.11 | 3.56 | 3.51 | 3.62 | 0.18 | -0.27 | 0.27 | 1.513 | 1.178 | 138.48 | 21.4 |
| 11.7 | 0.86 | 0.97 | 1.15 | -0.07 | 0.00 | 0.04 | 3.16 | 3.32 | 3.52 | 0.08 | -0.01 | 0.15 | 1.495 | 1.115 | 132.27 | 19.9 |
| 11.8 | 0.72 | 1.06 | 0.73 | -0.07 | 0.04 | 0.09 | 3.11 | 3.44 | 3.43 | 0.18 | -0.17 | 0.18 | 1.460 | 1.139 | 136.22 | 20.5 |
| 11.9 | 1.03 | 0.83 | 0.49 | -0.10 | 0.01 | -0.06 | 3.29 | 3.45 | 3.30 | 0.09 | -0.10 | 0.29 | 1.452 | 1.152 | 138.98 | 20.9 |
| 12.0 | 0.68 | 0.71 | 0.61 | -0.07 | 0.05 | -0.19 | 3.18 | 3.40 | 3.30 | -0.01 | -0.08 | 0.17 | 1.420 | 1.161 | 141.22 | 21.2 |
| 12.1 | 0.63 | 0.67 | 0.39 | -0.09 | 0.00 | 0.08 | 3.04 | 3.17 | 3.10 | 0.04 | -0.06 | 0.07 | 1.363 | 1.138 | 139.54 | 20.8 |
| 12.2 | 0.73 | 0.65 | 0.73 | -0.09 | 0.07 | -0.11 | 2.94 | 3.22 | 2.89 | -0.01 | 0.03 | 0.07 | 1.379 | 1.094 | 135.30 | 19.6 |
| 12.3 | 0.52 | 0.58 | 0.61 | -0.12 | 0.11 | -0.08 | 3.18 | 3.00 | 2.92 | 0.02 | -0.04 | 0.05 | 1.352 | 1.123 | 139.97 | 20.4 |
| 12.4 | 0.77 | 0.49 | 0.70 | 0.05 | 0.12 | -0.01 | 2.91 | 3.03 | 2.94 | -0.03 | -0.06 | -0.05 | 1.358 | 1.091 | 137.06 | 19.6 |
| 12.5 | 0.66 | 0.49 | 0.47 | -0.06 | -0.06 | -0.03 | 2.96 | 3.10 | 3.22 | -0.06 | 0.11 | 0.03 | 1.357 | 1.140 | 144.40 | 20.8 |
| 12.6 | 0.71 | 0.45 | 0.56 | 0.00 | 0.00 | -0.08 | 2.94 | 3.02 | 2.99 | 0.07 | -0.05 | 0.04 | 1.344 | 1.109 | 141.68 | 20.1 |
| 13.0 | 0.21 | 0.33 | 0.33 | 0.00 | 0.07 | -0.07 | 3.10 | 2.98 | 3.09 | -0.01 | 0.10 | 0.22 | 1.295 | 1.179 | 155.31 | 22.2 |
| 13.5 | -0.10 | -0.32 | -0.35 | 0.01 | -0.10 | -0.14 | 2.63 | 2.81 | 2.70 | -0.07 | 0.00 | -0.03 | 1.111 | 1.222 | 167.18 | 25.3 |
| 14.0 | -0.58 | -0.61 | -0.69 | 0.00 | 0.03 | -0.14 | 2.71 | 2.54 | 2.52 | -0.03 | -0.04 | -0.16 | 1.010 | 1.283 | 182.04 | 29.1 |
| 14.5 | -0.73 | -0.71 | -0.64 | 0.02 | 0.00 | 0.06 | 1.96 | 1.90 | 2.00 | -0.02 | -0.05 | -0.11 | 0.830 | 1.176 | 172.88 | 29.9 |
| 15.0 | -0.57 | -0.51 | -0.55 | -0.05 | 0.02 | 0.03 | 1.67 | 1.52 | 1.60 | 0.02 | 0.08 | -0.08 | 0.756 | 1.056 | 160.50 | 28.0 |
| 15.5 | -0.56 | -0.44 | -0.48 | 0.07 | -0.08 | 0.06 | 1.30 | 1.25 | 1.21 | -0.03 | 0.04 | -0.03 | 0.653 | 0.960 | 150.80 | 28.4 |
| 16.0 | -0.31 | -0.49 | -0.32 | -0.02 | 0.15 | 0.02 | 1.17 | 1.23 | 1.23 | -0.02 | -0.05 | 0.03 | 0.668 | 0.906 | 146.88 | 25.8 |
| 16.5 | -0.17 | -0.15 | -0.15 | 0.01 | -0.03 | 0.05 | 0.93 | 0.97 | 0.96 | 0.03 | 0.00 | 0.03 | 0.637 | 0.750 | 125.41 | 21.5 |
| 17.0 | 0.11 | 0.14 | 0.09 | -0.01 | -0.04 | 0.00 | 0.85 | 0.85 | 0.88 | 0.01 | 0.02 | 0.03 | 0.700 | 0.614 | 105.83 | 14.3 |
| 17.5 | -0.13 | -0.17 | -0.14 | 0.00 | -0.03 | -0.01 | 0.80 | 0.95 | 0.90 | 0.00 | 0.01 | 0.01 | 0.612 | 0.721 | 127.96 | 21.5 |
| 18.0 | 0.06 | 0.03 | 0.03 | 0.01 | -0.03 | 0.00 | 0.85 | 0.94 | 0.85 | 0.02 | 0.02 | 0.02 | 0.678 | 0.646 | 117.91 | 16.1 |
| 18.5 | -0.02 | -0.05 | -0.06 | -0.03 | 0.02 | -0.04 | 0.76 | 0.77 | 0.77 | 0.02 | 0.01 | 0.00 | 0.602 | 0.638 | 119.67 | 19.1 |
| 19.0 | 0.01 | -0.01 | -0.01 | 0.01 | -0.01 | -0.02 | 0.78 | 0.75 | 0.72 | 0.01 | 0.01 | 0.00 | 0.612 | 0.616 | 118.56 | 17.8 |
| 19.5 | 0.02 | -0.03 | -0.01 | 0.01 | 0.00 | 0.00 | 0.69 | 0.67 | 0.70 | 0.01 | 0.00 | -0.02 | 0.583 | 0.586 | 115.90 | 18.2 |
| 20.0 | -0.02 | 0.00 | -0.01 | 0.01 | -0.02 | 0.01 | 0.62 | 0.59 | 0.61 | 0.01 | 0.01 | 0.01 | 0.547 | 0.556 | 112.67 | 19.0 |
| 20.5 | 0.03 | 0.05 | 0.06 | -0.01 | 0.00 | -0.02 | 0.53 | 0.55 | 0.55 | 0.00 | -0.01 | -0.01 | 0.543 | 0.499 | 103.74 | 17.4 |
| 21.0 | 0.05 | 0.11 | 0.09 | -0.01 | 0.02 | -0.01 | 0.52 | 0.47 | 0.48 | -0.01 | 0.00 | 0.01 | 0.536 | 0.454 | 96.73 | 16.4 |
| 21.5 | 0.09 | 0.12 | 0.10 | -0.01 | 0.01 | 0.00 | 0.40 | 0.42 | 0.41 | 0.01 | -0.01 | -0.01 | 0.513 | 0.400 | 87.25 | 16.2 |
| 22.0 | 0.14 | 0.16 | 0.14 | -0.01 | -0.02 | 0.01 | 0.37 | 0.35 | 0.37 | -0.01 | 0.00 | 0.01 | 0.519 | 0.349 | 77.75 | 14.6 |
| 22.5 | 0.20 | 0.21 | 0.20 | 0.00 | 0.00 | 0.00 | 0.32 | 0.32 | 0.32 | -0.01 | 0.01 | 0.00 | 0.539 | 0.299 | 68.10 | 12.3 |
| 23.0 | 0.29 | 0.27 | 0.28 | -0.01 | 0.00 | 0.00 | 0.31 | 0.30 | 0.28 | -0.01 | 0.00 | 0.00 | 0.587 | 0.254 | 59.24 | 9.1 |
| 23.5 | 0.25 | 0.30 | 0.26 | -0.04 | -0.01 | 0.01 | 0.35 | 0.40 | 0.31 | -0.03 | -0.02 | 0.03 | 0.599 | 0.296 | 70.44 | 9.6 |
| 24.0 | 0.26 | 0.25 | 0.26 | 0.00 | 0.00 | -0.01 | 0.23 | 0.24 | 0.23 | 0.00 | 0.00 | 0.00 | 0.551 | 0.214 | 51.94 | 10.1 |
| 24.5 | 0.31 | 0.30 | 0.31 | 0.01 | 0.01 | 0.00 | 0.20 | 0.20 | 0.22 | 0.00 | 0.00 | 0.00 | 0.580 | 0.180 | 44.64 | 8.3 |
| 25.0 | 0.33 | 0.32 | 0.32 | 0.00 | 0.00 | 0.00 | 0.18 | 0.18 | 0.19 | 0.00 | 0.00 | 0.00 | 0.591 | 0.157 | 39.69 | 7.5 |

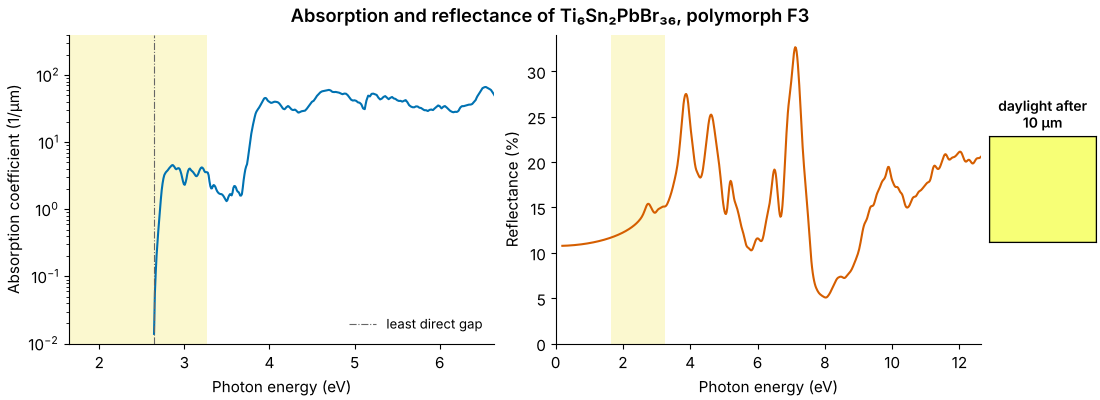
Ordering F3-28 (P1). The absorption coefficient of the mean permittivity (left), and the reflectance face on as a mean over polarisations, smoothed by 0.05 eV (middle), moved up by 0.73 eV to HSE06's gap. Yellow marks the visible range. The square is the colour of daylight after 10 µm of the crystal, with no loss to reflection.

Daylight that has passed 10 µm of the crystal has the CIELAB coordinates L* 99, a* -25, b* 66, which is yellow-green. With no shift it has L* 17, a* 58, b* 29, which is dark red. Daylight and the eye are the CIE's standards, D65 and the observer of 1931.

These are the most prominent peaks of the mean ε₂ between bands below 13 eV, after smoothing by 0.1 eV. The shares are those of the transitions within 0.25 eV of each, by the shells on which they start and end.

| Energy (eV) | ε₂ | Largest shares |
| --- | --- | --- |
| 2.90 | 0.55 | Br p → Br p 62% and Br p → Pb s 30% |
| 3.98 | 4.69 | Br p → Ti d 69% and Br p → Br p 21% |
| 4.64 | 4.98 | Br p → Ti d 65% and Br p → Br p 23% |
| 7.00 | 5.50 | Br p → Ti d 36% and Br p → Br p 24% |
| 9.86 | 3.64 | Br p → Br p 24%, Br p → Br d 22% and Br p → Br s 16% |
| 11.50 | 3.52 | Br p → Br d 35%, Br p → Br p 24% and Br p → Ti d 9% |

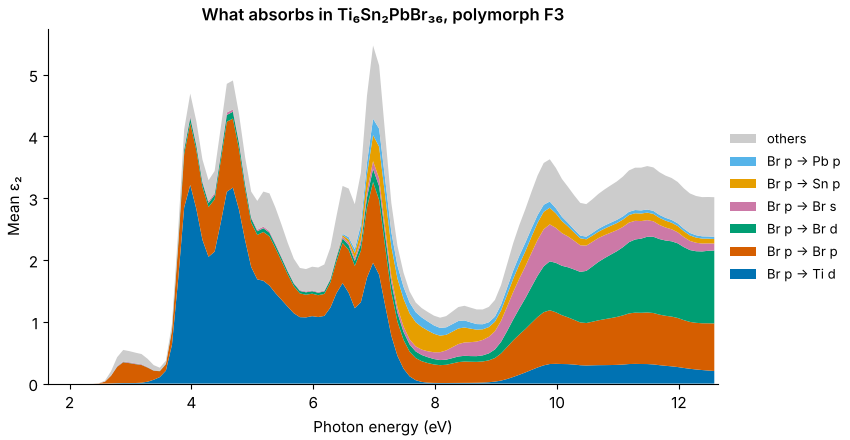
Ordering F3-28 (P1). The mean ε₂, moved up by 0.73 eV to HSE06's gap, smoothed by 0.1 eV and split by the shells on which its transitions start and end. The shares are those at the coarser mesh's points, by the states' weights in the atoms' spheres.

#### Energy loss and films

A fast electron loses energy in proportion to −Im(1/ε), which peaks at a plasmon, where ε₁ passes through zero. A peak at which ε₁ stays far from zero comes from transitions between bands, and the main plasmon can lie above the range shown. Local fields, which are left out, move such peaks, and transitions above 30 eV count here only by their static part.

A free-standing film of thickness d passes the share |(1 − r²) e^(iδ) / (1 − r² e^(2iδ))|² of the light, with r = (√ε − 1)/(√ε + 1) and δ = 2π √ε d/λ. The table gives it in %, for the mean permittivity.

| Wavelength (nm) | 50 nm | 200 nm | 1000 nm |
| --- | --- | --- | --- |
| 193 | 8.8 | 0.0 | 0.0 |
| 248 | 11.1 | 0.0 | 0.0 |
| 355 | 55.6 | 50.4 | 17.1 |
| 405 | 48.1 | 32.1 | 1.2 |
| 486 | 57.8 | 79.5 | 100.0 |
| 589 | 65.6 | 62.1 | 94.3 |
| 656 | 69.7 | 75.4 | 72.1 |
| 1064 | 85.0 | 78.3 | 80.1 |
| 1550 | 92.2 | 64.4 | 65.4 |
| 2500 | 96.8 | 72.3 | 66.4 |

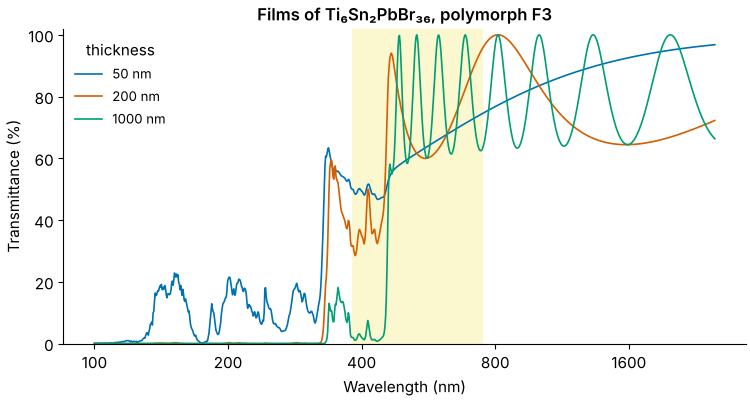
Ordering F3-28 (P1). The transmittance of free-standing films of fine grains, with their interference fringes, moved up by 0.73 eV to HSE06's gap. Yellow marks the visible range.

#### Refractive index

Under the gap the principal indices are the roots of the tensor's eigenvalues, and the birefringence is the greatest less the least. The lattice's part, which lowers the index in the infrared, is left out.

| Wavelength (nm) | Least | Middle | Greatest | Mean | Birefringence |
| --- | --- | --- | --- | --- | --- |
| 589 | 2.078 | 2.088 | 2.105 | 2.090 | 0.026 |
| 656 | 2.052 | 2.061 | 2.076 | 2.063 | 0.024 |
| 1064 | 1.996 | 2.004 | 2.016 | 2.005 | 0.020 |
| 1550 | 1.980 | 1.989 | 2.000 | 1.990 | 0.020 |
| 2500 | 1.972 | 1.980 | 1.991 | 1.981 | 0.019 |
| 5000 | 1.969 | 1.977 | 1.988 | 1.978 | 0.019 |

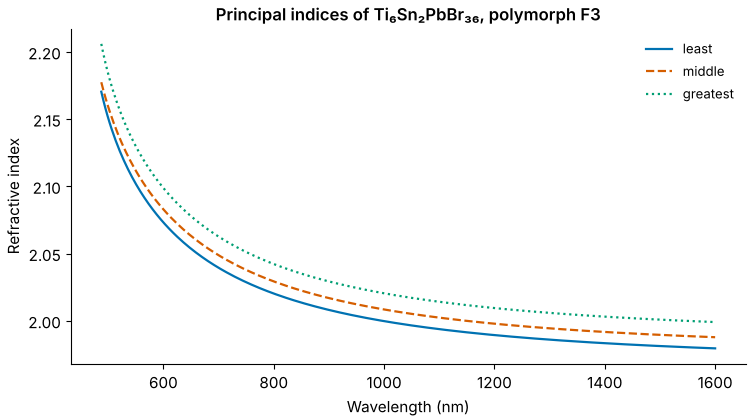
Ordering F3-28 (P1). The three principal refractive indices where the crystal doesn't absorb by direct transitions, moved up by 0.73 eV to HSE06's gap. The lattice's part is left out.

Up to 1.98 eV the mean permittivity fits Sellmeier's form n² = 2.4977 + 1.4086 λ²/(λ² − 0.08549), with λ in µm, and misses by 2.1e-04 as a root mean square. From it come the group index, n − λ dn/dλ, and the dispersion of the group velocity, λ³/(2πc²) d²n/dλ². The lattice's part, which turns the dispersion negative in the infrared, is left out.

| Wavelength (nm) | Index | Group index | Dispersion (fs²/mm) |
| --- | --- | --- | --- |
| 656 | 2.063 | 2.274 | 954 |
| 1064 | 2.005 | 2.067 | 385 |
| 1550 | 1.990 | 2.017 | 233 |
| 2500 | 1.981 | 1.991 | 135 |

#### Excitons

The gap is indirect, so this is the exciton between the two band edges, and not the one that light makes directly. The band structure's run gave the edges' curvatures along x, y and z, as inverse masses in units of the free electron's: 0.499, 0.304, 0.546 for holes and 0.147, 0.388, 0.136 for electrons. Their means are 0.450 and 0.224, so the reduced mass is μ = 1/(0.450 + 0.224) = 1.485. With the electronic permittivity ε = 3.91, the hydrogen model binds an exciton by 13.606 eV × μ/ε² = 1324 meV, at a radius of 0.529 Å × ε/μ = 1.4 Å. That radius is under 8 Å, the least at which the model is trusted here, so the number only says that the exciton is tightly bound.

#### As a solar absorber

A film of thickness d with a mirror behind it absorbs the share 1 − exp(−2αd) of each energy in the standard spectrum AM1.5G (ASTM G173, 1000 W/m²), which gives its short-circuit current J. Its dark current is taken as the emission of a perfect absorber with its gap of 2.6286 eV, without spin–orbit coupling, at 300 K: J₀ = 2πq (kT)³ (x² + 2x + 2) exp(−x)/(h³c²) = 2.00e-38 mA/cm², with q the electron's charge and x the gap over kT. So a weak edge lowers the current, and isn't allowed to raise the open-circuit voltage, V = kT ln(J/J₀ + 1)/q. The efficiency is the greatest power on the diode's curve, J × V × the fill factor, over the sunlight's. All the sunlight above the gap would give 4.7 mA/cm² and 10.1%, which is Shockley and Queisser's limit. Defects, reflection and transport are left out.

| Thickness (nm) | J (mA/cm²) | Share of the light above the gap (%) | V (V) | Fill factor | Efficiency (%) |
| --- | --- | --- | --- | --- | --- |
| 50 | 1.14 | 24 | 2.247 | 0.938 | 2.4 |
| 100 | 1.89 | 40 | 2.261 | 0.938 | 4.0 |
| 200 | 2.82 | 60 | 2.271 | 0.938 | 6.0 |
| 500 | 3.80 | 80 | 2.279 | 0.938 | 8.1 |
| 1000 | 4.12 | 87 | 2.281 | 0.938 | 8.8 |
| 2000 | 4.28 | 91 | 2.282 | 0.938 | 9.2 |
| 5000 | 4.42 | 93 | 2.282 | 0.939 | 9.5 |

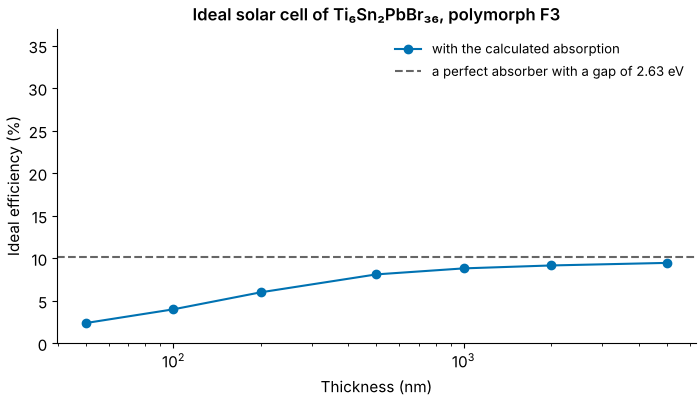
Ordering F3-28 (P1). An ideal solar cell's efficiency against the film's thickness, with two passes of the light and a perfect absorber's dark current.

#### Error bars

Each value was found again from the coarser mesh's spectrum, and with the gap raised by its own error bar. Its error bar is the root of the sum of the two changes' squares. That covers the sampling of the Brillouin zone alone, and not along a₂ and a₃, where both meshes have the same count. The last column has each value with r²SCAN+rVV10's own gap, and so shows how much it hangs on the functional. Neither covers excitons, local fields or the lattice's motion.

|  | Finer mesh | Coarser mesh | Gap raised by its error bar | ± | With no shift |
| --- | --- | --- | --- | --- | --- |
| Mean electronic permittivity after the shift | 3.906 | 3.879 | 3.893 | 0.030 | 4.273 |
| Least principal permittivity | 3.871 | 3.846 | 3.857 | 0.028 | 4.229 |
| Greatest principal permittivity | 3.945 | 3.917 | 3.931 | 0.031 | 4.321 |
| Mean index at 589 nm | 2.0904 | 2.0831 | 2.0842 | 0.0097 | – |
| Birefringence at 589 nm without local fields | 0.0260 | 0.0260 | 0.0256 | 0.0004 | – |
| Energy at which absorption first reaches 1 per µm (eV) | 2.713 | 2.709 | 2.745 | 0.033 | 1.992 |
| Absorption 0.5 eV above the least direct gap (1/µm) | 3.11 | 3.58 | 3.11 | 0.48 | 2.32 |
| Absorption 1 eV above the least direct gap (1/µm) | 1.76 | 1.18 | 1.68 | 0.58 | 1.34 |
| Ideal solar efficiency of a 500 nm film (%) | 8.11 | 8.17 | 7.59 | 0.52 | 19.88 |
| Ideal solar efficiency of a 2 µm film (%) | 9.16 | 9.24 | 8.59 | 0.58 | 23.15 |
| Solar limit of a perfect absorber with the same gap (%) | 10.13 | 10.13 | 9.55 | 0.58 | 25.06 |
| Reflectance at 589 nm (%) | 12.45 | 12.34 | 12.36 | 0.14 | 15.62 |

The error bar of HSE06's gaps is the 0.0315 eV between its two meshes, and covers the mesh alone.

### Ordering F3-1 (P1)

#### Set-up

The cell has 45 atoms, and these vectors in Å, which fix the axes x, y and z and all fractional coordinates: a₁ = (10.4395, 0.0127, -0.0023); a₂ = (0.1211, 11.4669, -0.0144); a₃ = (2.9487, 3.3444, 13.1874). The ground state is that of r²SCAN+rVV10 in VASP, at 600 eV on a 2×2×2 mesh, with 368 valence electrons.

```
       N       E                     dE             d eps       ncg     rms          rms(c)
DAV:   1    -0.715812339400E+03   -0.71581E+03   -0.80426E+00  6792   0.251E+01    0.778E+00
DAV:   2    -0.715146810121E+03    0.66553E+00   -0.40210E+00  7136   0.249E+01    0.780E+00
DAV:   3    -0.713920913166E+03    0.12259E+01   -0.83396E-01  6944   0.160E+01    0.123E+00
DAV:   4    -0.713968394934E+03   -0.47482E-01   -0.23308E-01  7216   0.286E+00    0.656E-01
DAV:   5    -0.713965823454E+03    0.25715E-02   -0.43518E-02  7216   0.143E+00    0.386E-01
DAV:   6    -0.713965359040E+03    0.46441E-03   -0.90923E-03  7136   0.747E-01    0.196E-01
DAV:   7    -0.713965358780E+03    0.26042E-06   -0.23394E-03  7096   0.516E-01    0.142E-01
DAV:   8    -0.713964924518E+03    0.43426E-03   -0.56398E-04  7024   0.313E-01    0.231E-02
DAV:   9    -0.713964921811E+03    0.27069E-05   -0.23353E-04  6584   0.618E-02    0.151E-02
DAV:  10    -0.713964911680E+03    0.10131E-04   -0.66766E-06  2880   0.365E-02
   1 F= -.71396491E+03 E0= -.71396491E+03  d E =-.428257E-89
```

Its density was then held while many empty bands were found on other meshes. ε₂ is the sum of the squared dipoles of all the vertical transitions at each energy, integrated by tetrahedra, and ε₁ follows from it by the Kramers–Kronig relation. This treats electrons and holes as independent, so it has no excitons, no local fields and no transitions that need a phonon. These are the optical run's main settings.

```
ENCUT = 600
NBANDS = 615
ISMEAR = -5
SIGMA = 0.03
METAGGA = R2SCAN
LUSE_VDW = True
BPARAM = 11.95
CPARAM = 0.0093
ICHARG = 11
LOPTICS = True
OMEGAMAX = 120
NEDOS = 12001
CSHIFT = 1e-06
```

#### Convergence

On the 2×2×2 mesh VASP's real part begins with the static tensor:

```
  frequency dependent      REAL DIELECTRIC FUNCTION (independent particle, no local field effects) density-density
     E(ev)        X           Y           Z          XY          YZ          ZX
    0.000000    4.261958    4.250687    4.226153   -0.026875    0.003229    0.040502
```

On the 3×2×2 mesh VASP's real part begins with the static tensor:

```
  frequency dependent      REAL DIELECTRIC FUNCTION (independent particle, no local field effects) density-density
     E(ev)        X           Y           Z          XY          YZ          ZX
    0.000000    4.294299    4.286190    4.265710   -0.025157    0.000493    0.044059
```

| Mesh | Distinct points | Bands | Complete to (eV) | Least direct gap (eV) | ε₁(0) along x | Along y | Along z | Mean |
| --- | --- | --- | --- | --- | --- | --- | --- | --- |
| 2×2×2 | 8 | 624 | 25.41 | 1.919 | 4.262 | 4.251 | 4.226 | 4.246 |
| 3×2×2 | 8 | 624 | 25.38 | 1.939 | 4.294 | 4.286 | 4.266 | 4.282 |

A run is complete up to its top band's lowest level, measured from the valence top. VASP rounds the number of bands up to suit its processors, so two meshes can have unlike numbers. The finer mesh is the one used from here on. As a check, the static limit was also summed directly from the dipoles at the mesh's points, as ε = 1 + (8π e²/V) Σ w r²/ΔE, where r² is the squared dipole as a mean over x, y and z, with e² = 14.400 eV Å, V = 1579.20 Å³ and w each point's weight with its spins. That gives 4.237, against 4.282 from VASP. Up to 23 eV, where both runs are complete, this sum is 4.204 on the coarser mesh and 4.203 on the finer. The table shows how this sum and the oscillator strengths build up with the transitions' energy.

| Up to (eV) | ε₁(0) so far | Electrons' worth of strength |
| --- | --- | --- |
| 2 | 1.000 | 0.00 |
| 3 | 1.126 | 0.82 |
| 4 | 1.842 | 10.96 |
| 5 | 2.268 | 20.59 |
| 6 | 2.526 | 29.69 |
| 7 | 2.851 | 44.90 |
| 8 | 2.947 | 51.08 |
| 9 | 3.103 | 64.31 |
| 10 | 3.321 | 86.67 |
| 12 | 3.697 | 138.53 |
| 14 | 3.953 | 187.19 |
| 16 | 4.058 | 213.89 |
| 18 | 4.127 | 236.57 |
| 20 | 4.171 | 254.34 |
| 22 | 4.195 | 266.41 |
| 24 | 4.209 | 275.25 |
| 26 | 4.217 | 280.53 |
| 28 | 4.220 | 283.00 |
| 30 | 4.220 | 283.47 |
| all | 4.237 | 311.95 |

A complete set of bands would give about the cell's 368 electrons, so 56 are missing, all in transitions above 25.38 eV. One electron's strength at the energy ΔE adds (4π e² ħ²/mV)/ΔE² = 0.87 eV²/ΔE² to the static permittivity. So the permittivity here is too low, by at most 56 × 0.87/25.38² = 0.08, and by less as far as those transitions lie higher.

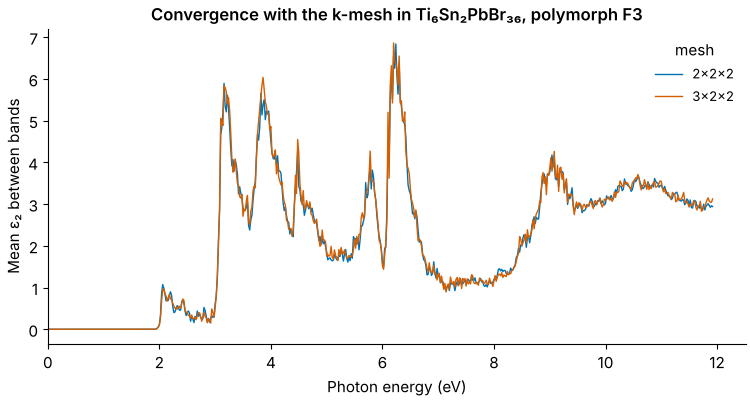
Ordering F3-1 (P1). The mean ε₂ of transitions between bands on each k-mesh, as calculated, with no shift and no further smoothing.

#### The gap

The band edges were sought on the finer mesh and in a further run at the held density, at Γ and at the band edges' own points. These are VASP's levels in eV round the gap, where the edges and the least direct gap lie.

```
 k-point     1 :       0.3333    0.0000    0.0000
  band No.  band energies     occupation
    183      -1.3907      2.00000
    184      -1.2962      2.00000
    185       0.6430      0.00000
    186       1.6260      0.00000
 k-point     2 :       0.0000    0.0000    0.0000
  band No.  band energies     occupation
    183      -1.3804      2.00000
    184      -1.3373      2.00000
    185       0.6256      0.00000
    186       1.6316      0.00000
```

So r²SCAN+rVV10 has the valence top at (0.333, 0, 0) and the conduction bottom at Γ, and its gap is 0.6256 − (-1.2962) = 1.922 eV. The least direct gap is 1.939 eV, at (0.333, 0, 0).

A semilocal functional tends to make gaps too narrow, so the levels were calculated again in the hybrid HSE06. A gap needs fewer k-points than a spectrum does. It was run at 500 eV on a 2×2×2 mesh, with the band edges' own points added at no weight where the mesh lacks them. r²SCAN was run first with the same settings and no rVV10, to give the starting orbitals and a gap to compare with.

```
 k-point     2 :       0.5000    0.0000    0.0000
  band No.  band energies     occupation
    183      -1.4011      2.00000
    184      -1.2685      2.00000
    185       0.6558      0.00000
    186       1.6285      0.00000
 k-point     1 :       0.0000    0.0000    0.0000
  band No.  band energies     occupation
    183      -1.3776      2.00000
    184      -1.3346      2.00000
    185       0.6341      0.00000
    186       1.6386      0.00000
```

Its gap is 0.6341 − (-1.2685) = 1.903 eV, and its least direct gap among these few points 1.924 eV. The hybrid then took these settings and cycles.

```
ENCUT = 500
NBANDS = 224
GGA = PE
LHFCALC = True
HFSCREEN = 0.20787
PRECFOCK = Fast
```

```
       N       E                     dE             d eps       ncg     rms          rms(c)
DAV:   1    -0.215194210941E+03   -0.21519E+03   -0.83335E+00  6768   0.238E+01    0.334E+00
DAV:   2    -0.214957206867E+03    0.23700E+00   -0.91636E-01  7744   0.646E+00    0.157E+00
DAV:   3    -0.214978306789E+03   -0.21100E-01   -0.24231E-01  7360   0.327E+00    0.119E+00
DAV:   4    -0.214962959004E+03    0.15348E-01   -0.47250E-02  7520   0.148E+00    0.789E-01
DAV:   5    -0.214955775219E+03    0.71838E-02   -0.17460E-02  5920   0.946E-01    0.503E-01
DAV:   6    -0.214956699587E+03   -0.92437E-03   -0.15801E-02  5552   0.448E-01    0.377E-01
DAV:   7    -0.214955742261E+03    0.95733E-03   -0.10520E-03  3488   0.454E-01    0.267E-01
DAV:   8    -0.214955774990E+03   -0.32729E-04   -0.88655E-04  2448   0.252E-01
   1 F= -.21495577E+03 E0= -.21495577E+03  d E =-.178189E-49
```

These are its levels at every point that was run.

```
 k-point     1 :       0.0000    0.0000    0.0000
  band No.  band energies     occupation
    183      -1.8081      2.00000
    184      -1.7778      2.00000
    185       0.9568      0.00000
    186       2.0863      0.00000
 k-point     2 :       0.5000    0.0000    0.0000
  band No.  band energies     occupation
    183      -1.8370      2.00000
    184      -1.6954      2.00000
    185       0.9804      0.00000
    186       2.0681      0.00000
 k-point     3 :       0.0000    0.5000    0.0000
  band No.  band energies     occupation
    183      -1.8261      2.00000
    184      -1.7996      2.00000
    185       1.0069      0.00000
    186       2.0986      0.00000
 k-point     4 :       0.5000    0.5000    0.0000
  band No.  band energies     occupation
    183      -1.8097      2.00000
    184      -1.7832      2.00000
    185       1.0222      0.00000
    186       2.0917      0.00000
 k-point     5 :       0.0000    0.0000    0.5000
  band No.  band energies     occupation
    183      -1.8167      2.00000
    184      -1.7924      2.00000
    185       0.9717      0.00000
    186       2.1023      0.00000
 k-point     6 :       0.5000    0.0000    0.5000
  band No.  band energies     occupation
    183      -1.8246      2.00000
    184      -1.7847      2.00000
    185       0.9895      0.00000
    186       2.0913      0.00000
 k-point     7 :       0.0000    0.5000    0.5000
  band No.  band energies     occupation
    183      -1.8153      2.00000
    184      -1.7944      2.00000
    185       1.0013      0.00000
    186       2.0905      0.00000
 k-point     8 :       0.5000    0.5000    0.5000
  band No.  band energies     occupation
    183      -1.8300      2.00000
    184      -1.7678      2.00000
    185       1.0178      0.00000
    186       2.0907      0.00000
 k-point     9 :       0.3333    0.0000    0.0000
  band No.  band energies     occupation
    183      -1.8240      2.00000
    184      -1.7220      2.00000
    185       0.9748      0.00000
    186       2.0745      0.00000
```

The valence top lies at (0.5, 0, 0) and the conduction bottom at Γ, so the gap is 0.9568 − (-1.6954) = 2.652 eV. Among these points the least direct gap is 2.676 eV, at (0.5, 0, 0). At the same settings the hybrid thus changes the gap by +0.750 eV. Those settings, with no rVV10, a lower cutoff and fewer points, take the gap from r²SCAN+rVV10's 1.922 to 1.903 eV, which no error bar here covers. Against the gap of the spectrum's own bands, HSE06's lies 2.6522 − 1.9218 = 0.7304 eV higher. Moving all their empty levels up by that puts their least direct gap at 1.939 + 0.730 = 2.67 eV.

For an error bar both were run again on a 1×1×1 mesh. First r²SCAN, then HSE06:

```
 k-point     2 :       0.3333    0.0000    0.0000
  band No.  band energies     occupation
    183      -1.3869      2.00000
    184      -1.2920      2.00000
    185       0.6436      0.00000
    186       1.6416      0.00000
 k-point     1 :       0.0000    0.0000    0.0000
  band No.  band energies     occupation
    183      -1.3766      2.00000
    184      -1.3343      2.00000
    185       0.6268      0.00000
    186       1.6480      0.00000
```

```
 k-point     2 :       0.3333    0.0000    0.0000
  band No.  band energies     occupation
    183      -1.8241      2.00000
    184      -1.7196      2.00000
    185       0.9722      0.00000
    186       2.0818      0.00000
 k-point     1 :       0.0000    0.0000    0.0000
  band No.  band energies     occupation
    183      -1.8106      2.00000
    184      -1.7805      2.00000
    185       0.9610      0.00000
    186       2.0959      0.00000
```

Here the gaps are 0.6268 − (-1.2920) = 1.919 eV and 0.9610 − (-1.7196) = 2.681 eV, so the hybrid's change is +0.762 eV. HSE06's gaps on the two meshes differ by |2.6522 − 2.6806| = 0.0284 eV.

Heavy atoms' orbitals make up part of the band edges, so r²SCAN was also run with spinors and spin–orbit coupling, self-consistently on a 1×1×1 mesh with the band edges' own points added. Without the coupling it gave edges that are already printed above. These are the edges with it, where each level holds one electron.

```
 k-point     2 :       0.3333    0.0000    0.0000
  band No.  band energies     occupation
    365      -1.3096      1.00000
    366      -1.3021      1.00000
    367      -1.2342      1.00000
    368      -1.2223      1.00000
    369       0.6801      0.00000
    370       0.6823      0.00000
    371       1.6473      0.00000
    372       1.6488      0.00000
 k-point     1 :       0.0000    0.0000    0.0000
  band No.  band energies     occupation
    365      -1.2752      1.00000
    366      -1.2752      1.00000
    367      -1.2518      1.00000
    368      -1.2518      1.00000
    369       0.6643      0.00000
    370       0.6643      0.00000
    371       1.6541      0.00000
    372       1.6541      0.00000
```

The gap goes from 0.6268 − (-1.2920) = 1.919 eV to 0.6643 − (-1.2223) = 1.887 eV, a change of -0.032 eV. Added to HSE06's gap, that gives 2.62 eV. The spectrum below leaves the coupling out.

#### Which transitions are allowed

A transition's oscillator strength along an axis is f = ΔE |r|² / (ħ²/2m), with r the dipole between its two states, read from VASP's file WAVEDER. It is added up over degenerate levels, for one spin. ħ²/2m is 3.810 eV Å². Here and below, physical constants are CODATA's. V1 is the highest filled band and C1 the lowest empty one. Here a transition counts as allowed if f reaches 0.05 along some axis, as forbidden if it stays under 0.001, and as weak in between. These are the lowest at the points of the further run, among those from at most the 11 highest filled bands to at most the 7 lowest empty ones, with r²SCAN+rVV10's own energies.

At (0.333, 0, 0):

| ΔE (eV) | From | To | r² along x, y, z (Å²) | f along x | f along y | f along z | Kind |
| --- | --- | --- | --- | --- | --- | --- | --- |
| 1.939 | V1 (Br p 99%) | C1 (Br p 63% and Pb s 31%) | 0.0024, 0.0071, 0.0037 | 0.0012 | 0.0036 | 0.0019 | weak |
| 2.034 | V2 (Br p 99%) | C1 (Br p 63% and Pb s 31%) | 0.0030, 0.0019, 0.0744 | 0.0016 | 0.0010 | 0.0397 | weak |
| 2.053 | V3 (Br p 98%) | C1 (Br p 63% and Pb s 31%) | 0.0028, 0.0344, 0.0454 | 0.0015 | 0.0186 | 0.0245 | weak |
| 2.070 | V4 (Br p 98%) | C1 (Br p 63% and Pb s 31%) | 0.0047, 0.0717, 0.0012 | 0.0025 | 0.0390 | 0.0006 | weak |
| 2.088 | V5 (Br p 99%) | C1 (Br p 63% and Pb s 31%) | 0.0219, 0.0045, 0.0022 | 0.0120 | 0.0025 | 0.0012 | weak |
| 2.104 | V6 (Br p 98%) | C1 (Br p 63% and Pb s 31%) | 0.0040, 0.0301, 0.0066 | 0.0022 | 0.0166 | 0.0037 | weak |
| 2.114 | V7 (Br p 98%) | C1 (Br p 63% and Pb s 31%) | 0.0052, 0.0048, 0.0139 | 0.0029 | 0.0026 | 0.0077 | weak |
| 2.124 | V8 (Br p 99%) | C1 (Br p 63% and Pb s 31%) | 0.0040, 0.0102, 0.0054 | 0.0022 | 0.0057 | 0.0030 | weak |
| 2.133 | V9 (Br p 98%) | C1 (Br p 63% and Pb s 31%) | 0.0048, 0.0007, 0.0245 | 0.0027 | 0.0004 | 0.0137 | weak |
| 2.146 | V10 (Br p 98%) | C1 (Br p 63% and Pb s 31%) | 0.0046, 0.0182, 0.0017 | 0.0026 | 0.0102 | 0.0009 | weak |
| 2.164 | V11 (Br p 98%) | C1 (Br p 63% and Pb s 31%) | 0.0394, 0.0142, 0.0008 | 0.0224 | 0.0081 | 0.0005 | weak |
| 2.922 | V1 (Br p 99%) | C2 (Ti d 80% and Br p 15%) | 0.0036, 0.0007, 0.0059 | 0.0028 | 0.0006 | 0.0045 | weak |

At Γ:

| ΔE (eV) | From | To | r² along x, y, z (Å²) | f along x | f along y | f along z | Kind |
| --- | --- | --- | --- | --- | --- | --- | --- |
| 1.963 | V1 (Br p 99%) | C1 (Br p 63% and Pb s 31%) | 0.0092, 0.0004, 0.0010 | 0.0047 | 0.0002 | 0.0005 | weak |
| 2.006 | V2 (Br p 98%) | C1 (Br p 63% and Pb s 31%) | 0.0777, 0.0802, 0.1338 | 0.0409 | 0.0423 | 0.0704 | allowed |
| 2.009 | V3 (Br p 98%) | C1 (Br p 63% and Pb s 31%) | 0.0760, 0.0207, 0.0056 | 0.0401 | 0.0109 | 0.0029 | weak |
| 2.020 | V4 (Br p 99%) | C1 (Br p 63% and Pb s 31%) | 0.0079, 0.0015, 0.0006 | 0.0042 | 0.0008 | 0.0003 | weak |
| 2.044 | V5 (Br p 99%) | C1 (Br p 63% and Pb s 31%) | 0.0003, 0.0244, 0.0075 | 0.0002 | 0.0131 | 0.0040 | weak |
| 2.073 | V6 (Br p 99%) | C1 (Br p 63% and Pb s 31%) | 0.0105, 0.0015, 0.0192 | 0.0057 | 0.0008 | 0.0104 | weak |
| 2.082 | V7 (Br p 99%) | C1 (Br p 63% and Pb s 31%) | 0.0002, 0.0000, 0.0250 | 0.0001 | 0.0000 | 0.0137 | weak |
| 2.088 | V8 (Br p 98%) | C1 (Br p 63% and Pb s 31%) | 0.0057, 0.0007, 0.0001 | 0.0031 | 0.0004 | 0.0000 | weak |
| 2.101 | V9 (Br p 98%) | C1 (Br p 63% and Pb s 31%) | 0.0282, 0.0424, 0.0000 | 0.0155 | 0.0234 | 0.0000 | weak |
| 2.115 | V10 (Br p 97%) | C1 (Br p 63% and Pb s 31%) | 0.2208, 0.0143, 0.0040 | 0.1226 | 0.0080 | 0.0022 | allowed |
| 2.141 | V11 (Br p 98%) | C1 (Br p 63% and Pb s 31%) | 0.0088, 0.0014, 0.0294 | 0.0049 | 0.0008 | 0.0165 | weak |
| 2.969 | V1 (Br p 99%) | C2 (Ti d 82% and Br p 14%) | 0.0010, 0.0011, 0.0000 | 0.0008 | 0.0009 | 0.0000 | forbidden |

The lowest transition, at (0.333, 0, 0), goes from Br p 99% to Br p 63% and Pb s 31%. It is weak, with f = 0.004 along y. The lowest allowed one at the points listed lies 0.067 eV higher, at Γ.

#### The spectrum

These are rows of VASP's imaginary part, every 0.1 eV and then every 0.5, on the 3×2×2 mesh, from just under the gap, before any shift.

```
  frequency dependent IMAGINARY DIELECTRIC FUNCTION (independent particle, no local field effects) density-density
     E(ev)      X         Y         Z        XY        YZ        ZX
    1.700000    0.000000    0.000000    0.000000    0.000000    0.000000    0.000000
    1.800000    0.000000    0.000000    0.000000    0.000000    0.000000    0.000000
    1.900000    0.000000    0.000000    0.000000    0.000000    0.000000    0.000000
    2.000000    0.187920    0.054716    0.053520    0.022169   -0.038456   -0.055261
    2.100000    0.829890    0.708866    0.773163    0.130199   -0.013853    0.013210
    2.200000    1.043641    0.609628    0.537498   -0.124474    0.038392   -0.204727
    2.300000    0.487532    0.481120    0.597072   -0.234419   -0.046565    0.192285
    2.400000    0.658860    0.544458    0.794002   -0.194933   -0.058099    0.529231
    2.500000    0.370063    0.351301    0.541039   -0.205819   -0.151133    0.253625
    2.600000    0.269273    0.420832    0.158769   -0.072494    0.129099    0.040581
    2.700000    0.141126    0.563164    0.505383   -0.009792    0.190463    0.065147
    2.800000    0.168450    1.181557    0.121226    0.161711    0.104332   -0.016218
    2.900000    0.109470    0.248441    0.091731    0.056691    0.109401    0.021047
    3.000000    0.591621    0.571596    0.862946   -0.038739    0.196306    0.013061
    3.100000    5.903728    8.124328    5.147964   -0.982151   -0.395047    1.222728
    3.200000    5.450521    5.925682    6.320039    0.431890   -0.469548    0.071066
    3.300000    4.697855    4.190270    3.660241   -0.086248   -0.002968   -0.350199
    3.400000    3.703645    3.359882    3.069466   -0.252801    0.024320   -0.280424
    3.500000    2.824880    2.354801    2.604299    0.228917    0.475124   -0.045057
    3.600000    2.545807    2.572635    2.195335    0.225096    0.218019   -0.192688
    3.700000    3.138887    3.218982    3.346157    0.030923   -0.238244    0.394750
    3.800000    4.774115    5.183278    4.873421   -0.247199    0.217073   -0.385255
    3.900000    4.784917    5.739277    5.416881   -0.269114    0.282268   -0.113340
    4.000000    5.363418    4.469792    4.702582   -0.165333   -0.656232    0.396887
    4.100000    3.762081    3.578748    3.613801   -0.178077   -0.148503    0.295569
    4.200000    3.602612    3.316227    3.508224   -0.209338   -0.229596    0.186235
    4.300000    2.911184    2.667442    2.793730   -0.493195   -0.118000   -0.153868
    4.400000    2.180938    2.824972    2.218956   -0.487069   -0.247410    0.236215
    4.500000    3.499542    3.040073    2.932749   -0.065438    0.154604   -0.266152
    4.600000    3.127804    2.249655    2.869393   -0.062196    0.339085    0.029213
    4.700000    3.113804    3.369976    2.854815    0.189590    0.341864    0.401353
    4.800000    2.202273    2.743050    2.474430   -0.205122    0.266027    0.212299
    4.900000    1.641426    1.987103    1.805200    0.037902    0.391821    0.058491
    5.000000    1.477859    1.825128    1.736108   -0.039164    0.140937    0.292266
    5.100000    1.782622    1.570186    1.741561   -0.247128    0.059313    0.351687
    5.200000    1.603965    1.561205    1.568896   -0.063397   -0.433137    0.102135
    5.300000    2.083676    1.601380    1.729894   -0.150577   -0.216765    0.266373
    5.400000    2.457995    1.314389    1.784747    0.470882   -0.061607   -0.060435
    5.500000    2.443364    1.994777    2.153034    0.070531   -0.160700   -0.704488
    5.600000    2.578337    1.931880    2.368791    0.721309   -0.081572   -0.569706
    5.700000    2.749390    3.209494    2.766656   -0.245469   -0.040771   -0.165117
    5.800000    3.050178    4.142580    3.428113    0.002148    0.194984    0.194700
    5.900000    2.702486    2.830745    2.870136    0.019319    0.235536   -0.162823
    6.000000    1.513200    1.435246    1.620347    0.308390    0.312660    0.284624
    6.100000    9.585803    4.560996    4.518146    2.130974    0.209031   -2.544559
    6.200000    5.527987    9.567685    6.721654   -0.798442    1.959296   -0.885045
    6.300000    7.780727    6.473871    6.139881   -0.493288   -0.805954    0.991466
    6.400000    5.358457    5.109524    5.580046   -0.325608    0.179608    0.256427
    6.500000    3.438914    3.402327    3.569087    0.142020    0.251344   -0.153926
    6.600000    2.883998    3.271171    2.905391    0.448560    0.043838   -0.239951
    6.700000    1.882710    1.988691    2.037870   -0.047630    0.139180   -0.016115
    6.800000    1.285911    1.428753    1.471914    0.125501   -0.099312   -0.203807
    6.900000    1.235044    1.424212    1.396394   -0.024639    0.119066    0.092090
    7.000000    1.411485    1.408321    1.322340   -0.016946    0.128109    0.169253
    7.100000    0.800326    0.751026    0.757859   -0.176628   -0.055174   -0.030781
    7.200000    0.793951    1.003400    0.768412   -0.097255   -0.037085   -0.019199
    7.300000    1.051695    0.921592    0.877163   -0.085980   -0.106091    0.053421
    7.400000    1.323644    1.233704    1.329675   -0.348090   -0.020964    0.224379
    7.500000    1.075022    0.773918    0.816856   -0.065709   -0.171455   -0.095600
    7.600000    1.830776    1.045014    1.397937   -0.333117   -0.049262   -0.157182
    7.700000    1.347201    0.997023    1.138102    0.057980   -0.058829   -0.057091
    7.800000    1.225474    1.036365    1.315188   -0.022993   -0.234401    0.108456
    7.900000    1.083069    0.936118    1.033094    0.062054   -0.144805   -0.110149
    8.000000    1.298795    1.098338    1.144761    0.085810    0.018934   -0.053341
    8.100000    1.508018    1.350469    1.285614    0.192581   -0.098934   -0.093495
    8.200000    1.367686    1.246577    1.214333    0.035270   -0.052819   -0.065120
    8.300000    1.203208    1.387729    1.366604    0.065464    0.158190   -0.022250
    8.400000    1.735434    1.477168    1.723660    0.120172    0.093287   -0.188578
    8.500000    1.991093    1.789086    1.811732    0.103330   -0.071590   -0.222576
    8.600000    2.298694    2.686289    2.549847    0.048874   -0.032561   -0.199868
    8.700000    2.489532    2.945115    2.987030    0.344653   -0.231920   -0.305844
    8.800000    3.084685    2.811074    2.729314   -0.068588   -0.125853   -0.038647
    8.900000    3.256179    3.481441    3.465298    0.074701    0.239309    0.144128
    9.000000    4.007380    3.844607    4.190648   -0.170781    0.257212   -0.008804
    9.100000    3.500827    3.702734    3.415493    0.090229   -0.372489   -0.317768
    9.200000    3.359222    4.192419    4.060091    0.126353    0.207062    0.151854
    9.300000    3.930992    3.345757    3.972005   -0.312184    0.258920    0.027785
    9.400000    3.189610    2.724005    3.407960    0.056994   -0.101983    0.685199
    9.500000    3.084852    2.720174    2.905500   -0.127441   -0.039698   -0.071505
    9.600000    3.164374    2.651157    3.274058   -0.061047    0.134313   -0.112106
    9.700000    2.992999    2.798569    3.052189    0.095743   -0.124074   -0.197804
    9.800000    3.079469    3.175969    3.265120   -0.091723   -0.236726   -0.106297
    9.900000    3.195818    3.118901    3.168486    0.024121   -0.214836   -0.098551
   10.000000    3.187690    3.009496    3.127074    0.070837   -0.083150    0.220116
   10.100000    3.049023    3.333646    3.175377    0.117219   -0.207280    0.012234
   10.200000    3.197394    3.556709    3.354269    0.024444   -0.246959    0.121393
   10.300000    3.320776    3.410669    3.451089   -0.009138    0.006855    0.125894
   10.400000    3.741891    3.539407    3.398597    0.068624   -0.104504   -0.050125
   10.500000    3.729764    3.336220    3.552720   -0.051080   -0.066690    0.094476
   10.600000    3.679106    3.613157    3.715516    0.069978    0.109829   -0.057851
   10.700000    3.345066    3.949185    3.524115    0.095461    0.050705   -0.037371
   10.800000    3.376985    3.328067    3.706251    0.155592    0.093135   -0.357000
   10.900000    3.233860    3.313265    3.351938    0.050581    0.043522   -0.052840
   11.000000    3.455315    3.683884    3.620649    0.057594    0.225054   -0.145584
   11.100000    3.166604    3.226863    3.193200    0.145665    0.397378   -0.028721
   11.200000    3.363441    3.240160    3.357655    0.309704    0.146422   -0.058016
   11.300000    3.035146    3.388414    3.234136    0.172698    0.035788    0.080493
   11.400000    3.352542    3.575480    3.338123    0.046004    0.058947   -0.008944
   11.500000    2.862485    2.896584    3.005238   -0.017212    0.112294   -0.116591
   11.600000    3.001321    3.182060    2.885378   -0.062776    0.016597    0.081880
   11.700000    3.074497    3.128307    2.951987   -0.169940    0.002895    0.041271
   11.800000    3.061756    2.934244    3.072664    0.077212   -0.050035   -0.076220
   11.900000    3.013169    2.981841    3.119463   -0.089758    0.108480   -0.025973
   12.000000    3.197299    2.983676    3.138494    0.063219    0.045284    0.159684
   12.500000    2.954091    2.767262    2.826717   -0.121106    0.010884    0.022679
   13.000000    2.784254    2.599004    2.731847    0.054641   -0.045703   -0.019861
   13.500000    2.151166    2.165869    2.247441   -0.079353   -0.153521   -0.011910
   14.000000    1.683731    1.823591    1.741175   -0.085303    0.007183   -0.006079
   14.500000    1.450107    1.374352    1.515719   -0.008520   -0.054709    0.051835
   15.000000    1.110065    1.119786    1.093372    0.018699   -0.007514    0.014122
   15.500000    0.985312    0.975638    1.005012    0.016777    0.011421    0.016499
   16.000000    0.913763    0.893025    0.886007    0.017442    0.055379    0.020153
   16.500000    1.394673    1.540018    1.385882    0.000486    0.029347    0.094810
   17.000000    0.829619    0.843354    0.862681    0.014752    0.023141   -0.020190
   17.500000    1.048152    1.069905    1.054396   -0.005736    0.032004   -0.051837
   18.000000    0.760456    0.751727    0.807367    0.001798    0.007600    0.010227
   18.500000    0.758997    0.766330    0.724134    0.013696    0.003715   -0.013770
   19.000000    0.676820    0.635752    0.650036    0.006807    0.006242   -0.008211
   19.500000    0.558158    0.567982    0.573764   -0.009182    0.019299   -0.009770
   20.000000    0.515816    0.485951    0.525107   -0.006279    0.002524   -0.019976
   20.500000    0.425967    0.486738    0.486967   -0.000582    0.007172    0.012449
   21.000000    0.382194    0.377821    0.385689   -0.004397   -0.000414    0.013276
   21.500000    0.348432    0.332191    0.324448    0.000383   -0.002900    0.004296
   22.000000    0.292282    0.304182    0.293102   -0.000812    0.005895   -0.002700
   22.500000    0.286283    0.275097    0.279154    0.001440    0.004503   -0.004329
   23.000000    0.257426    0.256288    0.332002   -0.000839    0.008622    0.009869
   23.500000    0.207912    0.222832    0.236919    0.002046    0.000956    0.005900
   24.000000    0.196826    0.194184    0.198609   -0.006158    0.002813    0.003610
```

Every transition under 30 eV was moved up by the 0.730 eV that brings the gap to HSE06's, with its dipole kept, and ε₁ was found again. That takes the mean static permittivity from 4.28 to 3.91, with principal values from 3.87 to 3.96.

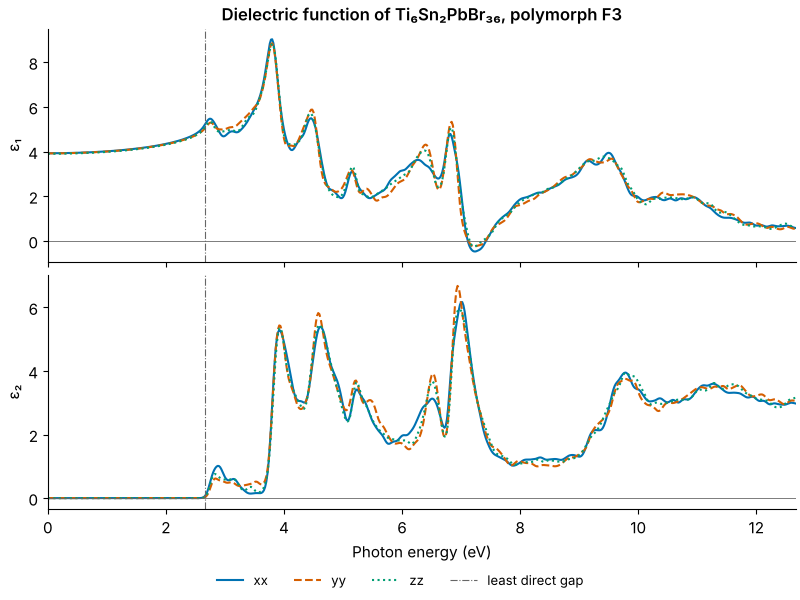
Ordering F3-1 (P1). The real (top) and imaginary (bottom) diagonal parts of the dielectric tensor from independent transitions in r²SCAN+rVV10, moved up by 0.73 eV to HSE06's gap, smoothed by 0.05 eV.

The table gives the tensor that results, in the axes above, each value as a mean over 0.02 eV. The complex index is n + ik = √ε, the absorption coefficient is α = 4πk/λ, and the reflectance face on is |(√ε − 1)/(√ε + 1)|². In the table n, k and α are those of the mean of the tensor's diagonal, and R is the mean over its three principal polarisations.

| Energy (eV) | ε₁ xx | ε₁ yy | ε₁ zz | ε₁ xy | ε₁ xz | ε₁ yz | ε₂ xx | ε₂ yy | ε₂ zz | ε₂ xy | ε₂ xz | ε₂ yz | n | k | α (1/µm) | R (%) |
| --- | --- | --- | --- | --- | --- | --- | --- | --- | --- | --- | --- | --- | --- | --- | --- | --- |
| 0.0 | 3.92 | 3.92 | 3.90 | -0.02 | 0.04 | 0.00 | 0.00 | 0.00 | 0.00 | 0.00 | 0.00 | 0.00 | 1.978 | 0.000 | 0.00 | 10.8 |
| 0.5 | 3.94 | 3.94 | 3.92 | -0.02 | 0.04 | 0.00 | 0.00 | 0.00 | 0.00 | 0.00 | 0.00 | 0.00 | 1.983 | 0.000 | 0.00 | 10.9 |
| 1.0 | 4.01 | 4.00 | 3.98 | -0.02 | 0.04 | 0.00 | 0.00 | 0.00 | 0.00 | 0.00 | 0.00 | 0.00 | 1.999 | 0.000 | 0.00 | 11.1 |
| 1.5 | 4.13 | 4.12 | 4.10 | -0.02 | 0.04 | 0.00 | 0.00 | 0.00 | 0.00 | 0.00 | 0.00 | 0.00 | 2.029 | 0.000 | 0.00 | 11.5 |
| 1.7 | 4.20 | 4.19 | 4.17 | -0.03 | 0.05 | 0.00 | 0.00 | 0.00 | 0.00 | 0.00 | 0.00 | 0.00 | 2.046 | 0.000 | 0.00 | 11.8 |
| 1.8 | 4.24 | 4.23 | 4.21 | -0.03 | 0.05 | 0.00 | 0.00 | 0.00 | 0.00 | 0.00 | 0.00 | 0.00 | 2.056 | 0.000 | 0.00 | 11.9 |
| 1.9 | 4.29 | 4.27 | 4.26 | -0.03 | 0.05 | 0.00 | 0.00 | 0.00 | 0.00 | 0.00 | 0.00 | 0.00 | 2.067 | 0.000 | 0.00 | 12.1 |
| 2.0 | 4.34 | 4.32 | 4.31 | -0.03 | 0.05 | 0.00 | 0.00 | 0.00 | 0.00 | 0.00 | 0.00 | 0.00 | 2.079 | 0.000 | 0.00 | 12.3 |
| 2.1 | 4.40 | 4.38 | 4.36 | -0.03 | 0.06 | 0.00 | 0.00 | 0.00 | 0.00 | 0.00 | 0.00 | 0.00 | 2.093 | 0.000 | 0.00 | 12.5 |
| 2.2 | 4.47 | 4.44 | 4.43 | -0.03 | 0.06 | 0.00 | 0.00 | 0.00 | 0.00 | 0.00 | 0.00 | 0.00 | 2.109 | 0.000 | 0.00 | 12.7 |
| 2.3 | 4.55 | 4.52 | 4.50 | -0.04 | 0.06 | -0.01 | 0.00 | 0.00 | 0.00 | 0.00 | 0.00 | 0.00 | 2.127 | 0.000 | 0.00 | 13.0 |
| 2.4 | 4.65 | 4.61 | 4.60 | -0.04 | 0.07 | -0.01 | 0.00 | 0.00 | 0.00 | 0.00 | 0.00 | 0.00 | 2.149 | 0.000 | 0.00 | 13.3 |
| 2.5 | 4.78 | 4.72 | 4.71 | -0.04 | 0.08 | -0.02 | 0.00 | 0.00 | 0.00 | 0.00 | 0.00 | 0.00 | 2.176 | 0.000 | 0.00 | 13.7 |
| 2.6 | 4.96 | 4.87 | 4.88 | -0.05 | 0.09 | -0.03 | 0.00 | 0.00 | 0.00 | 0.00 | 0.00 | 0.00 | 2.214 | 0.000 | 0.00 | 14.3 |
| 2.7 | 5.38 | 5.14 | 5.21 | -0.06 | 0.13 | -0.10 | 0.06 | 0.02 | 0.02 | 0.01 | -0.02 | -0.02 | 2.290 | 0.008 | 0.22 | 15.4 |
| 2.8 | 5.31 | 5.37 | 5.18 | 0.07 | 0.01 | 0.14 | 0.95 | 0.82 | 1.11 | -0.05 | 0.34 | -0.32 | 2.309 | 0.208 | 5.90 | 16.1 |
| 2.9 | 4.93 | 5.04 | 4.91 | -0.29 | -0.03 | 0.09 | 1.21 | 0.41 | 0.75 | 0.11 | -0.16 | -0.07 | 2.234 | 0.177 | 5.21 | 14.9 |
| 3.0 | 4.62 | 4.93 | 4.94 | -0.14 | 0.26 | 0.11 | 0.51 | 0.41 | 0.67 | -0.08 | 0.09 | 0.01 | 2.201 | 0.121 | 3.67 | 14.2 |
| 3.1 | 4.89 | 5.11 | 5.05 | -0.04 | 0.26 | -0.01 | 0.51 | 0.52 | 0.55 | -0.20 | 0.18 | 0.16 | 2.243 | 0.117 | 3.68 | 14.8 |
| 3.2 | 4.72 | 5.12 | 4.83 | 0.08 | -0.19 | -0.01 | 0.55 | 0.28 | 0.46 | -0.11 | 0.31 | 0.01 | 2.214 | 0.097 | 3.15 | 14.4 |
| 3.3 | 5.10 | 5.40 | 5.14 | 0.09 | -0.18 | 0.19 | 0.36 | 0.36 | 0.18 | -0.01 | 0.06 | 0.04 | 2.284 | 0.066 | 2.22 | 15.3 |
| 3.4 | 5.45 | 5.70 | 5.62 | 0.04 | -0.04 | 0.08 | 0.13 | 0.38 | 0.31 | 0.04 | 0.01 | 0.04 | 2.365 | 0.058 | 2.01 | 16.5 |
| 3.5 | 5.91 | 6.18 | 5.64 | 0.05 | -0.05 | 0.00 | 0.17 | 0.42 | 0.14 | -0.06 | 0.03 | -0.07 | 2.431 | 0.050 | 1.79 | 17.4 |
| 3.6 | 6.45 | 6.35 | 6.42 | 0.02 | 0.02 | 0.04 | 0.13 | 0.28 | 0.19 | 0.00 | -0.01 | -0.02 | 2.532 | 0.040 | 1.44 | 18.8 |
| 3.7 | 7.68 | 7.23 | 7.45 | 0.03 | 0.12 | -0.19 | 0.25 | 0.38 | 0.41 | -0.04 | -0.01 | 0.12 | 2.731 | 0.064 | 2.39 | 21.5 |
| 3.8 | 9.92 | 9.87 | 9.64 | -0.34 | 0.22 | -0.21 | 2.59 | 2.34 | 2.36 | -0.07 | 0.54 | -0.58 | 3.156 | 0.385 | 14.83 | 27.5 |
| 3.9 | 6.81 | 7.17 | 7.11 | 0.51 | -0.33 | -0.07 | 5.74 | 5.97 | 5.73 | 0.00 | -0.54 | -0.11 | 2.842 | 1.023 | 40.43 | 28.1 |
| 4.0 | 4.72 | 4.19 | 4.01 | -0.19 | -0.27 | 0.15 | 5.00 | 5.14 | 4.85 | -0.11 | -0.07 | 0.15 | 2.335 | 1.070 | 43.37 | 23.9 |
| 4.1 | 3.92 | 4.40 | 4.33 | -0.01 | 0.13 | -0.07 | 4.26 | 3.71 | 3.83 | -0.04 | -0.32 | 0.24 | 2.235 | 0.880 | 36.57 | 20.5 |
| 4.2 | 4.33 | 4.06 | 4.34 | 0.15 | 0.09 | 0.05 | 3.29 | 2.88 | 3.39 | 0.34 | -0.02 | 0.34 | 2.186 | 0.729 | 31.04 | 18.1 |
| 4.3 | 4.65 | 4.89 | 4.42 | -0.17 | 0.30 | -0.08 | 3.52 | 2.81 | 3.08 | 0.49 | -0.68 | 0.00 | 2.266 | 0.693 | 30.18 | 18.9 |
| 4.4 | 5.39 | 5.55 | 5.78 | -0.14 | 0.75 | -0.50 | 2.86 | 3.39 | 3.11 | -0.07 | -0.03 | -0.09 | 2.445 | 0.638 | 28.43 | 20.3 |
| 4.5 | 5.33 | 6.52 | 5.55 | -0.41 | 0.28 | 0.18 | 4.35 | 5.14 | 4.99 | -0.23 | 0.69 | 0.08 | 2.584 | 0.934 | 42.58 | 24.6 |
| 4.6 | 4.01 | 3.49 | 3.86 | -0.27 | 0.01 | -0.12 | 5.70 | 6.28 | 5.69 | 0.07 | 0.32 | -0.11 | 2.323 | 1.268 | 59.12 | 26.6 |
| 4.7 | 2.72 | 2.46 | 2.57 | 0.08 | 0.01 | -0.32 | 5.16 | 4.67 | 5.13 | -0.04 | 0.27 | -0.27 | 2.025 | 1.231 | 58.64 | 24.0 |
| 4.8 | 2.32 | 2.34 | 2.21 | -0.24 | 0.03 | -0.12 | 4.08 | 4.23 | 4.40 | 0.22 | 0.17 | -0.14 | 1.885 | 1.124 | 54.68 | 21.4 |
| 4.9 | 2.09 | 2.18 | 2.06 | -0.16 | -0.10 | 0.16 | 3.62 | 3.29 | 3.61 | -0.33 | 0.24 | -0.20 | 1.762 | 0.996 | 49.46 | 18.2 |
| 5.0 | 1.71 | 2.33 | 2.04 | -0.17 | -0.06 | -0.05 | 2.88 | 2.91 | 2.60 | -0.03 | 0.14 | 0.02 | 1.656 | 0.844 | 42.79 | 14.8 |
| 5.1 | 2.88 | 2.94 | 2.86 | 0.00 | -0.11 | 0.03 | 2.17 | 2.66 | 2.12 | -0.34 | 0.13 | -0.15 | 1.817 | 0.637 | 32.91 | 12.9 |
| 5.2 | 3.15 | 2.93 | 3.91 | 0.51 | -0.68 | 0.39 | 3.43 | 4.07 | 4.13 | -0.28 | -0.53 | -0.20 | 2.054 | 0.943 | 49.71 | 19.8 |
| 5.3 | 2.36 | 1.98 | 2.24 | -0.02 | 0.39 | 0.23 | 2.92 | 3.14 | 3.38 | -0.11 | -0.09 | 0.29 | 1.736 | 0.907 | 48.71 | 16.5 |
| 5.4 | 1.93 | 2.47 | 2.03 | 0.18 | 0.02 | 0.19 | 2.76 | 3.07 | 3.03 | -0.06 | 0.51 | 0.07 | 1.702 | 0.868 | 47.49 | 15.5 |
| 5.5 | 1.96 | 2.01 | 2.00 | -0.19 | -0.18 | -0.14 | 2.27 | 3.16 | 2.28 | -0.18 | 0.13 | 0.38 | 1.619 | 0.794 | 44.26 | 13.5 |
| 5.6 | 2.08 | 1.68 | 2.09 | -0.02 | 0.07 | -0.10 | 2.01 | 2.18 | 2.06 | -0.08 | 0.18 | 0.17 | 1.551 | 0.672 | 38.13 | 10.9 |
| 5.7 | 2.15 | 1.87 | 2.27 | 0.02 | 0.00 | -0.22 | 1.96 | 2.34 | 2.06 | -0.31 | 0.36 | 0.18 | 1.593 | 0.666 | 38.46 | 11.3 |
| 5.8 | 2.85 | 2.15 | 2.56 | 0.14 | -0.11 | -0.33 | 1.78 | 1.88 | 1.96 | -0.16 | 0.32 | 0.12 | 1.682 | 0.557 | 32.74 | 10.6 |
| 5.9 | 2.83 | 2.56 | 2.59 | 0.16 | -0.26 | -0.29 | 1.67 | 1.67 | 1.90 | -0.19 | 0.11 | -0.42 | 1.710 | 0.510 | 30.49 | 10.1 |
| 6.0 | 3.13 | 2.67 | 2.88 | 0.16 | -0.23 | 0.09 | 2.13 | 1.76 | 1.77 | -0.13 | 0.09 | -0.10 | 1.782 | 0.530 | 32.24 | 11.2 |
| 6.1 | 3.40 | 2.86 | 3.00 | 0.27 | -0.31 | 0.04 | 1.76 | 1.46 | 1.89 | 0.15 | -0.14 | -0.17 | 1.818 | 0.469 | 28.97 | 10.9 |
| 6.2 | 3.60 | 3.52 | 3.68 | 0.39 | -0.65 | -0.11 | 2.06 | 1.82 | 1.63 | 0.16 | -0.31 | -0.06 | 1.955 | 0.470 | 29.56 | 12.6 |
| 6.3 | 3.66 | 3.92 | 3.84 | 0.21 | 0.03 | 0.06 | 2.62 | 1.81 | 2.05 | 0.60 | -0.94 | -0.38 | 2.023 | 0.534 | 34.07 | 14.4 |
| 6.4 | 3.16 | 4.57 | 4.13 | -0.62 | 0.44 | 0.11 | 2.70 | 2.60 | 2.82 | 0.20 | -0.33 | -0.05 | 2.091 | 0.648 | 42.00 | 16.5 |
| 6.5 | 3.26 | 3.78 | 3.51 | 0.15 | 0.05 | 0.37 | 3.39 | 4.31 | 4.19 | -0.40 | 0.10 | 0.32 | 2.099 | 0.944 | 62.17 | 19.9 |
| 6.6 | 2.70 | 1.98 | 2.36 | 0.11 | -0.04 | -0.07 | 3.18 | 3.41 | 3.00 | -0.07 | 0.02 | 0.16 | 1.777 | 0.900 | 60.19 | 16.7 |
| 6.7 | 2.98 | 2.72 | 2.76 | 0.14 | 0.06 | 0.10 | 2.48 | 1.77 | 1.73 | 0.10 | 0.24 | -0.15 | 1.772 | 0.562 | 38.20 | 11.4 |
| 6.8 | 6.13 | 5.55 | 5.34 | 0.13 | -0.41 | 0.02 | 2.48 | 2.37 | 2.11 | 0.35 | -0.54 | 0.25 | 2.429 | 0.478 | 32.92 | 18.9 |
| 6.9 | 3.62 | 5.12 | 3.51 | -0.48 | 0.25 | 1.12 | 5.06 | 6.75 | 5.85 | -0.20 | 0.05 | -0.70 | 2.371 | 1.241 | 86.81 | 26.7 |
| 7.0 | 2.15 | 1.16 | 1.79 | -0.16 | 0.06 | -1.00 | 6.13 | 5.93 | 6.15 | -0.74 | 1.63 | 0.24 | 2.001 | 1.516 | 107.57 | 29.1 |
| 7.1 | 0.03 | 0.30 | 0.59 | 0.66 | -1.09 | 0.24 | 5.15 | 4.59 | 5.22 | -0.25 | 0.44 | -0.27 | 1.628 | 1.531 | 110.20 | 29.9 |
| 7.2 | -0.55 | -0.20 | -0.24 | 0.03 | -0.27 | -0.05 | 3.99 | 3.70 | 3.71 | 0.42 | -0.44 | 0.02 | 1.320 | 1.440 | 105.06 | 29.3 |
| 7.3 | -0.36 | -0.08 | -0.15 | 0.27 | -0.26 | 0.07 | 2.82 | 2.90 | 2.66 | 0.06 | -0.11 | 0.16 | 1.141 | 1.224 | 90.59 | 25.3 |
| 7.4 | -0.08 | 0.09 | 0.05 | -0.17 | -0.02 | -0.17 | 1.92 | 2.16 | 2.33 | -0.04 | -0.07 | 0.19 | 1.039 | 1.028 | 77.12 | 20.4 |
| 7.5 | 0.30 | 0.38 | 0.25 | 0.15 | -0.15 | -0.34 | 1.51 | 1.63 | 1.80 | 0.06 | -0.27 | -0.03 | 0.996 | 0.825 | 62.75 | 15.2 |
| 7.6 | 0.76 | 0.64 | 0.78 | -0.14 | 0.07 | -0.03 | 1.34 | 1.63 | 1.18 | 0.13 | -0.07 | -0.10 | 1.070 | 0.647 | 49.80 | 9.0 |
| 7.7 | 1.04 | 0.89 | 0.96 | -0.01 | 0.00 | -0.13 | 1.20 | 1.42 | 1.17 | -0.15 | 0.16 | -0.14 | 1.129 | 0.560 | 43.67 | 6.8 |
| 7.8 | 1.21 | 1.11 | 1.08 | -0.13 | -0.09 | -0.19 | 1.15 | 1.13 | 1.28 | -0.21 | 0.13 | -0.13 | 1.178 | 0.505 | 39.92 | 5.8 |
| 7.9 | 1.63 | 1.62 | 1.47 | 0.03 | -0.10 | -0.06 | 1.08 | 1.09 | 1.01 | -0.15 | 0.02 | -0.09 | 1.317 | 0.402 | 32.17 | 4.8 |
| 8.0 | 1.92 | 1.50 | 1.71 | 0.00 | -0.05 | 0.01 | 1.12 | 1.13 | 1.09 | -0.07 | 0.04 | -0.13 | 1.368 | 0.407 | 33.01 | 5.3 |
| 8.1 | 1.97 | 1.71 | 1.94 | -0.13 | -0.10 | 0.04 | 1.24 | 1.01 | 1.15 | -0.02 | 0.09 | -0.09 | 1.425 | 0.397 | 32.62 | 5.6 |
| 8.2 | 2.06 | 1.76 | 2.03 | 0.06 | -0.19 | -0.12 | 1.24 | 1.21 | 1.13 | -0.08 | -0.02 | -0.12 | 1.456 | 0.410 | 34.08 | 6.1 |
| 8.3 | 2.27 | 2.05 | 2.14 | 0.07 | -0.08 | 0.00 | 1.17 | 0.94 | 1.22 | -0.02 | -0.15 | -0.05 | 1.512 | 0.367 | 30.88 | 6.2 |
| 8.4 | 2.15 | 2.15 | 2.26 | 0.19 | -0.05 | -0.02 | 1.17 | 1.06 | 1.06 | 0.01 | -0.04 | -0.08 | 1.522 | 0.360 | 30.69 | 6.2 |
| 8.5 | 2.32 | 2.29 | 2.35 | 0.10 | -0.01 | -0.11 | 1.24 | 1.06 | 1.21 | -0.01 | 0.03 | -0.14 | 1.568 | 0.374 | 32.23 | 6.9 |
| 8.6 | 2.41 | 2.49 | 2.45 | 0.20 | -0.24 | 0.05 | 1.27 | 0.99 | 1.14 | 0.03 | 0.10 | -0.18 | 1.604 | 0.353 | 30.74 | 7.2 |
| 8.7 | 2.59 | 2.75 | 2.57 | 0.15 | -0.07 | 0.21 | 1.07 | 1.06 | 1.10 | 0.06 | -0.11 | -0.09 | 1.655 | 0.324 | 28.58 | 7.5 |
| 8.8 | 2.83 | 2.95 | 2.83 | 0.10 | -0.14 | 0.05 | 1.30 | 1.28 | 1.26 | 0.14 | 0.05 | -0.01 | 1.734 | 0.369 | 32.93 | 8.9 |
| 8.9 | 2.87 | 2.94 | 2.96 | 0.04 | -0.09 | 0.09 | 1.36 | 1.24 | 1.22 | 0.13 | -0.11 | 0.00 | 1.748 | 0.363 | 32.77 | 9.0 |
| 9.0 | 3.01 | 3.21 | 3.23 | -0.01 | -0.08 | 0.16 | 1.24 | 1.40 | 1.31 | 0.13 | -0.05 | 0.07 | 1.811 | 0.364 | 33.18 | 9.8 |
| 9.1 | 3.59 | 3.41 | 3.50 | 0.03 | -0.22 | -0.05 | 1.45 | 1.46 | 1.59 | 0.15 | -0.08 | 0.14 | 1.912 | 0.393 | 36.22 | 11.4 |
| 9.2 | 3.52 | 3.65 | 3.56 | -0.13 | -0.02 | -0.10 | 2.22 | 2.29 | 2.06 | 0.31 | -0.30 | -0.05 | 1.971 | 0.556 | 51.82 | 13.8 |
| 9.3 | 3.35 | 3.51 | 3.68 | -0.03 | 0.01 | -0.02 | 2.15 | 2.31 | 2.08 | -0.12 | -0.05 | 0.02 | 1.955 | 0.558 | 52.59 | 13.5 |
| 9.4 | 3.67 | 3.57 | 3.88 | 0.12 | 0.07 | -0.14 | 2.05 | 2.49 | 2.41 | -0.04 | -0.11 | 0.10 | 2.010 | 0.576 | 54.90 | 14.4 |
| 9.5 | 4.02 | 3.65 | 3.60 | -0.15 | 0.19 | 0.01 | 2.85 | 2.61 | 2.91 | 0.22 | -0.08 | 0.01 | 2.054 | 0.680 | 65.46 | 16.1 |
| 9.6 | 3.63 | 3.85 | 3.45 | -0.16 | 0.05 | 0.08 | 4.10 | 3.44 | 3.54 | 0.08 | 0.43 | 0.20 | 2.102 | 0.879 | 85.53 | 19.1 |
| 9.7 | 3.20 | 3.01 | 3.60 | -0.09 | 0.02 | -0.15 | 3.98 | 3.62 | 3.51 | -0.14 | -0.25 | 0.17 | 2.026 | 0.915 | 89.94 | 19.0 |
| 9.8 | 2.57 | 2.66 | 2.57 | 0.12 | -0.24 | -0.20 | 4.12 | 3.93 | 4.22 | 0.06 | -0.20 | -0.43 | 1.929 | 1.060 | 105.33 | 20.4 |
| 9.9 | 1.98 | 2.50 | 2.40 | 0.01 | 0.33 | -0.03 | 3.37 | 3.61 | 3.74 | -0.03 | 0.07 | -0.10 | 1.808 | 0.988 | 99.12 | 18.4 |
| 10.0 | 2.15 | 1.66 | 1.77 | -0.05 | -0.11 | 0.23 | 3.48 | 3.13 | 3.50 | -0.01 | -0.03 | -0.10 | 1.690 | 0.997 | 101.07 | 17.9 |
| 10.1 | 1.91 | 1.70 | 1.78 | -0.02 | 0.40 | -0.13 | 3.21 | 3.13 | 3.33 | 0.09 | 0.39 | 0.04 | 1.656 | 0.972 | 99.53 | 17.2 |
| 10.2 | 2.05 | 1.93 | 1.87 | -0.16 | -0.17 | 0.03 | 3.09 | 3.04 | 2.83 | 0.05 | -0.01 | 0.01 | 1.661 | 0.899 | 92.95 | 15.8 |
| 10.3 | 1.99 | 1.74 | 1.93 | 0.03 | -0.09 | 0.08 | 3.01 | 2.72 | 3.02 | -0.02 | -0.05 | 0.04 | 1.636 | 0.890 | 92.92 | 15.5 |
| 10.4 | 1.77 | 2.21 | 1.98 | 0.09 | -0.02 | -0.08 | 3.13 | 2.83 | 2.88 | -0.06 | 0.01 | -0.16 | 1.665 | 0.885 | 93.27 | 15.6 |
| 10.5 | 1.85 | 2.01 | 1.96 | 0.00 | -0.05 | -0.13 | 2.87 | 2.96 | 2.96 | 0.03 | -0.01 | -0.13 | 1.652 | 0.888 | 94.46 | 15.5 |
| 10.6 | 1.81 | 2.10 | 2.01 | 0.06 | -0.04 | 0.08 | 3.19 | 2.93 | 3.11 | 0.03 | -0.02 | -0.15 | 1.678 | 0.917 | 98.49 | 16.3 |
| 10.7 | 2.04 | 2.08 | 1.93 | -0.08 | 0.15 | 0.12 | 2.87 | 3.09 | 3.17 | 0.02 | -0.01 | -0.12 | 1.683 | 0.904 | 98.09 | 16.1 |
| 10.8 | 1.70 | 2.07 | 1.92 | 0.05 | 0.01 | -0.02 | 3.07 | 3.21 | 3.13 | -0.10 | 0.00 | -0.11 | 1.668 | 0.940 | 102.90 | 16.6 |
| 10.9 | 1.87 | 2.02 | 1.99 | 0.06 | 0.16 | 0.09 | 3.15 | 3.31 | 3.22 | -0.08 | -0.12 | -0.17 | 1.693 | 0.953 | 105.28 | 17.0 |
| 11.0 | 1.86 | 1.87 | 1.91 | 0.10 | -0.09 | 0.05 | 3.46 | 3.53 | 3.61 | -0.04 | 0.08 | -0.04 | 1.715 | 1.029 | 114.74 | 18.6 |
| 11.1 | 1.67 | 1.65 | 1.67 | 0.06 | -0.13 | 0.09 | 3.62 | 3.49 | 3.38 | 0.11 | -0.08 | -0.05 | 1.663 | 1.051 | 118.29 | 18.9 |
| 11.2 | 1.65 | 1.57 | 1.74 | -0.10 | 0.17 | 0.21 | 3.52 | 3.39 | 3.38 | 0.05 | -0.14 | -0.12 | 1.652 | 1.038 | 117.81 | 18.6 |
| 11.3 | 1.27 | 1.53 | 1.41 | 0.13 | -0.14 | 0.27 | 3.60 | 3.68 | 3.69 | 0.02 | 0.12 | 0.12 | 1.631 | 1.122 | 128.47 | 20.3 |
| 11.4 | 1.09 | 1.57 | 1.27 | 0.23 | -0.16 | 0.16 | 3.53 | 3.47 | 3.35 | 0.03 | -0.04 | 0.00 | 1.581 | 1.090 | 126.00 | 19.6 |
| 11.5 | 1.03 | 1.09 | 1.30 | -0.11 | -0.16 | 0.18 | 3.33 | 3.36 | 3.61 | 0.24 | -0.11 | 0.12 | 1.543 | 1.113 | 129.72 | 19.9 |
| 11.6 | 1.04 | 1.17 | 1.04 | 0.05 | 0.06 | 0.08 | 3.37 | 3.54 | 3.69 | 0.02 | -0.01 | 0.19 | 1.546 | 1.143 | 134.40 | 20.6 |
| 11.7 | 0.96 | 1.06 | 0.87 | 0.07 | -0.10 | 0.21 | 3.29 | 3.68 | 3.60 | 0.11 | -0.09 | 0.04 | 1.520 | 1.160 | 137.58 | 21.0 |
| 11.8 | 0.78 | 0.72 | 0.74 | 0.05 | 0.05 | 0.17 | 3.17 | 3.43 | 3.33 | 0.03 | -0.08 | 0.35 | 1.439 | 1.150 | 137.57 | 20.9 |
| 11.9 | 0.90 | 0.74 | 0.67 | -0.01 | 0.03 | -0.14 | 3.10 | 3.14 | 3.19 | 0.20 | -0.05 | 0.30 | 1.415 | 1.110 | 133.91 | 19.8 |
| 12.0 | 0.59 | 0.81 | 0.69 | -0.09 | 0.03 | -0.21 | 3.03 | 3.16 | 3.00 | 0.02 | 0.01 | 0.12 | 1.386 | 1.105 | 134.44 | 19.9 |
| 12.1 | 0.79 | 0.76 | 0.65 | -0.12 | -0.06 | -0.12 | 3.06 | 3.34 | 3.06 | 0.03 | -0.05 | 0.05 | 1.409 | 1.119 | 137.25 | 20.1 |
| 12.2 | 0.57 | 0.55 | 0.58 | -0.15 | 0.02 | -0.04 | 2.92 | 3.07 | 3.12 | 0.05 | -0.06 | 0.00 | 1.353 | 1.123 | 138.83 | 20.4 |
| 12.3 | 0.71 | 0.64 | 0.63 | -0.10 | 0.12 | -0.17 | 3.10 | 3.11 | 2.87 | -0.09 | -0.01 | 0.13 | 1.372 | 1.104 | 137.60 | 19.8 |
| 12.4 | 0.72 | 0.52 | 0.77 | -0.05 | 0.11 | -0.14 | 2.94 | 2.97 | 2.93 | -0.13 | -0.05 | 0.12 | 1.359 | 1.085 | 136.35 | 19.4 |
| 12.5 | 0.72 | 0.62 | 0.86 | -0.03 | 0.03 | -0.10 | 2.82 | 2.90 | 3.08 | -0.01 | 0.02 | -0.06 | 1.370 | 1.070 | 135.61 | 19.0 |
| 12.6 | 0.61 | 0.47 | 0.64 | -0.02 | 0.06 | 0.02 | 2.97 | 3.12 | 3.08 | 0.03 | -0.05 | -0.04 | 1.357 | 1.127 | 143.91 | 20.5 |
| 13.0 | 0.15 | 0.29 | 0.40 | 0.02 | -0.02 | 0.00 | 2.95 | 3.11 | 3.17 | 0.10 | 0.02 | 0.11 | 1.298 | 1.185 | 156.09 | 22.3 |
| 13.5 | -0.22 | -0.17 | -0.26 | -0.08 | 0.03 | -0.02 | 2.79 | 2.86 | 2.88 | 0.01 | 0.00 | 0.04 | 1.147 | 1.238 | 169.41 | 25.3 |
| 14.0 | -0.54 | -0.64 | -0.68 | -0.06 | 0.07 | -0.03 | 2.65 | 2.48 | 2.61 | 0.10 | -0.09 | -0.09 | 1.009 | 1.279 | 181.48 | 28.9 |
| 14.5 | -0.70 | -0.57 | -0.69 | 0.04 | 0.05 | 0.06 | 1.89 | 1.83 | 1.94 | 0.02 | -0.03 | -0.08 | 0.819 | 1.151 | 169.12 | 29.3 |
| 15.0 | -0.59 | -0.51 | -0.60 | -0.01 | 0.05 | -0.02 | 1.59 | 1.59 | 1.66 | 0.00 | 0.03 | -0.02 | 0.756 | 1.066 | 162.11 | 28.4 |
| 15.5 | -0.50 | -0.40 | -0.41 | -0.02 | -0.07 | 0.07 | 1.31 | 1.30 | 1.28 | -0.03 | 0.02 | -0.03 | 0.683 | 0.950 | 149.28 | 26.9 |
| 16.0 | -0.31 | -0.46 | -0.19 | 0.01 | 0.08 | 0.10 | 1.19 | 1.34 | 1.24 | -0.04 | -0.14 | 0.08 | 0.699 | 0.900 | 146.01 | 24.4 |
| 16.5 | -0.22 | -0.09 | -0.15 | 0.01 | -0.02 | 0.03 | 0.87 | 0.96 | 0.95 | 0.01 | -0.02 | 0.04 | 0.627 | 0.740 | 123.69 | 21.6 |
| 17.0 | 0.08 | 0.14 | 0.11 | 0.01 | 0.00 | 0.02 | 0.83 | 0.90 | 0.92 | -0.01 | -0.01 | 0.04 | 0.708 | 0.624 | 107.53 | 14.4 |
| 17.5 | -0.15 | -0.13 | -0.14 | 0.02 | -0.01 | -0.01 | 0.84 | 0.93 | 0.89 | 0.04 | -0.01 | 0.02 | 0.614 | 0.720 | 127.66 | 21.4 |
| 18.0 | 0.04 | -0.02 | 0.03 | -0.01 | 0.00 | -0.02 | 0.83 | 0.88 | 0.86 | 0.01 | 0.03 | 0.06 | 0.660 | 0.649 | 118.47 | 16.9 |
| 18.5 | -0.03 | -0.09 | -0.08 | 0.01 | 0.01 | -0.04 | 0.77 | 0.75 | 0.78 | 0.01 | -0.01 | -0.01 | 0.593 | 0.644 | 120.77 | 19.7 |
| 19.0 | 0.01 | 0.04 | 0.04 | 0.01 | -0.01 | -0.02 | 0.73 | 0.75 | 0.74 | -0.01 | -0.01 | 0.00 | 0.621 | 0.595 | 114.62 | 16.7 |
| 19.5 | -0.04 | -0.01 | -0.02 | 0.00 | -0.01 | 0.01 | 0.69 | 0.67 | 0.69 | 0.01 | -0.01 | -0.02 | 0.577 | 0.595 | 117.68 | 18.8 |
| 20.0 | 0.01 | 0.01 | -0.01 | 0.01 | 0.00 | -0.01 | 0.63 | 0.63 | 0.61 | 0.02 | -0.01 | 0.01 | 0.560 | 0.555 | 112.46 | 18.3 |
| 20.5 | 0.07 | 0.04 | 0.07 | 0.00 | -0.01 | -0.01 | 0.53 | 0.53 | 0.54 | 0.02 | -0.01 | 0.00 | 0.544 | 0.490 | 101.71 | 17.1 |
| 21.0 | 0.08 | 0.11 | 0.08 | -0.03 | 0.01 | 0.01 | 0.51 | 0.47 | 0.48 | 0.00 | -0.01 | 0.01 | 0.540 | 0.449 | 95.62 | 16.1 |
| 21.5 | 0.10 | 0.08 | 0.08 | -0.01 | 0.01 | 0.00 | 0.42 | 0.42 | 0.40 | 0.00 | 0.00 | -0.01 | 0.505 | 0.408 | 88.82 | 17.0 |
| 22.0 | 0.15 | 0.15 | 0.15 | 0.00 | 0.00 | 0.01 | 0.35 | 0.34 | 0.36 | 0.01 | 0.00 | -0.01 | 0.516 | 0.341 | 76.03 | 14.5 |
| 22.5 | 0.20 | 0.20 | 0.21 | 0.00 | 0.00 | 0.01 | 0.31 | 0.31 | 0.31 | -0.01 | 0.01 | 0.00 | 0.537 | 0.291 | 66.37 | 12.2 |
| 23.0 | 0.28 | 0.30 | 0.27 | -0.01 | 0.00 | -0.01 | 0.30 | 0.28 | 0.28 | -0.01 | 0.00 | 0.00 | 0.586 | 0.247 | 57.59 | 9.0 |
| 23.5 | 0.21 | 0.20 | 0.26 | -0.02 | 0.02 | 0.00 | 0.27 | 0.29 | 0.28 | 0.01 | 0.00 | 0.00 | 0.541 | 0.262 | 62.29 | 11.5 |
| 24.0 | 0.26 | 0.26 | 0.27 | 0.00 | 0.00 | -0.01 | 0.25 | 0.23 | 0.23 | 0.00 | 0.00 | 0.00 | 0.556 | 0.211 | 51.31 | 9.8 |
| 24.5 | 0.30 | 0.29 | 0.30 | 0.00 | 0.00 | 0.00 | 0.20 | 0.21 | 0.21 | 0.00 | 0.00 | 0.00 | 0.576 | 0.179 | 44.41 | 8.4 |
| 25.0 | 0.33 | 0.32 | 0.32 | 0.00 | 0.00 | 0.00 | 0.19 | 0.18 | 0.19 | 0.00 | 0.00 | 0.00 | 0.591 | 0.157 | 39.81 | 7.5 |

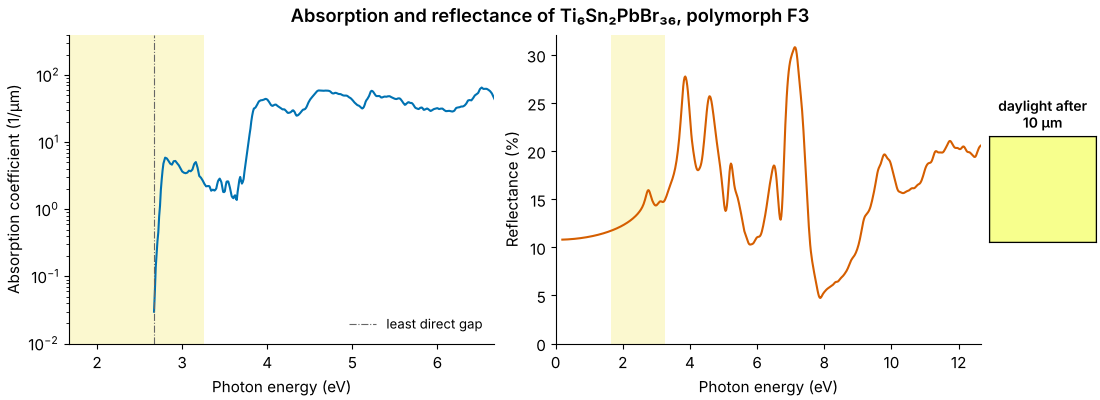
Ordering F3-1 (P1). The absorption coefficient of the mean permittivity (left), and the reflectance face on as a mean over polarisations, smoothed by 0.05 eV (middle), moved up by 0.73 eV to HSE06's gap. Yellow marks the visible range. The square is the colour of daylight after 10 µm of the crystal, with no loss to reflection.

Daylight that has passed 10 µm of the crystal has the CIELAB coordinates L* 100, a* -23, b* 56, which is yellow-green. With no shift it has L* 22, a* 66, b* 38, which is dark red. Daylight and the eye are the CIE's standards, D65 and the observer of 1931.

These are the most prominent peaks of the mean ε₂ between bands below 13 eV, after smoothing by 0.1 eV. The shares are those of the transitions within 0.25 eV of each, by the shells on which they start and end.

| Energy (eV) | ε₂ | Largest shares |
| --- | --- | --- |
| 3.96 | 4.64 | Br p → Ti d 71% and Br p → Br p 20% |
| 4.62 | 5.07 | Br p → Ti d 64% and Br p → Br p 23% |
| 6.50 | 3.19 | Br p → Ti d 55%, Br p → Br p 18% and Ti d → Ti d 10% |
| 7.00 | 5.55 | Br p → Ti d 35% and Br p → Br p 24% |
| 9.80 | 3.76 | Br p → Br p 24%, Br p → Br d 20% and Br p → Br s 16% |
| 11.28 | 3.52 | Br p → Br d 34%, Br p → Br p 24% and Br p → Ti d 9% |

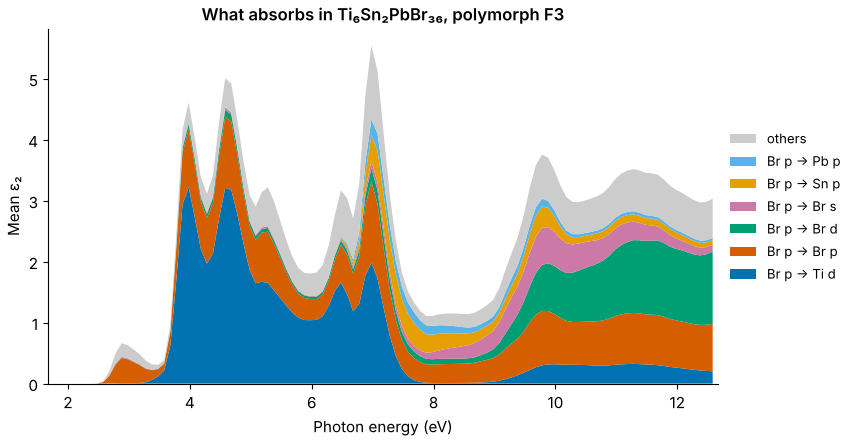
Ordering F3-1 (P1). The mean ε₂, moved up by 0.73 eV to HSE06's gap, smoothed by 0.1 eV and split by the shells on which its transitions start and end. The shares are those at the coarser mesh's points, by the states' weights in the atoms' spheres.

#### Energy loss and films

A fast electron loses energy in proportion to −Im(1/ε), which peaks at a plasmon, where ε₁ passes through zero. A peak at which ε₁ stays far from zero comes from transitions between bands, and the main plasmon can lie above the range shown. Local fields, which are left out, move such peaks, and transitions above 30 eV count here only by their static part.

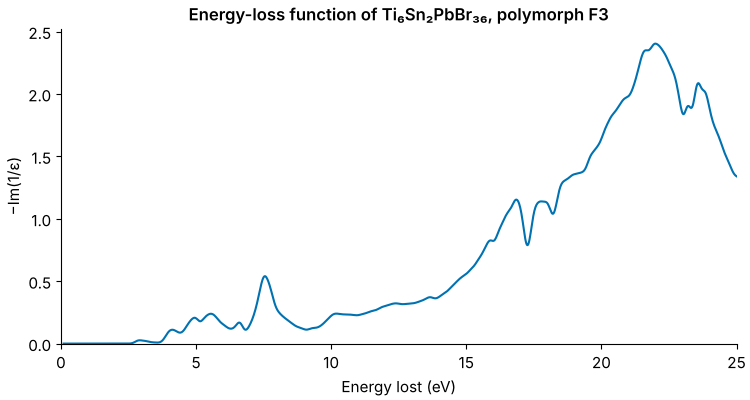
Ordering F3-1 (P1). The loss function of the mean permittivity, as fast electrons would see it at small angles, moved up by 0.73 eV to HSE06's gap, smoothed by 0.1 eV.

| Peak (eV) | −Im(1/ε) | ε₁ there | ε₂ there |
| --- | --- | --- | --- |
| 7.54 | 0.54 | 0.55 | 1.42 |
| 16.86 | 1.15 | 0.01 | 0.84 |
| 22.00 | 2.40 | 0.15 | 0.35 |
| 23.58 | 2.09 | 0.22 | 0.28 |

A free-standing film of thickness d passes the share |(1 − r²) e^(iδ) / (1 − r² e^(2iδ))|² of the light, with r = (√ε − 1)/(√ε + 1) and δ = 2π √ε d/λ. The table gives it in %, for the mean permittivity.

| Wavelength (nm) | 50 nm | 200 nm | 1000 nm |
| --- | --- | --- | --- |
| 193 | 7.5 | 0.0 | 0.0 |
| 248 | 11.0 | 0.0 | 0.0 |
| 355 | 54.7 | 45.9 | 10.9 |
| 405 | 49.4 | 36.7 | 2.2 |
| 486 | 57.6 | 80.1 | 99.4 |
| 589 | 65.5 | 61.9 | 93.0 |
| 656 | 69.6 | 75.1 | 71.1 |
| 1064 | 84.9 | 78.3 | 80.5 |
| 1550 | 92.1 | 64.4 | 65.4 |
| 2500 | 96.8 | 72.2 | 66.3 |

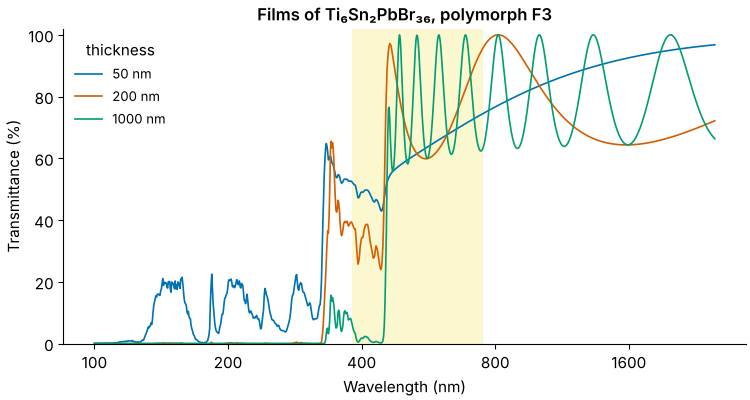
Ordering F3-1 (P1). The transmittance of free-standing films of fine grains, with their interference fringes, moved up by 0.73 eV to HSE06's gap. Yellow marks the visible range.

#### Refractive index

Under the gap the principal indices are the roots of the tensor's eigenvalues, and the birefringence is the greatest less the least. The lattice's part, which lowers the index in the infrared, is left out.

| Wavelength (nm) | Least | Middle | Greatest | Mean | Birefringence |
| --- | --- | --- | --- | --- | --- |
| 486 | 2.175 | 2.184 | 2.222 | 2.194 | 0.047 |
| 589 | 2.079 | 2.092 | 2.111 | 2.094 | 0.032 |
| 656 | 2.052 | 2.065 | 2.081 | 2.066 | 0.029 |
| 1064 | 1.996 | 2.007 | 2.019 | 2.008 | 0.024 |
| 1550 | 1.980 | 1.992 | 2.003 | 1.992 | 0.022 |
| 2500 | 1.972 | 1.983 | 1.994 | 1.983 | 0.022 |
| 5000 | 1.969 | 1.980 | 1.990 | 1.979 | 0.021 |

The Abbe number is (n₅₈₉ − 1)/(n₄₈₆ − n₆₅₆) = 1.0939/0.12775 = 9. Infrared phonons and excitons, which are missing, would both lower it.

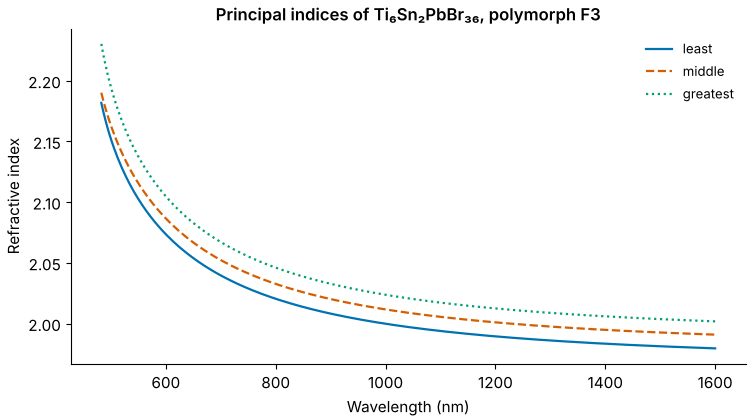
Ordering F3-1 (P1). The three principal refractive indices where the crystal doesn't absorb by direct transitions, moved up by 0.73 eV to HSE06's gap. The lattice's part is left out.

Up to 2.00 eV the mean permittivity fits Sellmeier's form n² = 2.5255 + 1.3884 λ²/(λ² − 0.08743), with λ in µm, and misses by 2.5e-04 as a root mean square. From it come the group index, n − λ dn/dλ, and the dispersion of the group velocity, λ³/(2πc²) d²n/dλ². The lattice's part, which turns the dispersion negative in the infrared, is left out.

| Wavelength (nm) | Index | Group index | Dispersion (fs²/mm) |
| --- | --- | --- | --- |
| 656 | 2.066 | 2.281 | 978 |
| 1064 | 2.007 | 2.070 | 390 |
| 1550 | 1.992 | 2.019 | 235 |
| 2500 | 1.983 | 1.993 | 136 |

#### Excitons

The gap is indirect, so this is the exciton between the two band edges, and not the one that light makes directly. The band structure's run gave the edges' curvatures along x, y and z, as inverse masses in units of the free electron's: 0.462, 0.299, 0.567 for holes and 0.168, 0.388, 0.168 for electrons. Their means are 0.443 and 0.241, so the reduced mass is μ = 1/(0.443 + 0.241) = 1.462. With the electronic permittivity ε = 3.91, the hydrogen model binds an exciton by 13.606 eV × μ/ε² = 1299 meV, at a radius of 0.529 Å × ε/μ = 1.4 Å. That radius is under 8 Å, the least at which the model is trusted here, so the number only says that the exciton is tightly bound.

#### As a solar absorber

A film of thickness d with a mirror behind it absorbs the share 1 − exp(−2αd) of each energy in the standard spectrum AM1.5G (ASTM G173, 1000 W/m²), which gives its short-circuit current J. Its dark current is taken as the emission of a perfect absorber with its gap of 2.6522 eV, without spin–orbit coupling, at 300 K: J₀ = 2πq (kT)³ (x² + 2x + 2) exp(−x)/(h³c²) = 8.18e-39 mA/cm², with q the electron's charge and x the gap over kT. So a weak edge lowers the current, and isn't allowed to raise the open-circuit voltage, V = kT ln(J/J₀ + 1)/q. The efficiency is the greatest power on the diode's curve, J × V × the fill factor, over the sunlight's. All the sunlight above the gap would give 4.5 mA/cm² and 9.7%, which is Shockley and Queisser's limit. Defects, reflection and transport are left out.

| Thickness (nm) | J (mA/cm²) | Share of the light above the gap (%) | V (V) | Fill factor | Efficiency (%) |
| --- | --- | --- | --- | --- | --- |
| 50 | 1.21 | 27 | 2.272 | 0.938 | 2.6 |
| 100 | 1.97 | 44 | 2.285 | 0.939 | 4.2 |
| 200 | 2.83 | 63 | 2.294 | 0.939 | 6.1 |
| 500 | 3.64 | 81 | 2.301 | 0.939 | 7.8 |
| 1000 | 3.89 | 87 | 2.302 | 0.939 | 8.4 |
| 2000 | 4.03 | 90 | 2.303 | 0.939 | 8.7 |
| 5000 | 4.17 | 93 | 2.304 | 0.939 | 9.0 |

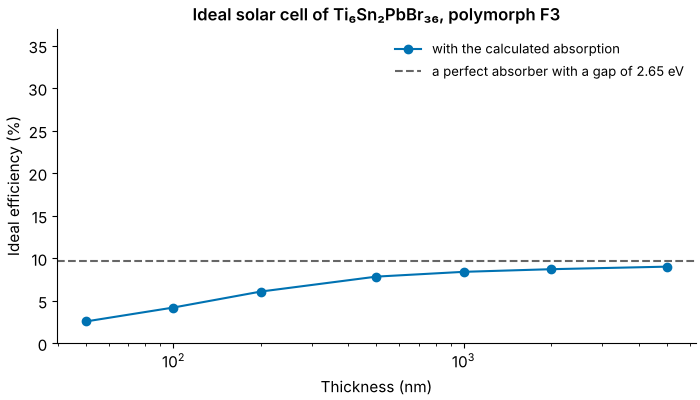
Ordering F3-1 (P1). An ideal solar cell's efficiency against the film's thickness, with two passes of the light and a perfect absorber's dark current.

#### Error bars

Each value was found again from the coarser mesh's spectrum, and with the gap raised by its own error bar. Its error bar is the root of the sum of the two changes' squares. That covers the sampling of the Brillouin zone alone, and not along a₂ and a₃, where both meshes have the same count. The last column has each value with r²SCAN+rVV10's own gap, and so shows how much it hangs on the functional. Neither covers excitons, local fields or the lattice's motion.

|  | Finer mesh | Coarser mesh | Gap raised by its error bar | ± | With no shift |
| --- | --- | --- | --- | --- | --- |
| Mean electronic permittivity after the shift | 3.914 | 3.883 | 3.901 | 0.033 | 4.282 |
| Least principal permittivity | 3.871 | 3.841 | 3.859 | 0.032 | 4.229 |
| Greatest principal permittivity | 3.955 | 3.924 | 3.943 | 0.034 | 4.335 |
| Mean index at 589 nm | 2.0939 | 2.0854 | 2.0881 | 0.0103 | – |
| Birefringence at 589 nm without local fields | 0.0318 | 0.0319 | 0.0313 | 0.0005 | – |
| Abbe number | 8.6 | 8.5 | 9.0 | 0.4 | – |
| Energy at which absorption first reaches 1 per µm (eV) | 2.736 | 2.734 | 2.766 | 0.030 | 2.014 |
| Absorption 0.5 eV above the least direct gap (1/µm) | 4.68 | 4.47 | 5.01 | 0.39 | 3.82 |
| Absorption 1 eV above the least direct gap (1/µm) | 2.62 | 2.11 | 3.16 | 0.74 | 2.61 |
| Ideal solar efficiency of a 500 nm film (%) | 7.85 | 7.88 | 7.36 | 0.49 | 19.92 |
| Ideal solar efficiency of a 2 µm film (%) | 8.72 | 8.77 | 8.20 | 0.52 | 22.63 |
| Solar limit of a perfect absorber with the same gap (%) | 9.70 | 9.70 | 9.18 | 0.52 | 24.54 |
| Reflectance at 589 nm (%) | 12.50 | 12.37 | 12.42 | 0.15 | 15.46 |

The error bar of HSE06's gaps is the 0.0284 eV between its two meshes, and covers the mesh alone.

### Ordering F3-55 (P1)

#### Set-up

The cell has 45 atoms, and these vectors in Å, which fix the axes x, y and z and all fractional coordinates: a₁ = (10.4523, 0.0128, -0.0160); a₂ = (0.1135, 11.4751, -0.0243); a₃ = (2.9232, 3.3338, 13.1646). The ground state is that of r²SCAN+rVV10 in VASP, at 600 eV on a 2×2×2 mesh, with 368 valence electrons.

```
       N       E                     dE             d eps       ncg     rms          rms(c)
DAV:   1    -0.715704762517E+03   -0.71570E+03   -0.79079E+00  6776   0.249E+01    0.766E+00
DAV:   2    -0.715090197678E+03    0.61456E+00   -0.38333E+00  6872   0.246E+01    0.766E+00
DAV:   3    -0.713899996856E+03    0.11902E+01   -0.85104E-01  7048   0.163E+01    0.120E+00
DAV:   4    -0.713945055261E+03   -0.45058E-01   -0.21352E-01  7232   0.260E+00    0.643E-01
DAV:   5    -0.713943493947E+03    0.15613E-02   -0.40580E-02  7256   0.140E+00    0.372E-01
DAV:   6    -0.713943042205E+03    0.45174E-03   -0.81312E-03  7064   0.732E-01    0.192E-01
DAV:   7    -0.713942872515E+03    0.16969E-03   -0.23289E-03  7008   0.487E-01    0.126E-01
DAV:   8    -0.713942553115E+03    0.31940E-03   -0.51238E-04  6880   0.278E-01    0.215E-02
DAV:   9    -0.713942549768E+03    0.33479E-05   -0.19055E-04  6240   0.614E-02    0.129E-02
DAV:  10    -0.713942538864E+03    0.10903E-04   -0.63961E-06  2880   0.361E-02
   1 F= -.71394254E+03 E0= -.71394254E+03  d E =-.958658E-81
```

Its density was then held while many empty bands were found on other meshes. ε₂ is the sum of the squared dipoles of all the vertical transitions at each energy, integrated by tetrahedra, and ε₁ follows from it by the Kramers–Kronig relation. This treats electrons and holes as independent, so it has no excitons, no local fields and no transitions that need a phonon. These are the optical run's main settings.

```
ENCUT = 600
NBANDS = 615
ISMEAR = -5
SIGMA = 0.03
METAGGA = R2SCAN
LUSE_VDW = True
BPARAM = 11.95
CPARAM = 0.0093
ICHARG = 11
LOPTICS = True
OMEGAMAX = 120
NEDOS = 12001
CSHIFT = 1e-06
```

#### Convergence

On the 2×2×2 mesh VASP's real part begins with the static tensor:

```
  frequency dependent      REAL DIELECTRIC FUNCTION (independent particle, no local field effects) density-density
     E(ev)        X           Y           Z          XY          YZ          ZX
    0.000000    4.236769    4.249846    4.218695   -0.032520    0.002077    0.028449
```

On the 3×2×2 mesh VASP's real part begins with the static tensor:

```
  frequency dependent      REAL DIELECTRIC FUNCTION (independent particle, no local field effects) density-density
     E(ev)        X           Y           Z          XY          YZ          ZX
    0.000000    4.262143    4.278812    4.245157   -0.031256    0.001878    0.028330
```

| Mesh | Distinct points | Bands | Complete to (eV) | Least direct gap (eV) | ε₁(0) along x | Along y | Along z | Mean |
| --- | --- | --- | --- | --- | --- | --- | --- | --- |
| 2×2×2 | 8 | 624 | 25.41 | 1.944 | 4.237 | 4.250 | 4.219 | 4.235 |
| 3×2×2 | 8 | 624 | 25.4 | 1.966 | 4.262 | 4.279 | 4.245 | 4.262 |

A run is complete up to its top band's lowest level, measured from the valence top. VASP rounds the number of bands up to suit its processors, so two meshes can have unlike numbers. The finer mesh is the one used from here on. As a check, the static limit was also summed directly from the dipoles at the mesh's points, as ε = 1 + (8π e²/V) Σ w r²/ΔE, where r² is the squared dipole as a mean over x, y and z, with e² = 14.400 eV Å, V = 1580.34 Å³ and w each point's weight with its spins. That gives 4.220, against 4.262 from VASP. Up to 23 eV, where both runs are complete, this sum is 4.186 on the coarser mesh and 4.186 on the finer. The table shows how this sum and the oscillator strengths build up with the transitions' energy.

| Up to (eV) | ε₁(0) so far | Electrons' worth of strength |
| --- | --- | --- |
| 2 | 1.000 | 0.00 |
| 3 | 1.113 | 0.73 |
| 4 | 1.827 | 10.86 |
| 5 | 2.246 | 20.31 |
| 6 | 2.508 | 29.58 |
| 7 | 2.833 | 44.81 |
| 8 | 2.929 | 50.97 |
| 9 | 3.090 | 64.64 |
| 10 | 3.305 | 86.71 |
| 12 | 3.681 | 138.55 |
| 14 | 3.937 | 187.31 |
| 16 | 4.041 | 213.79 |
| 18 | 4.110 | 236.53 |
| 20 | 4.153 | 254.36 |
| 22 | 4.178 | 266.40 |
| 24 | 4.192 | 275.29 |
| 26 | 4.200 | 280.53 |
| 28 | 4.203 | 282.98 |
| 30 | 4.203 | 283.46 |
| all | 4.220 | 311.92 |

A complete set of bands would give about the cell's 368 electrons, so 56 are missing, all in transitions above 25.4 eV. One electron's strength at the energy ΔE adds (4π e² ħ²/mV)/ΔE² = 0.87 eV²/ΔE² to the static permittivity. So the permittivity here is too low, by at most 56 × 0.87/25.4² = 0.08, and by less as far as those transitions lie higher.

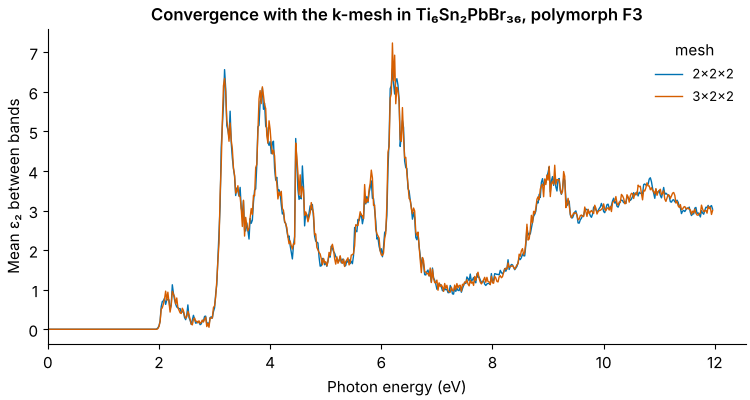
Ordering F3-55 (P1). The mean ε₂ of transitions between bands on each k-mesh, as calculated, with no shift and no further smoothing.

#### The gap

The band edges were sought on the finer mesh and in a further run at the held density, at Γ and at the band edges' own points. These are VASP's levels in eV round the gap, where the edges and the least direct gap lie.

```
 k-point     1 :       0.3333    0.0000    0.0000
  band No.  band energies     occupation
    183      -1.4004      2.00000
    184      -1.2967      2.00000
    185       0.6699      0.00000
    186       1.6107      0.00000
 k-point     2 :       0.0000    0.0000    0.0000
  band No.  band energies     occupation
    183      -1.3617      2.00000
    184      -1.3470      2.00000
    185       0.6609      0.00000
    186       1.6204      0.00000
```

So r²SCAN+rVV10 has the valence top at (0.333, 0, 0) and the conduction bottom at Γ, and its gap is 0.6609 − (-1.2967) = 1.958 eV. The least direct gap is 1.967 eV, at (0.333, 0, 0).

A semilocal functional tends to make gaps too narrow, so the levels were calculated again in the hybrid HSE06. A gap needs fewer k-points than a spectrum does. It was run at 500 eV on a 2×2×2 mesh, with the band edges' own points added at no weight where the mesh lacks them. r²SCAN was run first with the same settings and no rVV10, to give the starting orbitals and a gap to compare with.

```
 k-point     2 :       0.5000    0.0000    0.0000
  band No.  band energies     occupation
    183      -1.4075      2.00000
    184      -1.2691      2.00000
    185       0.6807      0.00000
    186       1.6118      0.00000
 k-point     1 :       0.0000    0.0000    0.0000
  band No.  band energies     occupation
    183      -1.3583      2.00000
    184      -1.3445      2.00000
    185       0.6694      0.00000
    186       1.6273      0.00000
```

Its gap is 0.6694 − (-1.2691) = 1.938 eV, and its least direct gap among these few points 1.950 eV. The hybrid then took these settings and cycles.

```
ENCUT = 500
NBANDS = 224
GGA = PE
LHFCALC = True
HFSCREEN = 0.20787
PRECFOCK = Fast
```

```
       N       E                     dE             d eps       ncg     rms          rms(c)
DAV:   1    -0.215184844807E+03   -0.21518E+03   -0.83419E+00  6688   0.237E+01    0.335E+00
DAV:   2    -0.214944047276E+03    0.24080E+00   -0.89496E-01  7776   0.638E+00    0.157E+00
DAV:   3    -0.214965610723E+03   -0.21563E-01   -0.24271E-01  7408   0.327E+00    0.119E+00
DAV:   4    -0.214950102776E+03    0.15508E-01   -0.46502E-02  7408   0.140E+00    0.788E-01
DAV:   5    -0.214942937006E+03    0.71658E-02   -0.16750E-02  6016   0.925E-01    0.500E-01
DAV:   6    -0.214943842570E+03   -0.90556E-03   -0.15302E-02  5760   0.445E-01    0.375E-01
DAV:   7    -0.214942880211E+03    0.96236E-03   -0.10406E-03  3456   0.452E-01    0.266E-01
DAV:   8    -0.214942918174E+03   -0.37964E-04   -0.90631E-04  2448   0.251E-01
   1 F= -.21494292E+03 E0= -.21494292E+03  d E =-.268985E-48
```

These are its levels at every point that was run.

```
 k-point     1 :       0.0000    0.0000    0.0000
  band No.  band energies     occupation
    183      -1.8081      2.00000
    184      -1.7702      2.00000
    185       0.9945      0.00000
    186       2.0795      0.00000
 k-point     2 :       0.5000    0.0000    0.0000
  band No.  band energies     occupation
    183      -1.8468      2.00000
    184      -1.6980      2.00000
    185       1.0075      0.00000
    186       2.0431      0.00000
 k-point     3 :       0.0000    0.5000    0.0000
  band No.  band energies     occupation
    183      -1.8294      2.00000
    184      -1.7941      2.00000
    185       1.0230      0.00000
    186       2.0713      0.00000
 k-point     4 :       0.5000    0.5000    0.0000
  band No.  band energies     occupation
    183      -1.8019      2.00000
    184      -1.7815      2.00000
    185       1.0304      0.00000
    186       2.0757      0.00000
 k-point     5 :       0.0000    0.0000    0.5000
  band No.  band energies     occupation
    183      -1.8196      2.00000
    184      -1.8071      2.00000
    185       1.0037      0.00000
    186       2.0794      0.00000
 k-point     6 :       0.5000    0.0000    0.5000
  band No.  band energies     occupation
    183      -1.8196      2.00000
    184      -1.7964      2.00000
    185       1.0137      0.00000
    186       2.0695      0.00000
 k-point     7 :       0.0000    0.5000    0.5000
  band No.  band energies     occupation
    183      -1.8094      2.00000
    184      -1.8022      2.00000
    185       1.0196      0.00000
    186       2.0829      0.00000
 k-point     8 :       0.5000    0.5000    0.5000
  band No.  band energies     occupation
    183      -1.8131      2.00000
    184      -1.7878      2.00000
    185       1.0272      0.00000
    186       2.0879      0.00000
 k-point     9 :       0.3333    0.0000    0.0000
  band No.  band energies     occupation
    183      -1.8300      2.00000
    184      -1.7246      2.00000
    185       1.0042      0.00000
    186       2.0532      0.00000
```

The valence top lies at (0.5, 0, 0) and the conduction bottom at Γ, so the gap is 0.9945 − (-1.6980) = 2.692 eV. Among these points the least direct gap is 2.705 eV, at (0.5, 0, 0). At the same settings the hybrid thus changes the gap by +0.754 eV. Those settings, with no rVV10, a lower cutoff and fewer points, take the gap from r²SCAN+rVV10's 1.958 to 1.938 eV, which no error bar here covers. Against the gap of the spectrum's own bands, HSE06's lies 2.6925 − 1.9576 = 0.7349 eV higher. Moving all their empty levels up by that puts their least direct gap at 1.967 + 0.735 = 2.70 eV.

For an error bar both were run again on a 1×1×1 mesh. First r²SCAN, then HSE06:

```
 k-point     2 :       0.3333    0.0000    0.0000
  band No.  band energies     occupation
    183      -1.3965      2.00000
    184      -1.2924      2.00000
    185       0.6735      0.00000
    186       1.6273      0.00000
 k-point     1 :       0.0000    0.0000    0.0000
  band No.  band energies     occupation
    183      -1.3593      2.00000
    184      -1.3437      2.00000
    185       0.6650      0.00000
    186       1.6379      0.00000
```

```
 k-point     2 :       0.3333    0.0000    0.0000
  band No.  band energies     occupation
    183      -1.8305      2.00000
    184      -1.7222      2.00000
    185       1.0031      0.00000
    186       2.0600      0.00000
 k-point     1 :       0.0000    0.0000    0.0000
  band No.  band energies     occupation
    183      -1.8133      2.00000
    184      -1.7728      2.00000
    185       0.9996      0.00000
    186       2.0922      0.00000
```

Here the gaps are 0.6650 − (-1.2924) = 1.957 eV and 0.9996 − (-1.7222) = 2.722 eV, so the hybrid's change is +0.764 eV. HSE06's gaps on the two meshes differ by |2.6925 − 2.7218| = 0.0293 eV.

Heavy atoms' orbitals make up part of the band edges, so r²SCAN was also run with spinors and spin–orbit coupling, self-consistently on a 1×1×1 mesh with the band edges' own points added. Without the coupling it gave edges that are already printed above. These are the edges with it, where each level holds one electron.

```
 k-point     2 :       0.3333    0.0000    0.0000
  band No.  band energies     occupation
    365      -1.3154      1.00000
    366      -1.3001      1.00000
    367      -1.2271      1.00000
    368      -1.2169      1.00000
    369       0.7097      0.00000
    370       0.7123      0.00000
    371       1.6339      0.00000
    372       1.6348      0.00000
 k-point     1 :       0.0000    0.0000    0.0000
  band No.  band energies     occupation
    365      -1.2848      1.00000
    366      -1.2848      1.00000
    367      -1.2563      1.00000
    368      -1.2563      1.00000
    369       0.7023      0.00000
    370       0.7024      0.00000
    371       1.6443      0.00000
    372       1.6443      0.00000
```

The gap goes from 0.6650 − (-1.2924) = 1.957 eV to 0.7023 − (-1.2169) = 1.919 eV, a change of -0.038 eV. Added to HSE06's gap, that gives 2.65 eV. The spectrum below leaves the coupling out.

#### Which transitions are allowed

A transition's oscillator strength along an axis is f = ΔE |r|² / (ħ²/2m), with r the dipole between its two states, read from VASP's file WAVEDER. It is added up over degenerate levels, for one spin. ħ²/2m is 3.810 eV Å². Here and below, physical constants are CODATA's. V1 is the highest filled band and C1 the lowest empty one. Here a transition counts as allowed if f reaches 0.05 along some axis, as forbidden if it stays under 0.001, and as weak in between. These are the lowest at the points of the further run, among those from at most the 11 highest filled bands to at most the 7 lowest empty ones, with r²SCAN+rVV10's own energies.

At (0.333, 0, 0):

| ΔE (eV) | From | To | r² along x, y, z (Å²) | f along x | f along y | f along z | Kind |
| --- | --- | --- | --- | --- | --- | --- | --- |
| 1.967 | V1 (Br p 99%) | C1 (Br p 63% and Pb s 31%) | 0.0015, 0.0011, 0.0022 | 0.0008 | 0.0006 | 0.0012 | weak |
| 2.070 | V2 (Br p 99%) | C1 (Br p 63% and Pb s 31%) | 0.0124, 0.0280, 0.0203 | 0.0068 | 0.0152 | 0.0111 | weak |
| 2.086 | V3 (Br p 99%) | C1 (Br p 63% and Pb s 31%) | 0.0033, 0.0146, 0.0349 | 0.0018 | 0.0080 | 0.0191 | weak |
| 2.093 | V4 (Br p 99%) | C1 (Br p 63% and Pb s 31%) | 0.0397, 0.0167, 0.0072 | 0.0218 | 0.0092 | 0.0040 | weak |
| 2.106 | V5 (Br p 99%) | C1 (Br p 63% and Pb s 31%) | 0.0557, 0.0108, 0.0090 | 0.0308 | 0.0060 | 0.0050 | weak |
| 2.117 | V6 (Br p 99%) | C1 (Br p 63% and Pb s 31%) | 0.0018, 0.0319, 0.0084 | 0.0010 | 0.0177 | 0.0047 | weak |
| 2.142 | V7 (Br p 98%) | C1 (Br p 63% and Pb s 31%) | 0.0279, 0.0642, 0.0060 | 0.0157 | 0.0361 | 0.0034 | weak |
| 2.152 | V8 (Br p 98%) | C1 (Br p 63% and Pb s 31%) | 0.0021, 0.0250, 0.0114 | 0.0012 | 0.0141 | 0.0064 | weak |
| 2.161 | V9 (Br p 98%) | C1 (Br p 63% and Pb s 31%) | 0.0118, 0.0017, 0.0015 | 0.0067 | 0.0010 | 0.0008 | weak |
| 2.173 | V10 (Br p 99%) | C1 (Br p 63% and Pb s 31%) | 0.0037, 0.0069, 0.0198 | 0.0021 | 0.0040 | 0.0113 | weak |
| 2.202 | V11 (Br p 99%) | C1 (Br p 63% and Pb s 31%) | 0.0041, 0.0056, 0.0041 | 0.0024 | 0.0032 | 0.0024 | weak |
| 2.907 | V1 (Br p 99%) | C2 (Ti d 79% and Br p 15%) | 0.0094, 0.0028, 0.0071 | 0.0072 | 0.0021 | 0.0054 | weak |

At Γ:

| ΔE (eV) | From | To | r² along x, y, z (Å²) | f along x | f along y | f along z | Kind |
| --- | --- | --- | --- | --- | --- | --- | --- |
| 2.008 | V1 (Br p 99%) | C1 (Br p 64% and Pb s 31%) | 0.0060, 0.0005, 0.0077 | 0.0032 | 0.0002 | 0.0041 | weak |
| 2.023 | V2 (Br p 98%) | C1 (Br p 64% and Pb s 31%) | 0.2024, 0.0000, 0.0010 | 0.1075 | 0.0000 | 0.0005 | allowed |
| 2.049 | V3 (Br p 99%) | C1 (Br p 64% and Pb s 31%) | 0.1185, 0.0088, 0.0700 | 0.0637 | 0.0047 | 0.0376 | allowed |
| 2.077 | V4 (Br p 99%) | C1 (Br p 64% and Pb s 31%) | 0.0195, 0.0101, 0.0144 | 0.0106 | 0.0055 | 0.0078 | weak |
| 2.084 | V5 (Br p 99%) | C1 (Br p 64% and Pb s 31%) | 0.0244, 0.0000, 0.0013 | 0.0133 | 0.0000 | 0.0007 | weak |
| 2.099 | V6 (Br p 99%) | C1 (Br p 64% and Pb s 31%) | 0.0064, 0.0022, 0.0104 | 0.0036 | 0.0012 | 0.0057 | weak |
| 2.112 | V7 (Br p 99%) | C1 (Br p 64% and Pb s 31%) | 0.0004, 0.0324, 0.0000 | 0.0002 | 0.0180 | 0.0000 | weak |
| 2.127 | V8 (Br p 98%) | C1 (Br p 64% and Pb s 31%) | 0.0211, 0.0174, 0.0015 | 0.0118 | 0.0097 | 0.0008 | weak |
| 2.140 | V9 (Br p 98%) | C1 (Br p 64% and Pb s 31%) | 0.0008, 0.0022, 0.0029 | 0.0005 | 0.0012 | 0.0016 | weak |
| 2.164 | V10 (Br p 98%) | C1 (Br p 64% and Pb s 31%) | 0.0023, 0.0745, 0.0317 | 0.0013 | 0.0423 | 0.0180 | weak |
| 2.196 | V11 (Br p 98%) | C1 (Br p 64% and Pb s 31%) | 0.0016, 0.0221, 0.0192 | 0.0009 | 0.0127 | 0.0110 | weak |
| 2.967 | V1 (Br p 99%) | C2 (Ti d 85% and Br p 12%) | 0.0064, 0.0042, 0.0015 | 0.0050 | 0.0033 | 0.0012 | weak |

The lowest transition, at (0.333, 0, 0), goes from Br p 99% to Br p 63% and Pb s 31%. It is weak, with f = 0.001 along z. The lowest allowed one at the points listed lies 0.056 eV higher, at Γ.

#### The spectrum

These are rows of VASP's imaginary part, every 0.1 eV and then every 0.5, on the 3×2×2 mesh, from just under the gap, before any shift.

```
  frequency dependent IMAGINARY DIELECTRIC FUNCTION (independent particle, no local field effects) density-density
     E(ev)      X         Y         Z        XY        YZ        ZX
    1.700000    0.000000    0.000000    0.000000    0.000000    0.000000    0.000000
    1.800000    0.000000    0.000000    0.000000    0.000000    0.000000    0.000000
    1.900000    0.000000    0.000000    0.000000    0.000000    0.000000    0.000000
    2.000000    0.184733    0.007133    0.013656    0.006934   -0.008121   -0.007051
    2.100000    0.668010    0.495141    1.470664   -0.126720   -0.273387    0.222747
    2.200000    0.367803    0.396227    0.409931   -0.110573   -0.057108   -0.035965
    2.300000    0.334909    0.737525    0.437490   -0.094937    0.197233   -0.090216
    2.400000    0.392079    0.423584    0.357968   -0.084810    0.011293    0.106182
    2.500000    0.395949    0.333464    0.110598   -0.141410    0.035753   -0.110919
    2.600000    0.151877    0.104312    0.113270   -0.082100    0.026531    0.022325
    2.700000    0.184816    0.168702    0.202881    0.005290   -0.030023    0.068795
    2.800000    0.065938    0.064822    0.132246    0.013670   -0.005229    0.018497
    2.900000    0.000000    0.000000    0.000000    0.000000    0.000000    0.000000
    3.000000    0.307088    0.286615    0.494978   -0.080430   -0.289180    0.110259
    3.100000    3.681987    4.283147    4.203268   -0.104947    0.162345    0.817109
    3.200000    5.666334    6.106108    6.274132    0.171534    0.700103   -0.029307
    3.300000    4.397383    4.688094    4.543894    0.134875    0.033203    0.379807
    3.400000    3.390751    4.061731    3.107391   -0.484240    0.199251   -0.163372
    3.500000    2.862579    2.623829    2.630624    0.015072    0.155422    0.158335
    3.600000    2.156626    2.041910    2.312085    0.199230   -0.108193    0.157477
    3.700000    3.469681    2.872447    3.537016   -0.041060   -0.104029   -0.138038
    3.800000    4.942307    6.187249    6.538070    0.259060    0.276104   -0.154211
    3.900000    6.601303    6.451843    4.733312   -0.539148   -0.472343    0.067040
    4.000000    5.211823    4.596540    4.444974   -0.039641    0.011371   -0.200079
    4.100000    3.910733    4.082898    3.854930    0.113993   -0.300582   -0.068971
    4.200000    3.658457    3.509629    3.572213   -0.518421   -0.226814    0.480778
    4.300000    2.693536    2.595746    2.640242   -0.447663   -0.322457    0.140022
    4.400000    2.080230    2.037170    2.037628   -0.293779   -0.091069    0.408065
    4.500000    5.870550    3.771268    2.694040   -0.165707   -0.288512   -0.608340
    4.600000    3.115415    3.388139    4.424336    0.304890   -0.460447    0.611489
    4.700000    2.592026    3.031534    2.706345    0.141751    0.497366    0.268515
    4.800000    2.082823    2.341059    2.093742   -0.199047    0.082859    0.104117
    4.900000    1.783502    1.891192    1.773143    0.058383    0.174035    0.265388
    5.000000    1.617062    2.033805    1.817871   -0.140408   -0.123517   -0.019739
    5.100000    2.278512    2.110008    2.315853   -0.421836   -0.415416    0.495014
    5.200000    2.027522    1.648654    2.204481   -0.103392   -0.290500    0.537546
    5.300000    1.780655    1.504366    1.837546    0.116247   -0.024183   -0.126794
    5.400000    1.958117    1.777814    2.004469    0.229194    0.057748   -0.054331
    5.500000    2.120672    1.744228    1.818292    0.325440    0.041273   -0.289629
    5.600000    3.426495    2.288596    3.263299    0.589405    0.085290   -0.949075
    5.700000    3.118566    4.626676    3.457564    0.176316   -0.201664   -0.278520
    5.800000    3.067910    4.216371    3.025167   -0.388987   -0.027498    0.322913
    5.900000    2.445885    2.270157    2.653488   -0.102385    0.009733    0.237548
    6.000000    1.667238    1.854213    1.894641    0.439586   -0.352422   -0.613609
    6.100000    4.132917    3.139744    2.627398   -0.615143    0.219334    0.765289
    6.200000    6.612237    8.173095    7.529256   -0.880363    0.578210   -0.242397
    6.300000    6.486769    7.620180    5.865256   -1.756650   -0.207813    0.468089
    6.400000    4.339585    4.623187    4.508441    0.042856    0.149087   -0.179754
    6.500000    3.108104    2.945305    3.088158   -0.106389    0.163066   -0.246917
    6.600000    2.881215    2.735987    2.839148    0.246377   -0.011594   -0.299375
    6.700000    2.010023    1.597576    1.679969   -0.055116    0.114638    0.106282
    6.800000    1.492278    1.818097    1.471560   -0.110820    0.067620   -0.110981
    6.900000    0.852145    1.143423    1.287639   -0.085721   -0.188728   -0.160827
    7.000000    1.482035    1.888560    1.011137   -0.467526   -0.257107    0.050977
    7.100000    0.827780    1.021647    1.425035    0.011696   -0.025203    0.068913
    7.200000    0.989463    0.941702    1.300421   -0.027134    0.115325    0.228264
    7.300000    1.128486    0.746920    0.910390    0.121634   -0.067710    0.020965
    7.400000    1.089762    1.010367    1.350437    0.189281    0.058520   -0.006358
    7.500000    1.159733    1.292782    1.162596    0.145469    0.079773    0.117679
    7.600000    1.342018    1.436559    1.110882    0.011134    0.080159   -0.086932
    7.700000    1.244814    1.550119    1.273885   -0.050458    0.090591    0.010511
    7.800000    1.195392    1.044321    1.227092    0.066765    0.062058   -0.047683
    7.900000    1.375645    1.427197    1.503049   -0.107611    0.003207   -0.049861
    8.000000    1.131515    1.082558    1.082146    0.059607   -0.150234   -0.085605
    8.100000    1.134757    1.082101    1.085878    0.070990   -0.064123   -0.003487
    8.200000    1.512766    1.437669    1.177756    0.080415    0.028511   -0.049578
    8.300000    1.494712    1.795213    1.654820   -0.028647    0.204966   -0.102839
    8.400000    1.517620    1.691419    1.412046    0.056956    0.186053   -0.062570
    8.500000    1.636437    2.060072    1.778047   -0.233539    0.105636   -0.041426
    8.600000    2.205997    2.257046    1.947832   -0.061877   -0.067063   -0.160366
    8.700000    3.019577    2.658335    3.095699   -0.082922   -0.071247    0.091157
    8.800000    3.782804    3.003131    3.137105    0.185722   -0.163013   -0.398742
    8.900000    3.965165    3.403527    4.095354    0.018182   -0.204813   -0.249510
    9.000000    3.182782    3.554616    3.729605    0.026614    0.135797    0.309607
    9.100000    3.439593    3.523805    3.497037    0.176397    0.144501    0.080172
    9.200000    4.044962    3.575650    3.856079    0.039135    0.458576   -0.100944
    9.300000    3.683624    4.760542    3.534423   -0.282583   -0.059387   -0.158082
    9.400000    2.919557    2.754624    2.979865   -0.030446   -0.037359    0.106338
    9.500000    3.138747    2.679836    2.879892   -0.044841   -0.217652   -0.051559
    9.600000    3.030542    2.709116    2.874345    0.086899   -0.177061   -0.039080
    9.700000    2.859326    2.846375    2.799640   -0.004269   -0.210277    0.060008
    9.800000    3.170320    2.888958    2.882589   -0.021825   -0.210283    0.003097
    9.900000    3.205387    2.765530    2.996754    0.136056    0.050936   -0.155203
   10.000000    3.199749    3.142954    3.432162    0.034279    0.003195    0.059468
   10.100000    3.082919    3.020088    2.834005   -0.015064   -0.245766   -0.040956
   10.200000    2.878141    3.577957    3.076992   -0.006076    0.165248    0.169628
   10.300000    3.229741    3.102128    3.188579   -0.071320   -0.019841   -0.098500
   10.400000    3.073149    2.969565    3.315619    0.011391    0.115816    0.039789
   10.500000    3.285789    3.502040    3.264788    0.068575    0.145239   -0.049475
   10.600000    3.192818    3.345005    3.391066   -0.018730    0.113960    0.155062
   10.700000    3.083577    3.199668    3.339477   -0.142904   -0.033105    0.004841
   10.800000    3.535833    3.761825    3.790798    0.133188   -0.186622    0.008293
   10.900000    3.658497    3.469996    3.536157    0.026205    0.072198    0.033284
   11.000000    3.340711    3.474318    3.726639   -0.177567    0.327986    0.013505
   11.100000    3.250622    3.458231    3.099679   -0.049732    0.253480    0.100418
   11.200000    3.141930    3.309335    3.287810    0.055301    0.219020   -0.172014
   11.300000    3.028183    3.076381    3.201004    0.110238    0.067923   -0.171901
   11.400000    3.041904    2.983028    2.949511    0.034966    0.028484    0.035960
   11.500000    3.013557    3.076518    3.023793    0.040280   -0.004662   -0.200163
   11.600000    3.113248    3.148128    2.863049    0.134741    0.097674    0.070144
   11.700000    2.886040    2.964252    2.901304   -0.078523    0.073893    0.018671
   11.800000    3.018486    3.056400    3.000062    0.062313    0.032393   -0.112894
   11.900000    2.782965    3.116398    2.970938    0.052745   -0.127762   -0.027037
   12.000000    2.964576    3.138469    2.841576   -0.001837   -0.087459   -0.144070
   12.500000    3.783094    3.204742    3.716404    0.307817    0.229420    0.768006
   13.000000    2.629857    2.563080    2.575387    0.054224   -0.109395   -0.091481
   13.500000    2.386095    2.153850    2.311002   -0.090163   -0.146987   -0.034591
   14.000000    1.773449    1.694672    1.647179    0.030499    0.023263   -0.036060
   14.500000    1.385567    1.372540    1.419254    0.049302    0.019690   -0.012037
   15.000000    1.211152    1.185851    1.204786   -0.025291   -0.020481    0.041322
   15.500000    0.994912    1.042374    1.067331    0.030562    0.024393    0.010740
   16.000000    0.856342    0.919800    0.892463    0.020150    0.041419    0.020355
   16.500000    1.282729    1.477854    1.423991   -0.038364    0.065864    0.028933
   17.000000    1.060347    1.279528    1.017259   -0.204520    0.049661    0.047886
   17.500000    1.072556    1.112663    1.104591    0.004705   -0.037445   -0.020013
   18.000000    0.746913    0.754926    0.776221   -0.042900   -0.007707    0.003155
   18.500000    0.726545    0.763339    0.759198    0.025882   -0.018299   -0.013921
   19.000000    0.660860    0.615403    0.658156    0.010620   -0.006184   -0.013247
   19.500000    0.591155    0.558941    0.578341   -0.008573   -0.005359   -0.007906
   20.000000    0.521172    0.507614    0.522340    0.026414   -0.005632   -0.012120
   20.500000    0.440885    0.484883    0.455873   -0.001304    0.001922   -0.001695
   21.000000    0.370286    0.377813    0.392738   -0.023455   -0.004859    0.006031
   21.500000    0.333126    0.331321    0.320185   -0.010628   -0.009491    0.009878
   22.000000    0.316258    0.318646    0.301373    0.008452    0.010043    0.007450
   22.500000    0.465468    0.413378    0.487743   -0.084188    0.031448   -0.025685
   23.000000    0.269437    0.256759    0.267115    0.015063    0.010741   -0.003662
   23.500000    0.221544    0.226739    0.223304   -0.000119    0.002760   -0.000314
   24.000000    0.184790    0.195676    0.196339   -0.001032   -0.002270    0.000178
```

Every transition under 30 eV was moved up by the 0.735 eV that brings the gap to HSE06's, with its dipole kept, and ε₁ was found again. That takes the mean static permittivity from 4.26 to 3.90, with principal values from 3.86 to 3.93.

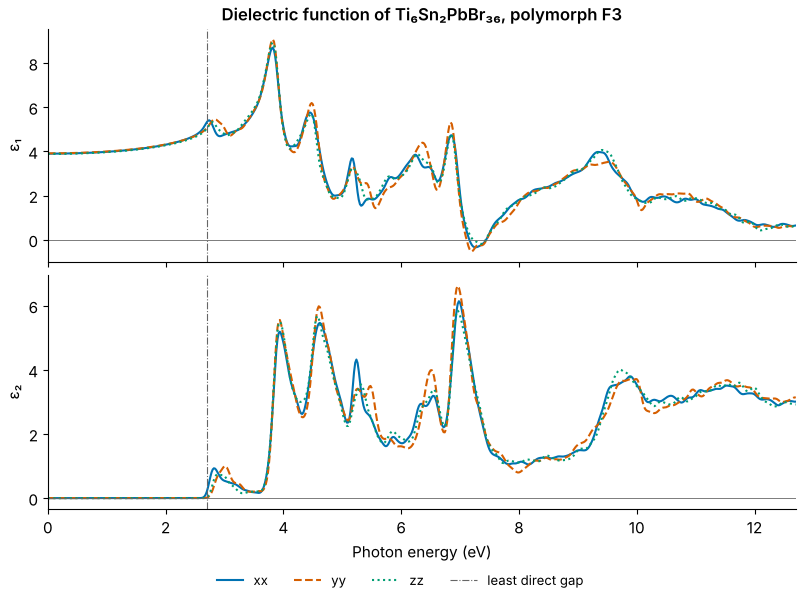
Ordering F3-55 (P1). The real (top) and imaginary (bottom) diagonal parts of the dielectric tensor from independent transitions in r²SCAN+rVV10, moved up by 0.73 eV to HSE06's gap, smoothed by 0.05 eV.

The table gives the tensor that results, in the axes above, each value as a mean over 0.02 eV. The complex index is n + ik = √ε, the absorption coefficient is α = 4πk/λ, and the reflectance face on is |(√ε − 1)/(√ε + 1)|². In the table n, k and α are those of the mean of the tensor's diagonal, and R is the mean over its three principal polarisations.

| Energy (eV) | ε₁ xx | ε₁ yy | ε₁ zz | ε₁ xy | ε₁ xz | ε₁ yz | ε₂ xx | ε₂ yy | ε₂ zz | ε₂ xy | ε₂ xz | ε₂ yz | n | k | α (1/µm) | R (%) |
| --- | --- | --- | --- | --- | --- | --- | --- | --- | --- | --- | --- | --- | --- | --- | --- | --- |
| 0.0 | 3.90 | 3.91 | 3.88 | -0.03 | 0.02 | 0.00 | 0.00 | 0.00 | 0.00 | 0.00 | 0.00 | 0.00 | 1.974 | 0.000 | 0.00 | 10.7 |
| 0.5 | 3.92 | 3.93 | 3.90 | -0.03 | 0.02 | 0.00 | 0.00 | 0.00 | 0.00 | 0.00 | 0.00 | 0.00 | 1.979 | 0.000 | 0.00 | 10.8 |
| 1.0 | 3.98 | 3.99 | 3.96 | -0.03 | 0.02 | 0.00 | 0.00 | 0.00 | 0.00 | 0.00 | 0.00 | 0.00 | 1.995 | 0.000 | 0.00 | 11.0 |
| 1.5 | 4.10 | 4.11 | 4.08 | -0.03 | 0.03 | 0.00 | 0.00 | 0.00 | 0.00 | 0.00 | 0.00 | 0.00 | 2.024 | 0.000 | 0.00 | 11.5 |
| 1.8 | 4.20 | 4.22 | 4.18 | -0.03 | 0.03 | 0.00 | 0.00 | 0.00 | 0.00 | 0.00 | 0.00 | 0.00 | 2.050 | 0.000 | 0.00 | 11.8 |
| 1.9 | 4.25 | 4.26 | 4.23 | -0.04 | 0.03 | 0.00 | 0.00 | 0.00 | 0.00 | 0.00 | 0.00 | 0.00 | 2.061 | 0.000 | 0.00 | 12.0 |
| 2.0 | 4.30 | 4.31 | 4.27 | -0.04 | 0.03 | 0.00 | 0.00 | 0.00 | 0.00 | 0.00 | 0.00 | 0.00 | 2.072 | 0.000 | 0.00 | 12.2 |
| 2.1 | 4.36 | 4.37 | 4.33 | -0.04 | 0.04 | 0.00 | 0.00 | 0.00 | 0.00 | 0.00 | 0.00 | 0.00 | 2.086 | 0.000 | 0.00 | 12.4 |
| 2.2 | 4.42 | 4.43 | 4.39 | -0.04 | 0.04 | 0.00 | 0.00 | 0.00 | 0.00 | 0.00 | 0.00 | 0.00 | 2.101 | 0.000 | 0.00 | 12.6 |
| 2.3 | 4.50 | 4.50 | 4.46 | -0.04 | 0.04 | 0.00 | 0.00 | 0.00 | 0.00 | 0.00 | 0.00 | 0.00 | 2.119 | 0.000 | 0.00 | 12.9 |
| 2.4 | 4.60 | 4.59 | 4.54 | -0.05 | 0.04 | 0.00 | 0.00 | 0.00 | 0.00 | 0.00 | 0.00 | 0.00 | 2.139 | 0.000 | 0.00 | 13.2 |
| 2.5 | 4.72 | 4.69 | 4.65 | -0.05 | 0.05 | 0.00 | 0.00 | 0.00 | 0.00 | 0.00 | 0.00 | 0.00 | 2.165 | 0.000 | 0.00 | 13.5 |
| 2.6 | 4.90 | 4.83 | 4.78 | -0.06 | 0.06 | 0.00 | 0.00 | 0.00 | 0.00 | 0.00 | 0.00 | 0.00 | 2.199 | 0.000 | 0.00 | 14.0 |
| 2.7 | 5.31 | 5.03 | 5.00 | -0.08 | 0.08 | -0.01 | 0.00 | 0.00 | 0.00 | 0.00 | 0.00 | 0.00 | 2.261 | 0.000 | 0.00 | 15.0 |
| 2.8 | 4.98 | 5.47 | 5.62 | -0.15 | 0.19 | -0.03 | 1.23 | 0.16 | 0.31 | -0.07 | 0.13 | -0.09 | 2.318 | 0.123 | 3.48 | 16.0 |
| 2.9 | 4.54 | 5.17 | 4.92 | -0.15 | -0.06 | 0.12 | 0.81 | 1.12 | 0.68 | -0.14 | 0.07 | 0.05 | 2.218 | 0.197 | 5.78 | 14.6 |
| 3.0 | 4.76 | 5.08 | 4.61 | -0.13 | -0.04 | -0.10 | 0.52 | 1.22 | 0.86 | -0.05 | 0.13 | 0.47 | 2.204 | 0.197 | 5.99 | 14.5 |
| 3.1 | 4.77 | 4.55 | 4.88 | -0.04 | 0.05 | -0.03 | 0.45 | 0.52 | 0.43 | -0.15 | 0.02 | -0.06 | 2.178 | 0.107 | 3.36 | 13.8 |
| 3.2 | 4.88 | 4.95 | 4.80 | -0.09 | -0.02 | 0.02 | 0.38 | 0.35 | 0.27 | -0.18 | -0.08 | -0.06 | 2.210 | 0.075 | 2.42 | 14.3 |
| 3.3 | 5.04 | 4.88 | 5.19 | 0.16 | 0.11 | -0.03 | 0.25 | 0.30 | 0.12 | -0.13 | 0.03 | -0.02 | 2.245 | 0.050 | 1.66 | 14.7 |
| 3.4 | 5.36 | 5.39 | 5.53 | 0.18 | 0.00 | 0.03 | 0.21 | 0.15 | 0.25 | -0.04 | 0.04 | 0.04 | 2.330 | 0.043 | 1.49 | 16.0 |
| 3.5 | 5.82 | 5.84 | 5.97 | 0.07 | 0.07 | 0.04 | 0.20 | 0.16 | 0.22 | 0.04 | 0.06 | -0.07 | 2.424 | 0.039 | 1.39 | 17.3 |
| 3.6 | 6.32 | 6.26 | 6.37 | 0.01 | 0.06 | -0.03 | 0.06 | 0.11 | 0.09 | 0.02 | -0.03 | 0.03 | 2.514 | 0.017 | 0.64 | 18.6 |
| 3.7 | 7.49 | 7.36 | 7.60 | -0.16 | 0.12 | -0.14 | 0.42 | 0.24 | 0.41 | 0.01 | 0.08 | -0.13 | 2.737 | 0.065 | 2.43 | 21.6 |
| 3.8 | 8.99 | 9.34 | 9.19 | -0.12 | 0.20 | 0.19 | 1.83 | 1.72 | 1.98 | -0.26 | -0.06 | -0.12 | 3.044 | 0.303 | 11.65 | 26.0 |
| 3.9 | 7.47 | 7.73 | 7.87 | 0.83 | 0.08 | 0.65 | 6.08 | 6.43 | 6.10 | -0.30 | 0.58 | -0.12 | 2.964 | 1.046 | 41.37 | 29.6 |
| 4.0 | 5.36 | 4.94 | 4.98 | 0.16 | -0.29 | -0.20 | 4.66 | 4.60 | 5.35 | 0.50 | 0.07 | -0.16 | 2.464 | 0.989 | 40.08 | 24.0 |
| 4.1 | 4.11 | 4.03 | 3.83 | 0.04 | -0.11 | -0.07 | 3.96 | 3.64 | 3.74 | 0.00 | -0.14 | 0.13 | 2.178 | 0.868 | 36.06 | 19.7 |
| 4.2 | 4.19 | 3.78 | 4.11 | 0.13 | 0.35 | 0.01 | 3.56 | 3.00 | 3.25 | -0.04 | -0.17 | -0.04 | 2.147 | 0.761 | 32.41 | 18.1 |
| 4.3 | 4.64 | 4.54 | 4.82 | -0.12 | -0.04 | -0.27 | 2.40 | 2.69 | 3.24 | 0.39 | 0.12 | 0.13 | 2.247 | 0.618 | 26.94 | 17.8 |
| 4.4 | 5.81 | 5.44 | 5.24 | -0.23 | -0.09 | -0.23 | 3.23 | 2.81 | 2.99 | 0.19 | -0.08 | -0.13 | 2.425 | 0.621 | 27.72 | 19.9 |
| 4.5 | 5.91 | 6.84 | 5.95 | -0.22 | 0.40 | 0.49 | 4.51 | 4.33 | 4.33 | -0.02 | 0.18 | 0.06 | 2.632 | 0.834 | 38.02 | 24.2 |
| 4.6 | 4.35 | 4.48 | 3.24 | -0.67 | 0.11 | -0.54 | 5.43 | 6.80 | 5.99 | -0.32 | 0.59 | 0.67 | 2.378 | 1.277 | 59.56 | 27.1 |
| 4.7 | 3.10 | 2.87 | 2.93 | 0.08 | -0.20 | -0.05 | 5.02 | 4.84 | 4.69 | -0.29 | 0.19 | -0.07 | 2.080 | 1.166 | 55.55 | 23.3 |
| 4.8 | 2.16 | 1.99 | 1.99 | -0.25 | 0.13 | -0.15 | 4.59 | 4.78 | 4.11 | 0.08 | -0.17 | 0.14 | 1.869 | 1.203 | 58.51 | 22.8 |
| 4.9 | 2.04 | 2.06 | 2.17 | -0.14 | 0.19 | -0.27 | 3.43 | 3.38 | 3.52 | -0.21 | 0.08 | -0.31 | 1.750 | 0.984 | 48.89 | 17.9 |
| 5.0 | 1.92 | 2.19 | 1.90 | 0.00 | 0.12 | 0.15 | 2.82 | 2.71 | 2.62 | -0.12 | 0.20 | -0.42 | 1.640 | 0.829 | 42.00 | 14.3 |
| 5.1 | 2.92 | 2.58 | 2.72 | 0.09 | -0.08 | 0.20 | 2.12 | 2.22 | 2.27 | -0.11 | 0.05 | -0.05 | 1.768 | 0.623 | 32.18 | 12.2 |
| 5.2 | 4.90 | 3.59 | 3.42 | 0.22 | -0.34 | 0.27 | 5.11 | 4.40 | 4.34 | -0.89 | -0.49 | -0.97 | 2.243 | 1.030 | 54.27 | 22.5 |
| 5.3 | 1.01 | 2.58 | 3.14 | 0.16 | -0.14 | 0.07 | 2.97 | 3.56 | 3.69 | 0.20 | -0.06 | -0.13 | 1.778 | 0.958 | 51.48 | 18.3 |
| 5.4 | 1.89 | 2.66 | 1.59 | 0.07 | -0.07 | 0.43 | 2.55 | 3.00 | 2.99 | 0.09 | 0.40 | 0.01 | 1.667 | 0.854 | 46.74 | 15.2 |
| 5.5 | 1.74 | 1.64 | 1.77 | -0.23 | -0.01 | -0.22 | 2.36 | 4.09 | 2.63 | -0.21 | 0.09 | 0.86 | 1.612 | 0.938 | 52.30 | 16.0 |
| 5.6 | 1.92 | 1.48 | 2.11 | 0.16 | -0.09 | -0.17 | 1.78 | 2.35 | 1.84 | -0.01 | -0.01 | 0.28 | 1.507 | 0.660 | 37.46 | 10.6 |
| 5.7 | 2.27 | 2.24 | 2.50 | 0.02 | 0.02 | -0.32 | 1.75 | 1.87 | 1.66 | -0.13 | -0.21 | 0.16 | 1.623 | 0.543 | 31.38 | 9.7 |
| 5.8 | 3.04 | 2.40 | 2.94 | 0.16 | 0.24 | -0.21 | 1.78 | 1.96 | 2.03 | -0.33 | 0.20 | -0.11 | 1.758 | 0.547 | 32.18 | 11.2 |
| 5.9 | 2.68 | 2.39 | 2.60 | 0.27 | -0.20 | 0.06 | 1.77 | 1.52 | 1.96 | -0.04 | 0.22 | -0.08 | 1.681 | 0.520 | 31.12 | 9.9 |
| 6.0 | 2.98 | 2.82 | 2.91 | 0.30 | -0.43 | 0.06 | 1.70 | 1.73 | 2.04 | -0.02 | 0.25 | 0.19 | 1.779 | 0.512 | 31.12 | 11.1 |
| 6.1 | 3.49 | 3.16 | 3.19 | 0.14 | -0.39 | -0.07 | 1.92 | 1.53 | 1.72 | 0.19 | -0.10 | 0.11 | 1.869 | 0.461 | 28.51 | 11.4 |
| 6.2 | 3.76 | 3.73 | 3.68 | 0.25 | -0.41 | -0.09 | 1.97 | 1.66 | 2.01 | 0.09 | -0.10 | -0.18 | 1.987 | 0.473 | 29.72 | 13.1 |
| 6.3 | 3.42 | 4.27 | 3.95 | 0.10 | -0.04 | 0.14 | 3.03 | 2.21 | 2.64 | 0.59 | -0.66 | -0.06 | 2.070 | 0.634 | 40.49 | 15.9 |
| 6.4 | 3.11 | 4.55 | 3.56 | -0.39 | 0.37 | 0.06 | 2.62 | 3.03 | 2.90 | 0.18 | -0.35 | -0.11 | 2.054 | 0.694 | 45.04 | 16.4 |
| 6.5 | 3.44 | 3.50 | 3.46 | -0.41 | 0.30 | -0.05 | 3.00 | 3.85 | 3.08 | -0.18 | 0.04 | 0.13 | 2.033 | 0.814 | 53.63 | 17.5 |
| 6.6 | 2.42 | 1.76 | 2.42 | 0.12 | -0.28 | -0.02 | 3.13 | 3.01 | 3.26 | -0.40 | 0.17 | 0.13 | 1.736 | 0.903 | 60.40 | 16.4 |
| 6.7 | 2.87 | 2.88 | 2.63 | 0.10 | -0.08 | -0.07 | 2.18 | 2.03 | 2.45 | 0.47 | -0.35 | -0.01 | 1.783 | 0.623 | 42.29 | 12.3 |
| 6.8 | 4.74 | 5.00 | 4.40 | -0.77 | 0.79 | 0.21 | 2.65 | 1.77 | 2.56 | 0.22 | 0.20 | -0.08 | 2.233 | 0.521 | 35.91 | 16.9 |
| 6.9 | 5.15 | 4.75 | 4.84 | -0.61 | 0.07 | 0.15 | 5.07 | 6.28 | 6.27 | -0.62 | 0.66 | 0.26 | 2.507 | 1.171 | 81.92 | 26.5 |
| 7.0 | 1.50 | 0.96 | 2.36 | -0.91 | 0.04 | -0.17 | 6.01 | 5.76 | 5.64 | -0.56 | 0.65 | -0.84 | 1.953 | 1.487 | 105.48 | 28.9 |
| 7.1 | 0.58 | 0.75 | 0.99 | 0.55 | -0.48 | 0.36 | 5.14 | 5.14 | 4.63 | -0.32 | 0.68 | 0.17 | 1.703 | 1.459 | 105.02 | 27.8 |
| 7.2 | -0.45 | -0.80 | -0.01 | 0.29 | -0.14 | -0.11 | 4.13 | 3.52 | 3.98 | 0.42 | -0.32 | 0.04 | 1.319 | 1.468 | 107.15 | 30.5 |
| 7.3 | -0.32 | 0.08 | 0.00 | 0.02 | 0.12 | -0.02 | 2.81 | 2.96 | 3.11 | 0.04 | 0.07 | -0.02 | 1.199 | 1.234 | 91.27 | 24.7 |
| 7.4 | -0.14 | -0.38 | -0.30 | 0.04 | -0.08 | -0.15 | 2.27 | 2.37 | 2.44 | 0.10 | 0.16 | 0.10 | 1.026 | 1.150 | 86.28 | 24.3 |
| 7.5 | 0.25 | 0.26 | 0.21 | -0.07 | -0.07 | -0.22 | 1.37 | 1.79 | 1.84 | 0.13 | -0.01 | -0.06 | 0.980 | 0.850 | 64.61 | 15.8 |
| 7.6 | 0.80 | 0.65 | 0.86 | -0.05 | -0.12 | -0.26 | 1.36 | 1.42 | 1.41 | -0.18 | 0.03 | -0.10 | 1.087 | 0.643 | 49.53 | 9.2 |
| 7.7 | 0.95 | 0.80 | 1.05 | 0.03 | 0.05 | -0.09 | 1.18 | 1.30 | 1.06 | -0.15 | 0.07 | -0.07 | 1.104 | 0.534 | 41.67 | 6.3 |
| 7.8 | 1.28 | 0.99 | 1.47 | 0.18 | 0.07 | 0.14 | 1.04 | 0.98 | 1.26 | -0.10 | -0.06 | 0.05 | 1.206 | 0.452 | 35.77 | 5.1 |
| 7.9 | 1.52 | 1.29 | 1.62 | 0.22 | -0.08 | 0.01 | 1.22 | 0.83 | 1.11 | 0.05 | 0.19 | 0.00 | 1.283 | 0.411 | 32.89 | 4.7 |
| 8.0 | 1.87 | 1.70 | 1.72 | 0.20 | -0.09 | 0.03 | 1.19 | 0.77 | 1.16 | 0.06 | 0.03 | -0.08 | 1.380 | 0.377 | 30.58 | 5.0 |
| 8.1 | 1.90 | 1.98 | 1.97 | 0.13 | -0.02 | 0.07 | 1.12 | 0.95 | 1.30 | -0.01 | 0.04 | -0.14 | 1.450 | 0.389 | 31.90 | 5.8 |
| 8.2 | 2.20 | 2.28 | 2.02 | 0.09 | -0.04 | 0.08 | 1.03 | 1.16 | 1.20 | 0.12 | 0.06 | 0.01 | 1.518 | 0.373 | 30.98 | 6.3 |
| 8.3 | 2.28 | 2.19 | 2.04 | -0.02 | -0.21 | -0.10 | 1.13 | 1.12 | 1.14 | 0.06 | -0.04 | 0.19 | 1.519 | 0.372 | 31.30 | 6.4 |
| 8.4 | 2.29 | 2.53 | 2.38 | -0.02 | -0.11 | -0.03 | 1.14 | 1.10 | 1.26 | -0.05 | -0.13 | 0.03 | 1.592 | 0.366 | 31.20 | 7.1 |
| 8.5 | 2.26 | 2.23 | 2.24 | 0.06 | 0.00 | -0.05 | 1.24 | 1.23 | 1.32 | 0.00 | 0.03 | -0.07 | 1.552 | 0.407 | 35.02 | 7.0 |
| 8.6 | 2.50 | 2.51 | 2.39 | 0.10 | -0.12 | -0.08 | 1.28 | 1.22 | 1.35 | -0.05 | 0.06 | -0.10 | 1.620 | 0.395 | 34.46 | 7.7 |
| 8.7 | 2.60 | 2.69 | 2.69 | 0.08 | -0.12 | -0.08 | 1.35 | 1.07 | 1.13 | 0.13 | -0.07 | -0.11 | 1.669 | 0.355 | 31.26 | 7.9 |
| 8.8 | 2.74 | 2.76 | 2.75 | 0.01 | 0.01 | 0.18 | 1.36 | 1.30 | 1.16 | 0.09 | -0.13 | -0.10 | 1.700 | 0.375 | 33.44 | 8.5 |
| 8.9 | 2.95 | 3.11 | 2.97 | 0.08 | 0.00 | 0.17 | 1.32 | 1.37 | 1.24 | 0.04 | -0.12 | 0.04 | 1.774 | 0.369 | 33.30 | 9.4 |
| 9.0 | 3.05 | 3.19 | 3.20 | 0.03 | 0.01 | 0.12 | 1.50 | 1.62 | 1.55 | 0.10 | -0.01 | 0.19 | 1.825 | 0.427 | 38.98 | 10.6 |
| 9.1 | 3.19 | 3.18 | 3.17 | -0.04 | -0.08 | -0.10 | 1.45 | 1.75 | 1.59 | 0.07 | -0.06 | 0.22 | 1.836 | 0.435 | 40.15 | 10.8 |
| 9.2 | 3.64 | 3.52 | 3.63 | -0.15 | -0.09 | -0.17 | 1.57 | 1.95 | 1.63 | -0.02 | -0.09 | 0.05 | 1.946 | 0.441 | 41.12 | 12.3 |
| 9.3 | 3.93 | 3.31 | 3.79 | 0.12 | -0.05 | -0.22 | 1.89 | 2.11 | 1.69 | -0.14 | -0.12 | -0.09 | 1.977 | 0.480 | 45.27 | 13.1 |
| 9.4 | 3.91 | 3.52 | 4.24 | 0.20 | 0.10 | -0.23 | 2.41 | 2.29 | 2.32 | 0.05 | -0.07 | -0.07 | 2.053 | 0.571 | 54.36 | 14.9 |
| 9.5 | 3.86 | 3.48 | 3.93 | 0.10 | -0.06 | -0.22 | 3.32 | 2.59 | 2.97 | 0.26 | -0.13 | -0.07 | 2.066 | 0.716 | 68.92 | 16.6 |
| 9.6 | 3.35 | 3.56 | 3.57 | -0.33 | 0.37 | 0.18 | 3.40 | 3.35 | 3.95 | 0.25 | -0.28 | -0.50 | 2.060 | 0.866 | 84.22 | 18.7 |
| 9.7 | 2.87 | 3.11 | 3.14 | 0.10 | 0.57 | 0.27 | 3.39 | 3.65 | 4.12 | -0.14 | 0.20 | 0.07 | 1.980 | 0.939 | 92.33 | 18.9 |
| 9.8 | 2.65 | 2.69 | 2.68 | -0.05 | -0.09 | -0.03 | 3.48 | 3.54 | 4.04 | 0.02 | 0.14 | -0.04 | 1.901 | 0.970 | 96.32 | 18.7 |
| 9.9 | 2.25 | 2.33 | 1.99 | -0.06 | -0.07 | 0.12 | 3.98 | 3.80 | 3.58 | 0.05 | -0.03 | 0.11 | 1.812 | 1.045 | 104.81 | 19.5 |
| 10.0 | 1.99 | 2.41 | 1.88 | 0.05 | 0.10 | -0.19 | 3.48 | 3.92 | 3.45 | -0.05 | -0.01 | -0.09 | 1.770 | 1.021 | 103.46 | 18.8 |
| 10.1 | 1.73 | 1.27 | 1.71 | 0.04 | 0.16 | -0.05 | 3.46 | 2.72 | 3.61 | 0.07 | 0.38 | -0.11 | 1.612 | 1.013 | 103.67 | 17.8 |
| 10.2 | 1.97 | 1.80 | 1.67 | 0.08 | -0.15 | -0.11 | 2.92 | 2.72 | 3.18 | 0.07 | 0.16 | -0.24 | 1.622 | 0.906 | 93.63 | 15.7 |
| 10.3 | 1.93 | 1.94 | 1.94 | 0.06 | -0.01 | 0.04 | 3.15 | 2.59 | 2.69 | 0.14 | -0.09 | -0.18 | 1.635 | 0.859 | 89.67 | 14.8 |
| 10.4 | 1.92 | 2.19 | 1.79 | -0.13 | 0.01 | -0.08 | 3.04 | 2.89 | 3.25 | 0.14 | 0.01 | -0.15 | 1.674 | 0.914 | 96.35 | 16.2 |
| 10.5 | 1.96 | 2.10 | 1.81 | 0.03 | 0.02 | 0.12 | 3.17 | 2.68 | 3.08 | 0.01 | -0.05 | -0.16 | 1.661 | 0.896 | 95.37 | 15.8 |
| 10.6 | 1.72 | 1.88 | 1.90 | 0.05 | 0.01 | 0.22 | 3.25 | 2.82 | 3.00 | 0.21 | -0.10 | 0.00 | 1.639 | 0.923 | 99.12 | 16.1 |
| 10.7 | 1.66 | 2.09 | 2.09 | -0.08 | 0.10 | 0.05 | 3.01 | 2.96 | 3.15 | 0.11 | 0.01 | -0.16 | 1.667 | 0.912 | 98.90 | 16.1 |
| 10.8 | 1.96 | 2.08 | 1.64 | -0.07 | -0.13 | 0.11 | 2.95 | 3.16 | 3.08 | -0.03 | 0.07 | -0.13 | 1.658 | 0.924 | 101.14 | 16.3 |
| 10.9 | 1.73 | 2.32 | 1.95 | -0.05 | 0.04 | 0.29 | 3.24 | 3.38 | 3.01 | -0.07 | 0.11 | 0.20 | 1.700 | 0.944 | 104.32 | 16.9 |
| 11.0 | 1.93 | 1.63 | 1.89 | -0.03 | -0.08 | 0.07 | 3.22 | 3.25 | 3.00 | 0.16 | -0.13 | -0.02 | 1.652 | 0.956 | 106.56 | 16.9 |
| 11.1 | 1.47 | 1.67 | 1.76 | -0.03 | 0.01 | 0.26 | 3.46 | 3.07 | 3.29 | 0.11 | 0.02 | -0.05 | 1.627 | 1.007 | 113.24 | 17.8 |
| 11.2 | 1.55 | 1.98 | 1.60 | -0.11 | 0.03 | 0.07 | 3.27 | 3.35 | 3.14 | -0.03 | -0.08 | -0.06 | 1.642 | 0.991 | 112.51 | 17.6 |
| 11.3 | 1.50 | 1.74 | 1.70 | -0.06 | 0.08 | 0.11 | 3.41 | 3.49 | 3.37 | -0.05 | -0.05 | 0.04 | 1.651 | 1.038 | 118.89 | 18.5 |
| 11.4 | 1.23 | 1.43 | 1.29 | 0.02 | -0.04 | 0.02 | 3.42 | 3.73 | 3.55 | -0.13 | 0.08 | -0.14 | 1.601 | 1.115 | 128.79 | 20.0 |
| 11.5 | 1.32 | 1.42 | 1.50 | 0.12 | -0.02 | 0.14 | 3.62 | 3.77 | 3.44 | -0.03 | -0.07 | 0.09 | 1.626 | 1.110 | 129.40 | 20.0 |
| 11.6 | 1.15 | 1.06 | 1.05 | 0.05 | 0.06 | 0.11 | 3.52 | 3.73 | 3.43 | -0.04 | -0.14 | 0.24 | 1.550 | 1.148 | 134.98 | 20.7 |
| 11.7 | 0.81 | 1.02 | 1.19 | 0.00 | -0.04 | 0.16 | 3.33 | 3.39 | 3.50 | 0.00 | 0.04 | 0.19 | 1.510 | 1.129 | 133.85 | 20.3 |
| 11.8 | 0.97 | 0.94 | 0.68 | 0.01 | -0.01 | 0.04 | 3.16 | 3.63 | 3.58 | -0.03 | 0.06 | 0.22 | 1.487 | 1.162 | 138.99 | 21.0 |
| 11.9 | 0.81 | 0.88 | 0.83 | 0.04 | -0.13 | 0.02 | 3.27 | 3.56 | 3.38 | 0.16 | -0.05 | 0.26 | 1.474 | 1.154 | 139.14 | 20.9 |
| 12.0 | 0.69 | 0.47 | 0.65 | -0.02 | 0.06 | -0.13 | 3.34 | 3.31 | 3.67 | 0.09 | -0.24 | 0.25 | 1.431 | 1.202 | 146.21 | 22.1 |
| 12.1 | 0.70 | 0.65 | 0.39 | -0.07 | 0.10 | -0.14 | 3.01 | 3.12 | 3.16 | 0.15 | 0.17 | 0.13 | 1.366 | 1.134 | 139.10 | 20.6 |
| 12.2 | 0.69 | 0.58 | 0.52 | -0.05 | -0.04 | -0.11 | 3.17 | 3.08 | 3.02 | -0.01 | -0.05 | 0.09 | 1.368 | 1.129 | 139.59 | 20.5 |
| 12.3 | 0.58 | 0.56 | 0.50 | 0.01 | 0.07 | 0.02 | 3.06 | 3.07 | 2.84 | 0.05 | 0.06 | 0.06 | 1.339 | 1.117 | 139.20 | 20.3 |
| 12.4 | 0.62 | 0.41 | 0.65 | -0.11 | 0.12 | -0.10 | 2.80 | 3.11 | 2.85 | -0.03 | -0.06 | 0.05 | 1.330 | 1.098 | 138.03 | 19.8 |
| 12.5 | 0.67 | 0.71 | 0.63 | 0.00 | -0.08 | -0.05 | 3.02 | 3.17 | 3.14 | 0.00 | 0.01 | 0.16 | 1.387 | 1.122 | 142.12 | 20.2 |
| 12.6 | 0.58 | 0.71 | 0.68 | 0.00 | 0.12 | -0.18 | 3.05 | 2.99 | 2.90 | 0.07 | 0.03 | 0.11 | 1.362 | 1.094 | 139.74 | 19.7 |
| 12.7 | 0.67 | 0.61 | 0.68 | -0.05 | -0.09 | -0.05 | 3.02 | 3.17 | 2.92 | -0.04 | 0.03 | 0.06 | 1.371 | 1.109 | 142.69 | 19.9 |
| 13.0 | 0.31 | 0.22 | 0.20 | 0.15 | -0.08 | -0.11 | 3.20 | 3.19 | 3.13 | -0.05 | -0.01 | 0.00 | 1.309 | 1.212 | 159.70 | 23.1 |
| 13.5 | -0.11 | -0.22 | -0.26 | 0.13 | -0.03 | -0.05 | 2.72 | 2.68 | 2.88 | 0.04 | -0.11 | -0.07 | 1.134 | 1.217 | 166.58 | 24.9 |
| 14.0 | -0.61 | -0.53 | -0.74 | -0.09 | 0.10 | 0.00 | 2.97 | 2.44 | 2.80 | 0.02 | 0.31 | -0.02 | 1.045 | 1.311 | 185.97 | 29.3 |
| 14.5 | -0.78 | -0.66 | -0.65 | -0.02 | 0.05 | 0.07 | 1.83 | 1.89 | 1.97 | -0.03 | -0.07 | 0.02 | 0.814 | 1.165 | 171.21 | 30.0 |
| 15.0 | -0.59 | -0.48 | -0.48 | 0.03 | -0.04 | 0.05 | 1.53 | 1.41 | 1.51 | -0.03 | 0.07 | -0.08 | 0.726 | 1.021 | 155.29 | 27.8 |
| 15.5 | -0.38 | -0.35 | -0.44 | -0.05 | 0.03 | 0.06 | 1.28 | 1.38 | 1.39 | 0.01 | 0.02 | 0.02 | 0.714 | 0.947 | 148.77 | 25.6 |
| 16.0 | -0.09 | -0.16 | -0.09 | 0.02 | -0.04 | 0.02 | 1.32 | 1.18 | 1.37 | 0.06 | -0.05 | -0.08 | 0.769 | 0.840 | 136.14 | 19.9 |
| 16.5 | -0.18 | -0.16 | -0.16 | 0.01 | -0.02 | 0.04 | 0.83 | 0.91 | 0.86 | 0.01 | -0.04 | 0.02 | 0.599 | 0.724 | 121.08 | 22.3 |
| 17.0 | 0.09 | 0.13 | 0.10 | 0.02 | 0.00 | -0.01 | 0.91 | 0.96 | 0.88 | 0.02 | 0.01 | 0.05 | 0.716 | 0.638 | 109.91 | 14.6 |
| 17.5 | -0.15 | -0.21 | -0.17 | 0.02 | -0.01 | -0.02 | 0.86 | 0.86 | 0.88 | 0.00 | -0.01 | 0.04 | 0.595 | 0.727 | 128.98 | 22.5 |
| 18.0 | 0.04 | 0.01 | 0.07 | -0.01 | 0.00 | -0.01 | 0.88 | 0.95 | 0.93 | -0.01 | 0.01 | 0.04 | 0.693 | 0.664 | 121.06 | 16.2 |
| 18.5 | -0.02 | -0.06 | -0.06 | -0.01 | -0.01 | -0.03 | 0.80 | 0.73 | 0.81 | 0.00 | 0.00 | -0.01 | 0.605 | 0.643 | 120.57 | 19.1 |
| 19.0 | 0.06 | 0.03 | 0.03 | 0.01 | -0.01 | -0.02 | 0.74 | 0.76 | 0.78 | 0.00 | 0.00 | -0.04 | 0.632 | 0.601 | 115.68 | 16.5 |
| 19.5 | 0.00 | -0.02 | -0.02 | 0.00 | -0.01 | 0.01 | 0.66 | 0.68 | 0.70 | 0.01 | -0.01 | -0.02 | 0.578 | 0.589 | 116.39 | 18.5 |
| 20.0 | 0.04 | 0.03 | 0.00 | -0.01 | 0.02 | 0.01 | 0.63 | 0.58 | 0.61 | 0.00 | -0.02 | -0.01 | 0.564 | 0.539 | 109.30 | 17.6 |
| 20.5 | 0.03 | 0.04 | 0.07 | -0.02 | 0.01 | 0.02 | 0.54 | 0.53 | 0.52 | 0.02 | -0.02 | 0.01 | 0.539 | 0.493 | 102.37 | 17.4 |
| 21.0 | 0.06 | 0.08 | 0.06 | -0.02 | 0.01 | -0.02 | 0.49 | 0.45 | 0.50 | -0.01 | -0.02 | 0.01 | 0.525 | 0.458 | 97.41 | 17.2 |
| 21.5 | 0.09 | 0.12 | 0.09 | 0.00 | 0.01 | 0.00 | 0.41 | 0.42 | 0.41 | -0.01 | 0.01 | 0.00 | 0.513 | 0.404 | 88.02 | 16.4 |
| 22.0 | 0.15 | 0.15 | 0.13 | -0.01 | 0.01 | 0.00 | 0.35 | 0.36 | 0.35 | -0.02 | 0.00 | -0.01 | 0.513 | 0.345 | 76.88 | 14.8 |
| 22.5 | 0.21 | 0.20 | 0.20 | 0.00 | -0.01 | 0.01 | 0.31 | 0.32 | 0.31 | -0.01 | 0.01 | 0.00 | 0.536 | 0.294 | 67.15 | 12.3 |
| 23.0 | 0.26 | 0.25 | 0.26 | 0.01 | 0.00 | 0.00 | 0.29 | 0.29 | 0.28 | 0.00 | 0.00 | 0.01 | 0.567 | 0.251 | 58.48 | 10.0 |
| 23.5 | 0.24 | 0.26 | 0.27 | 0.02 | 0.01 | 0.02 | 0.32 | 0.32 | 0.28 | 0.02 | 0.00 | -0.01 | 0.572 | 0.267 | 63.71 | 10.0 |
| 24.0 | 0.27 | 0.27 | 0.27 | 0.00 | 0.00 | -0.01 | 0.23 | 0.25 | 0.24 | 0.00 | 0.00 | 0.01 | 0.561 | 0.214 | 52.17 | 9.6 |
| 24.5 | 0.30 | 0.29 | 0.29 | 0.00 | 0.00 | 0.00 | 0.21 | 0.22 | 0.22 | 0.00 | 0.00 | 0.00 | 0.574 | 0.187 | 46.56 | 8.6 |
| 25.0 | 0.33 | 0.32 | 0.33 | 0.00 | 0.00 | 0.00 | 0.18 | 0.19 | 0.18 | 0.00 | 0.00 | 0.00 | 0.592 | 0.154 | 39.09 | 7.4 |

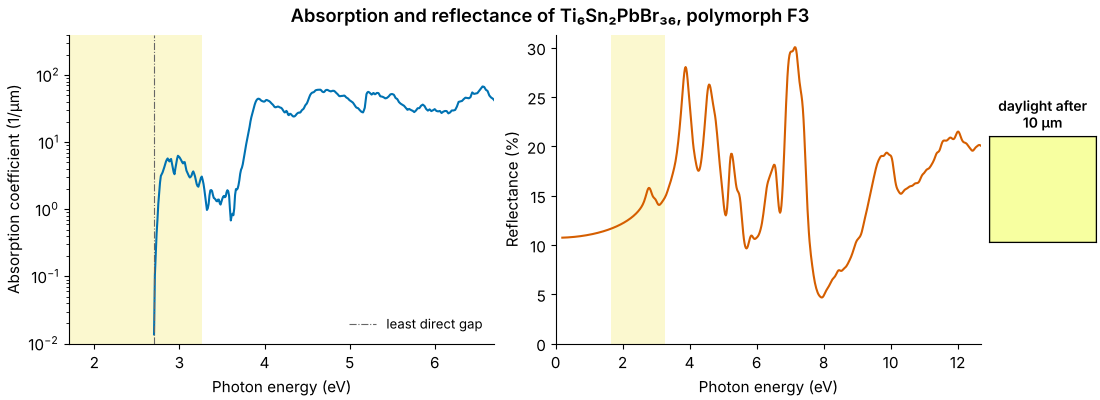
Ordering F3-55 (P1). The absorption coefficient of the mean permittivity (left), and the reflectance face on as a mean over polarisations, smoothed by 0.05 eV (middle), moved up by 0.73 eV to HSE06's gap. Yellow marks the visible range. The square is the colour of daylight after 10 µm of the crystal, with no loss to reflection.

Daylight that has passed 10 µm of the crystal has the CIELAB coordinates L* 100, a* -20, b* 47, which is yellow-green. With no shift it has L* 26, a* 71, b* 45, which is dark red. Daylight and the eye are the CIE's standards, D65 and the observer of 1931.

These are the most prominent peaks of the mean ε₂ between bands below 13 eV, after smoothing by 0.1 eV. The shares are those of the transitions within 0.25 eV of each, by the shells on which they start and end.

| Energy (eV) | ε₂ | Largest shares |
| --- | --- | --- |
| 3.98 | 4.67 | Br p → Ti d 71% and Br p → Br p 20% |
| 4.62 | 5.18 | Br p → Ti d 65% and Br p → Br p 23% |
| 5.28 | 3.29 | Br p → Ti d 49% and Br p → Br p 27% |
| 7.00 | 5.49 | Br p → Ti d 36% and Br p → Br p 24% |
| 9.82 | 3.73 | Br p → Br p 24%, Br p → Br d 20% and Br p → Br s 16% |
| 11.54 | 3.53 | Br p → Br d 35%, Br p → Br p 24% and Br p → Ti d 9% |

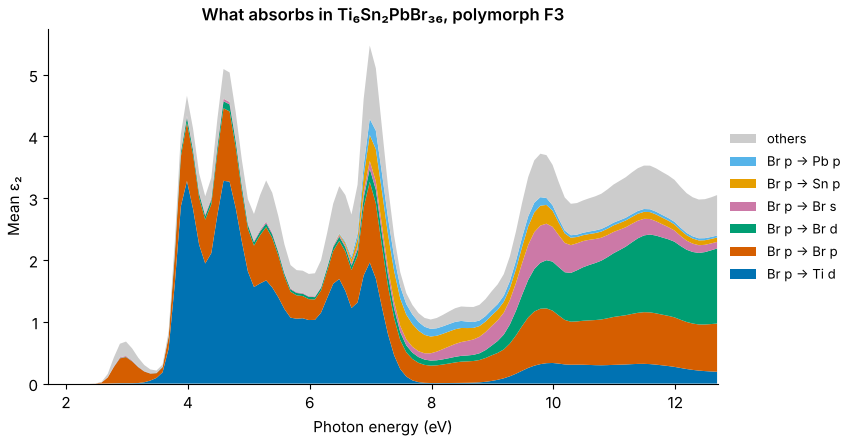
Ordering F3-55 (P1). The mean ε₂, moved up by 0.73 eV to HSE06's gap, smoothed by 0.1 eV and split by the shells on which its transitions start and end. The shares are those at the coarser mesh's points, by the states' weights in the atoms' spheres.

#### Energy loss and films

A fast electron loses energy in proportion to −Im(1/ε), which peaks at a plasmon, where ε₁ passes through zero. A peak at which ε₁ stays far from zero comes from transitions between bands, and the main plasmon can lie above the range shown. Local fields, which are left out, move such peaks, and transitions above 30 eV count here only by their static part.

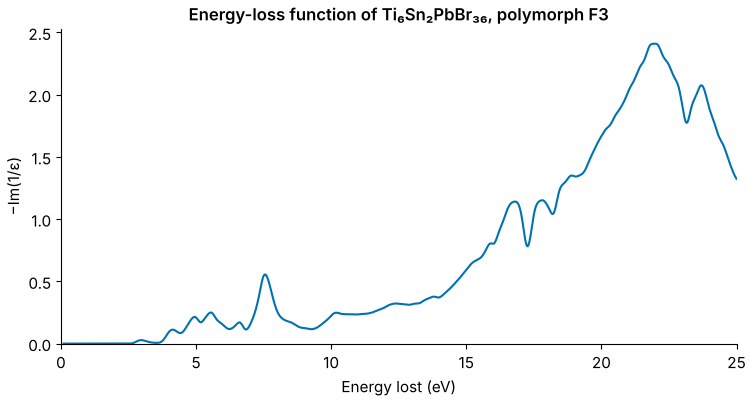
Ordering F3-55 (P1). The loss function of the mean permittivity, as fast electrons would see it at small angles, moved up by 0.73 eV to HSE06's gap, smoothed by 0.1 eV.

| Peak (eV) | −Im(1/ε) | ε₁ there | ε₂ there |
| --- | --- | --- | --- |
| 7.56 | 0.56 | 0.60 | 1.41 |
| 16.80 | 1.14 | -0.02 | 0.87 |
| 22.00 | 2.41 | 0.14 | 0.35 |
| 23.70 | 2.08 | 0.23 | 0.28 |

A free-standing film of thickness d passes the share |(1 − r²) e^(iδ) / (1 − r² e^(2iδ))|² of the light, with r = (√ε − 1)/(√ε + 1) and δ = 2π √ε d/λ. The table gives it in %, for the mean permittivity.

| Wavelength (nm) | 50 nm | 200 nm | 1000 nm |
| --- | --- | --- | --- |
| 193 | 6.9 | 0.0 | 0.0 |
| 248 | 11.5 | 0.0 | 0.0 |
| 355 | 55.7 | 50.1 | 17.5 |
| 405 | 47.7 | 28.0 | 0.4 |
| 486 | 58.1 | 78.9 | 99.5 |
| 589 | 65.8 | 62.4 | 95.7 |
| 656 | 69.9 | 75.7 | 73.3 |
| 1064 | 85.1 | 78.3 | 79.5 |
| 1550 | 92.2 | 64.5 | 65.4 |
| 2500 | 96.8 | 72.4 | 66.4 |

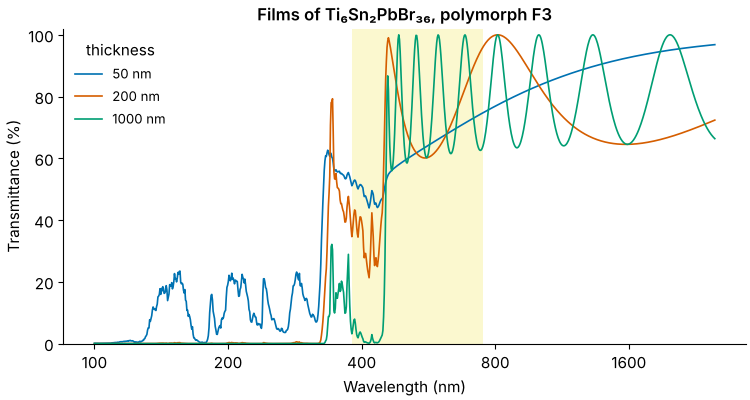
Ordering F3-55 (P1). The transmittance of free-standing films of fine grains, with their interference fringes, moved up by 0.73 eV to HSE06's gap. Yellow marks the visible range.

#### Refractive index

Under the gap the principal indices are the roots of the tensor's eigenvalues, and the birefringence is the greatest less the least. The lattice's part, which lowers the index in the infrared, is left out.

| Wavelength (nm) | Least | Middle | Greatest | Mean | Birefringence |
| --- | --- | --- | --- | --- | --- |
| 486 | 2.162 | 2.177 | 2.203 | 2.181 | 0.041 |
| 589 | 2.073 | 2.086 | 2.100 | 2.087 | 0.027 |
| 656 | 2.047 | 2.059 | 2.072 | 2.059 | 0.025 |
| 1064 | 1.992 | 2.003 | 2.013 | 2.003 | 0.020 |
| 1550 | 1.977 | 1.987 | 1.996 | 1.987 | 0.019 |
| 2500 | 1.969 | 1.979 | 1.988 | 1.979 | 0.019 |
| 5000 | 1.966 | 1.975 | 1.984 | 1.975 | 0.019 |

The Abbe number is (n₅₈₉ − 1)/(n₄₈₆ − n₆₅₆) = 1.0866/0.12123 = 9. Infrared phonons and excitons, which are missing, would both lower it.

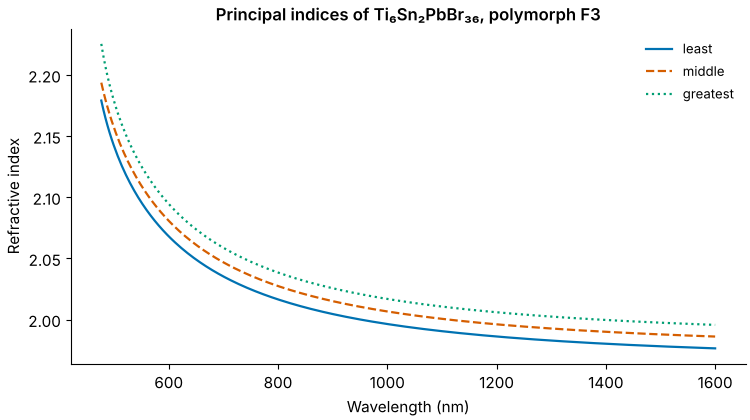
Ordering F3-55 (P1). The three principal refractive indices where the crystal doesn't absorb by direct transitions, moved up by 0.73 eV to HSE06's gap. The lattice's part is left out.

Up to 2.03 eV the mean permittivity fits Sellmeier's form n² = 2.5106 + 1.3857 λ²/(λ² − 0.08580), with λ in µm, and misses by 2.5e-04 as a root mean square. From it come the group index, n − λ dn/dλ, and the dispersion of the group velocity, λ³/(2πc²) d²n/dλ². The lattice's part, which turns the dispersion negative in the infrared, is left out.

| Wavelength (nm) | Index | Group index | Dispersion (fs²/mm) |
| --- | --- | --- | --- |
| 656 | 2.059 | 2.269 | 947 |
| 1064 | 2.002 | 2.064 | 381 |
| 1550 | 1.987 | 2.014 | 230 |
| 2500 | 1.979 | 1.989 | 133 |

#### Excitons

The gap is indirect, so this is the exciton between the two band edges, and not the one that light makes directly. The band structure's run gave the edges' curvatures along x, y and z, as inverse masses in units of the free electron's: 0.436, 0.273, 0.583 for holes and 0.084, 0.220, 0.105 for electrons. Their means are 0.431 and 0.136, so the reduced mass is μ = 1/(0.431 + 0.136) = 1.764. With the electronic permittivity ε = 3.90, the hydrogen model binds an exciton by 13.606 eV × μ/ε² = 1581 meV, at a radius of 0.529 Å × ε/μ = 1.2 Å. That radius is under 8 Å, the least at which the model is trusted here, so the number only says that the exciton is tightly bound.

#### As a solar absorber

A film of thickness d with a mirror behind it absorbs the share 1 − exp(−2αd) of each energy in the standard spectrum AM1.5G (ASTM G173, 1000 W/m²), which gives its short-circuit current J. Its dark current is taken as the emission of a perfect absorber with its gap of 2.6925 eV, without spin–orbit coupling, at 300 K: J₀ = 2πq (kT)³ (x² + 2x + 2) exp(−x)/(h³c²) = 1.77e-39 mA/cm², with q the electron's charge and x the gap over kT. So a weak edge lowers the current, and isn't allowed to raise the open-circuit voltage, V = kT ln(J/J₀ + 1)/q. The efficiency is the greatest power on the diode's curve, J × V × the fill factor, over the sunlight's. All the sunlight above the gap would give 4.1 mA/cm² and 9.0%, which is Shockley and Queisser's limit. Defects, reflection and transport are left out.

| Thickness (nm) | J (mA/cm²) | Share of the light above the gap (%) | V (V) | Fill factor | Efficiency (%) |
| --- | --- | --- | --- | --- | --- |
| 50 | 1.11 | 27 | 2.309 | 0.939 | 2.4 |
| 100 | 1.81 | 44 | 2.322 | 0.939 | 3.9 |
| 200 | 2.61 | 64 | 2.332 | 0.940 | 5.7 |
| 500 | 3.39 | 83 | 2.338 | 0.940 | 7.5 |
| 1000 | 3.67 | 90 | 2.340 | 0.940 | 8.1 |
| 2000 | 3.81 | 93 | 2.341 | 0.940 | 8.4 |
| 5000 | 3.90 | 96 | 2.342 | 0.940 | 8.6 |

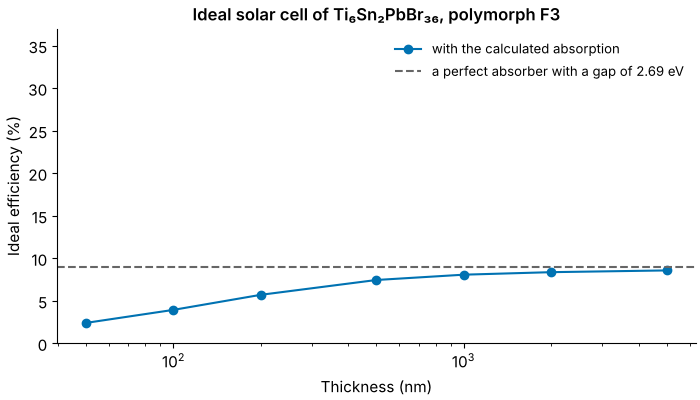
Ordering F3-55 (P1). An ideal solar cell's efficiency against the film's thickness, with two passes of the light and a perfect absorber's dark current.

#### Error bars

Each value was found again from the coarser mesh's spectrum, and with the gap raised by its own error bar. Its error bar is the root of the sum of the two changes' squares. That covers the sampling of the Brillouin zone alone, and not along a₂ and a₃, where both meshes have the same count. The last column has each value with r²SCAN+rVV10's own gap, and so shows how much it hangs on the functional. Neither covers excitons, local fields or the lattice's motion.

|  | Finer mesh | Coarser mesh | Gap raised by its error bar | ± | With no shift |
| --- | --- | --- | --- | --- | --- |
| Mean electronic permittivity after the shift | 3.896 | 3.873 | 3.883 | 0.026 | 4.262 |
| Least principal permittivity | 3.859 | 3.837 | 3.847 | 0.026 | 4.217 |
| Greatest principal permittivity | 3.932 | 3.910 | 3.920 | 0.026 | 4.307 |
| Mean index at 589 nm | 2.0866 | 2.0803 | 2.0808 | 0.0085 | – |
| Birefringence at 589 nm without local fields | 0.0270 | 0.0277 | 0.0266 | 0.0008 | – |
| Abbe number | 9.0 | 8.9 | 9.4 | 0.4 | – |
| Energy at which absorption first reaches 1 per µm (eV) | 2.748 | 2.746 | 2.780 | 0.032 | 2.022 |
| Absorption 0.5 eV above the least direct gap (1/µm) | 2.40 | 2.08 | 2.45 | 0.33 | 1.81 |
| Absorption 1 eV above the least direct gap (1/µm) | 2.54 | 2.31 | 2.75 | 0.31 | 2.04 |
| Ideal solar efficiency of a 500 nm film (%) | 7.45 | 7.55 | 6.99 | 0.47 | 19.17 |
| Ideal solar efficiency of a 2 µm film (%) | 8.37 | 8.46 | 7.87 | 0.51 | 22.47 |
| Solar limit of a perfect absorber with the same gap (%) | 8.96 | 8.96 | 8.43 | 0.53 | 23.74 |
| Reflectance at 589 nm (%) | 12.39 | 12.30 | 12.31 | 0.13 | 16.33 |

The error bar of HSE06's gaps is the 0.0293 eV between its two meshes, and covers the mesh alone.

### Means over the orderings

The weights are scaled to add to one: 0.460, 0.337 and 0.203. The spread is the weighted standard deviation, and the error bar is the weighted mean of the orderings' own.

|  | F3-28 (P1) | F3-1 (P1) | F3-55 (P1) | Weighted mean | Spread |
| --- | --- | --- | --- | --- | --- |
| Gap in r²SCAN+rVV10 (eV) | 1.90 | 1.92 | 1.96 | 1.92 | 0.02 |
| Least direct gap in r²SCAN+rVV10 (eV) | 1.91 | 1.94 | 1.97 | 1.93 | 0.02 |
| Gap in HSE06 (eV) | 2.63 | 2.65 | 2.69 | 2.65 ± 0.03 | 0.02 |
| Least direct gap after the shift (eV) | 2.64 | 2.67 | 2.70 | 2.66 ± 0.03 | 0.02 |
| Change of the gap by spin–orbit coupling (eV) | -0.03 | -0.03 | -0.04 | -0.03 | 0.00 |
| Gap in HSE06 with r²SCAN's spin–orbit change (eV) | 2.59 | 2.62 | 2.65 | 2.62 ± 0.03 | 0.02 |
| Mean electronic permittivity after the shift | 3.91 | 3.91 | 3.90 | 3.91 ± 0.03 | 0.01 |
| Most that the missing bands could add to it, by the sum rule | 0.08 | 0.08 | 0.08 | 0.08 | 0.00 |
| Least principal permittivity | 3.87 | 3.87 | 3.86 | 3.87 ± 0.03 | 0.00 |
| Greatest principal permittivity | 3.95 | 3.96 | 3.93 | 3.95 ± 0.03 | 0.01 |
| Mean permittivity with no shift | 4.27 | 4.28 | 4.26 | 4.27 | 0.01 |
| Mean index at 589 nm | 2.090 | 2.094 | 2.087 | 2.091 ± 0.010 | 0.003 |
| Birefringence at 589 nm without local fields | 0.026 | 0.032 | 0.027 | 0.028 ± 0.001 | 0.003 |
| Energy at which absorption first reaches 1 per µm (eV) | 2.71 | 2.74 | 2.75 | 2.73 ± 0.03 | 0.01 |
| Absorption 0.5 eV above the least direct gap (1/µm) | 3.1 | 4.7 | 2.4 | 3.5 ± 0.4 | 0.9 |
| Absorption 1 eV above the least direct gap (1/µm) | 1.8 | 2.6 | 2.5 | 2.2 ± 0.6 | 0.4 |
| Exciton's radius in the hydrogen model (Å) | 1.4 | 1.4 | 1.2 | 1.4 | 0.1 |
| Ideal solar efficiency of a 500 nm film (%) | 8.1 | 7.8 | 7.5 | 7.9 ± 0.5 | 0.2 |
| Ideal solar efficiency of a 2 µm film (%) | 9.2 | 8.7 | 8.4 | 8.9 ± 0.5 | 0.3 |
| Solar limit of a perfect absorber with the same gap (%) | 10.1 | 9.7 | 9.0 | 9.7 ± 0.5 | 0.4 |
| Reflectance at 589 nm (%) | 12.4 | 12.5 | 12.4 | 12.5 ± 0.1 | 0.0 |

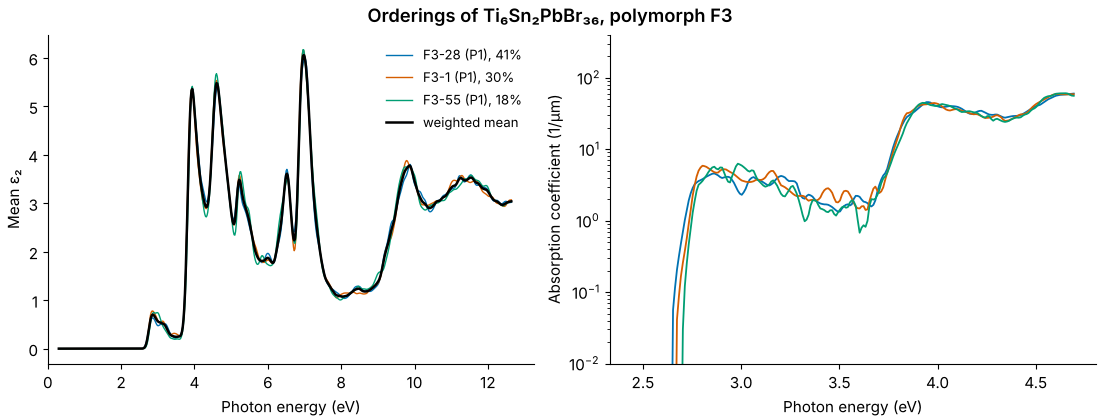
The mean ε₂ of each ordering, with the weight that it stands for at 300 K, and their weighted mean, smoothed by 0.05 eV (left), and each one's absorption near its edge (right). Any shift is each ordering's own.

### Limits

The shift rests on HSE06. Another hybrid can give another gap, which the error bars don't cover.

The exciton's radius is too small for the hydrogen model, so its binding is only a rough size.

Local fields differ between the axes, so they can change the birefringence by far more than its error bar here. A self-consistent response to a field includes them, and this spectrum doesn't.



Further known sources of error: the limited number of empty bands.

## Carrier masses

The bands are VASP's, in r²SCAN, with a Hubbard U where the polymorph has one.

### Carrier masses of Ti6Sn2PbBr36 (F3)

The values are means over the orderings F3-1 (30%) and F3-28 (41%), by the shares that they stand for at 300 K. The other 28% of the polymorph is left out, and may differ. Each is treated as a perfect crystal, so the scattering by disorder among them is left out.

### Ordering F3-1

#### The bands

The cell, in Å, is the one relaxed in r²SCAN+rVV10, with 45 atoms. Tensors below are in its Cartesian frame, directions in square brackets are the nearest short multiples of its vectors, within 8°, and k-points are fractions of its reciprocal vectors.

```
   10.4395     0.0127    -0.0023
    0.1211    11.4669    -0.0144
    2.9487     3.3444    13.1874
```

The density was found in r²SCAN without spin–orbit coupling, in VASP, with plane waves to 500 eV on a 3×3×2 mesh. rVV10, which serves the forces, is left out.

VASP printed these iterations, with the energy, its change and the residuals:

```
       N       E                     dE             d eps       ncg     rms          rms(c)
DAV:   1    -0.730092972290E+03   -0.73009E+03   -0.10223E+01  7960   0.334E+01    0.114E+01
DAV:   2    -0.727420101933E+03    0.26729E+01   -0.84891E+00  8560   0.326E+01    0.109E+01
DAV:   3    -0.725282676119E+03    0.21374E+01   -0.18350E+00  8360   0.232E+01    0.194E+00
DAV:   4    -0.725307787319E+03   -0.25111E-01   -0.66219E-01  8890   0.362E+00    0.659E-01
DAV:   5    -0.725331679712E+03   -0.23892E-01   -0.80368E-02  8900   0.209E+00    0.894E-01
DAV:   6    -0.725313488242E+03    0.18191E-01   -0.29467E-02  8190   0.197E+00    0.222E-01
DAV:   7    -0.725315689929E+03   -0.22017E-02   -0.18541E-02  8650   0.568E-01    0.286E-01
DAV:   8    -0.725313826156E+03    0.18638E-02   -0.55677E-03  8160   0.587E-01    0.701E-02
DAV:   9    -0.725313876500E+03   -0.50344E-04   -0.21003E-03  8210   0.164E-01    0.520E-02
DAV:  10    -0.725313755330E+03    0.12117E-03   -0.17587E-04  3860   0.928E-02    0.253E-02
DAV:  11    -0.725313748176E+03    0.71546E-05   -0.15887E-04  3690   0.109E-01    0.178E-02
DAV:  12    -0.725313789391E+03   -0.41215E-04   -0.58460E-04  5040   0.130E-01    0.170E-02
DAV:  13    -0.725313776886E+03    0.12505E-04   -0.54709E-05  3590   0.103E-01    0.150E-02
DAV:  14    -0.725313761437E+03    0.15449E-04   -0.34725E-05  3590   0.719E-02    0.969E-03
DAV:  15    -0.725313763456E+03   -0.20188E-05   -0.31823E-05  3570   0.614E-02
   1 F= -.72531376E+03 E0= -.72531376E+03  d E =-.258076E-18
```

Transport needs the bands' slopes within a few kT of each edge, which a uniform mesh smooths over where a valley is narrow. So the levels were found on a 4×4×4 mesh. No band bends sharply enough near an edge to need a finer spacing there. The mesh has 36 distinct k-points. 49 valence and 13 conduction bands come within 1.2 eV of the edges, and BoltzTraP2 fitted each by a Fourier series that reaches 97 Å in real space. The density, the levels and the fit took 5096 s on 60 CPUs (Intel Xeon).

These are the levels in eV that VASP returned at those k-points, beginning with the nearest to either edge. V1 is the highest valence level and C1 the lowest conduction level.

| k | V3 | V2 | V1 | C1 | C2 | C3 |
| --- | --- | --- | --- | --- | --- | --- |
| (0.5, 0, 0) | −1.4245 | −1.4010 | −1.2685 | 0.6563 | 1.6285 | 1.6411 |
| (0, 0, 0) | −1.3806 | −1.3775 | −1.3343 | 0.6346 | 1.6386 | 1.6498 |
| (0, 0, 0.25) | −1.3919 | −1.3757 | −1.3545 | 0.6421 | 1.6429 | 1.6535 |
| (0.25, 0, 0) | −1.3965 | −1.3717 | −1.3217 | 0.6459 | 1.6379 | 1.6446 |
| (0, 0, 0.5) | −1.3985 | −1.3921 | −1.3659 | 0.6496 | 1.6492 | 1.6544 |
| (0.25, 0, 0.25) | −1.3979 | −1.3640 | −1.3509 | 0.6510 | 1.6413 | 1.6486 |
| (0.25, 0, −0.25) | −1.4096 | −1.3900 | −1.3332 | 0.6530 | 1.6399 | 1.6473 |
| (0, 0.25, 0.25) | −1.3890 | −1.3797 | −1.3579 | 0.6563 | 1.6389 | 1.6525 |
| (0.25, 0, 0.5) | −1.4105 | −1.3940 | −1.3582 | 0.6581 | 1.6436 | 1.6513 |
| (0, 0.25, 0) | −1.4025 | −1.3828 | −1.3503 | 0.6587 | 1.6415 | 1.6505 |
| (0.5, 0.25, 0.25) | −1.4154 | −1.3995 | −1.2940 | 0.6741 | 1.6360 | 1.6466 |
| (0.5, 0, 0.25) | −1.4094 | −1.4059 | −1.3011 | 0.6609 | 1.6366 | 1.6424 |
| (0, 0.25, 0.5) | −1.4029 | −1.3877 | −1.3673 | 0.6632 | 1.6422 | 1.6563 |
| (0.25, 0.25, 0.25) | −1.4056 | −1.3838 | −1.3391 | 0.6650 | 1.6447 | 1.6556 |
| (0, 0.25, −0.25) | −1.4119 | −1.3736 | −1.3662 | 0.6655 | 1.6443 | 1.6541 |
| (0.5, 0, 0.5) | −1.4079 | −1.3763 | −1.3656 | 0.6656 | 1.6416 | 1.6525 |
| (0.5, 0.25, 0) | −1.4123 | −1.3986 | −1.2997 | 0.6763 | 1.6368 | 1.6464 |
| (0.25, −0.25, −0.25) | −1.4022 | −1.3959 | −1.3371 | 0.6661 | 1.6375 | 1.6452 |
| (0.25, −0.25, 0) | −1.3991 | −1.3652 | −1.3489 | 0.6677 | 1.6395 | 1.6443 |
| (0.25, 0.25, 0) | −1.4012 | −1.3918 | −1.3300 | 0.6679 | 1.6433 | 1.6599 |
| (0.25, 0.25, 0.5) | −1.4031 | −1.3795 | −1.3699 | 0.6708 | 1.6509 | 1.6552 |
| (0.25, −0.25, 0.5) | −1.4069 | −1.3905 | −1.3525 | 0.6721 | 1.6407 | 1.6457 |
| (0.25, 0.25, −0.25) | −1.4050 | −1.3931 | −1.3476 | 0.6736 | 1.6481 | 1.6611 |
| (0.25, −0.25, 0.25) | −1.3998 | −1.3723 | −1.3521 | 0.6737 | 1.6405 | 1.6481 |
| (0, 0.5, 0.5) | −1.3986 | −1.3826 | −1.3623 | 0.6765 | 1.6377 | 1.6670 |
| (0.5, 0.25, 0.5) | −1.4013 | −1.3978 | −1.3393 | 0.6788 | 1.6434 | 1.6492 |
| (0, 0.5, 0.25) | −1.3977 | −1.3905 | −1.3643 | 0.6794 | 1.6407 | 1.6625 |
| (0.5, 0.25, −0.25) | −1.3933 | −1.3866 | −1.3537 | 0.6810 | 1.6449 | 1.6491 |
| (0, 0.5, 0) | −1.4138 | −1.3827 | −1.3688 | 0.6823 | 1.6457 | 1.6581 |
| (0.25, 0.5, 0.5) | −1.4028 | −1.3951 | −1.3641 | 0.6846 | 1.6430 | 1.6579 |
| (0.25, 0.5, −0.25) | −1.4076 | −1.3801 | −1.3658 | 0.6866 | 1.6432 | 1.6574 |
| (0.25, 0.5, 0.25) | −1.4117 | −1.3834 | −1.3487 | 0.6874 | 1.6445 | 1.6583 |
| (0.25, 0.5, 0) | −1.4083 | −1.3957 | −1.3471 | 0.6894 | 1.6440 | 1.6585 |
| (0.5, 0.5, 0.5) | −1.4044 | −1.3930 | −1.3374 | 0.6919 | 1.6440 | 1.6509 |
| (0.5, 0.5, 0.25) | −1.4093 | −1.3939 | −1.3382 | 0.6940 | 1.6441 | 1.6524 |
| (0.5, 0.5, 0) | −1.4202 | −1.3736 | −1.3571 | 0.6960 | 1.6425 | 1.6556 |

BoltzTraP2 returned −1.2686 eV for the valence band's top and 0.6346 eV for the conduction band's bottom. Their difference is a gap of 1.903 eV, against 1.921 eV in the run that relaxed the cell, which had rVV10 and other settings. A semilocal gap is too narrow, and a hybrid functional widens it by mixing in exact exchange. In separate runs in our DFT code, the dielectric-dependent hybrid of r²SCAN made this state's gap 1.896 eV wider than r²SCAN did, so for transport the two sides were moved that much further apart. That matters only for carriers that heat excites across it, and leaves the masses as they are.

A series can swing between its points, so 36 further k-points beside the edges were calculated and kept out of the fit:

| k | V1 calculated | V1 fitted | C1 calculated | C1 fitted |
| --- | --- | --- | --- | --- |
| (0.007, −0.018, −0.011) | −1.3345 | −1.3345 | 0.6347 | 0.6348 |
| (−0.039, −0.013, 0.028) | −1.3369 | −1.3352 | 0.6352 | 0.6353 |
| (−0.024, 0.048, −0.071) | −1.3355 | −1.3389 | 0.6371 | 0.6372 |
| (−0.102, 0.088, 0.057) | −1.3433 | −1.3401 | 0.6402 | 0.6405 |
| (0.007, −0.018, 0.239) | −1.3522 | −1.3540 | 0.6422 | 0.6422 |
| (−0.039, −0.013, 0.278) | −1.3638 | −1.3563 | 0.6444 | 0.6444 |
| (−0.024, 0.048, 0.179) | −1.3485 | −1.3465 | 0.6389 | 0.6390 |
| (−0.102, 0.088, 0.307) | −1.3662 | −1.3543 | 0.6476 | 0.6477 |
| (0.007, −0.018, 0.489) | −1.3659 | −1.3659 | 0.6497 | 0.6497 |
| (−0.039, −0.013, −0.472) | −1.3647 | −1.3658 | 0.6497 | 0.6497 |
| (−0.024, 0.048, 0.429) | −1.3665 | −1.3645 | 0.6491 | 0.6491 |
| (−0.102, 0.088, −0.443) | −1.3628 | −1.3647 | 0.6539 | 0.6538 |
| (0.257, −0.018, −0.011) | −1.3193 | −1.3206 | 0.6465 | 0.6466 |
| (0.211, −0.013, 0.028) | −1.3378 | −1.3310 | 0.6433 | 0.6434 |
| (0.226, 0.048, −0.071) | −1.3297 | −1.3254 | 0.6468 | 0.6469 |
| (0.148, 0.088, 0.057) | −1.3522 | −1.3356 | 0.6421 | 0.6424 |
| (0.257, −0.018, 0.239) | −1.3495 | −1.3496 | 0.6517 | 0.6516 |
| (0.211, −0.013, 0.278) | −1.3526 | −1.3572 | 0.6504 | 0.6503 |
| (0.226, 0.048, 0.179) | −1.3436 | −1.3408 | 0.6468 | 0.6468 |
| (0.148, 0.088, 0.307) | −1.3553 | −1.3597 | 0.6482 | 0.6482 |
| (−0.493, −0.018, −0.011) | −1.2686 | −1.2686 | 0.6564 | 0.6564 |
| (0.461, −0.013, 0.028) | −1.2710 | −1.2717 | 0.6561 | 0.6562 |
| (0.476, 0.048, −0.071) | −1.2747 | −1.2740 | 0.6580 | 0.6580 |
| (0.398, 0.088, 0.057) | −1.2806 | −1.2824 | 0.6568 | 0.6569 |
| (−0.493, −0.018, 0.239) | −1.3009 | −1.3007 | 0.6612 | 0.6611 |
| (0.461, −0.013, 0.278) | −1.3134 | −1.3183 | 0.6616 | 0.6616 |
| (0.476, 0.048, 0.179) | −1.2828 | −1.2815 | 0.6586 | 0.6586 |
| (0.398, 0.088, 0.307) | −1.3167 | −1.3252 | 0.6609 | 0.6609 |
| (−0.493, 0.232, −0.011) | −1.2977 | −1.2977 | 0.6743 | 0.6743 |
| (0.461, 0.237, 0.028) | −1.2929 | −1.2913 | 0.6738 | 0.6739 |
| (0.476, 0.298, −0.071) | −1.3224 | −1.3260 | 0.6835 | 0.6835 |
| (0.398, 0.338, 0.057) | −1.3135 | −1.3163 | 0.6842 | 0.6842 |
| (−0.493, 0.232, 0.239) | −1.2914 | −1.2909 | 0.6722 | 0.6722 |
| (0.461, 0.237, 0.278) | −1.2982 | −1.2997 | 0.6727 | 0.6727 |
| (0.476, 0.298, 0.179) | −1.2969 | −1.2973 | 0.6792 | 0.6792 |
| (0.398, 0.338, 0.307) | −1.3169 | −1.3205 | 0.6816 | 0.6816 |

Over all the bands, weighted by how near each level is to its edge, the root mean square miss is 2.9 meV. The series doesn't overshoot the calculated edges.

#### Valleys and band edges

A valley is a minimum of a band's distance from the gap. Minima with a barrier of under 15 meV between them count as one valley, which is placed at a point of symmetry if it holds one, and its depth is that of its lowest point. These lie within 0.3 eV of their edge. Copies are those that symmetry makes, less any that are joined in that way, and more copies or bands hold more carriers at the same energy.

| Carriers | k | Depth (eV) | Copies | Bands |
| --- | --- | --- | --- | --- |
| holes | (0.5, 0, 0) | 0.000 | 1 | 1 |
| holes | (0, 0, 0) | 0.112 | 1 | 2 |
| holes | (0, 0, 0) | 0.145 | 1 | 1 |
| holes | (0, 0.5, 0.5) | 0.163 | 1 | 3 |
| holes | (0, 0.5, 0.5) | 0.200 | 1 | 1 |
| holes | (0, 0, 0) | 0.215 | 1 | 1 |
| holes | (0, 0.5, 0.5) | 0.228 | 1 | 1 |
| holes | (0, 0.5, 0.5) | 0.245 | 1 | 1 |
| holes | (0, 0, 0) | 0.260 | 1 | 2 |
| holes | (0, 0, 0.5) | 0.291 | 1 | 1 |
| electrons | (0, 0, 0) | 0.000 | 1 | 1 |

The highest valence band is 0.10 eV wide among the calculated points, and the lowest conduction band 0.06 eV.

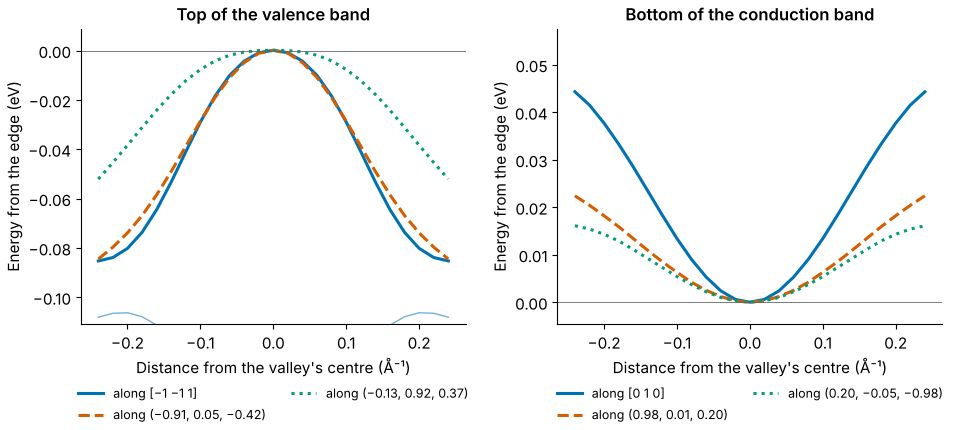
The interpolated bands of ordering F3-1 of Ti6Sn2PbBr36 (F3) near each edge, in r²SCAN, along the three principal axes of that side's conductivity. Thick lines are the band at the edge, and thin ones any of the next three that come into view. The two panels have their own scales.

The band at the holes' edge, in eV from that edge, through k = (0.5, 0, 0):

| Distance (Å⁻¹) | Along [−1 −1 1] | Along (−0.91, 0.05, −0.42) | Along (−0.13, 0.92, 0.37) |
| --- | --- | --- | --- |
| −0.24 | −0.0853 | −0.0845 | −0.0521 |
| −0.22 | −0.0839 | −0.0797 | −0.0454 |
| −0.20 | −0.0802 | −0.0739 | −0.0384 |
| −0.18 | −0.0737 | −0.0669 | −0.0312 |
| −0.16 | −0.0645 | −0.0585 | −0.0242 |
| −0.14 | −0.0533 | −0.0490 | −0.0178 |
| −0.12 | −0.0410 | −0.0388 | −0.0122 |
| −0.10 | −0.0290 | −0.0286 | −0.0077 |
| −0.08 | −0.0185 | −0.0191 | −0.0042 |
| −0.06 | −0.0101 | −0.0110 | −0.0019 |
| −0.04 | −0.0043 | −0.0049 | −0.0006 |
| −0.02 | −0.0009 | −0.0011 | 0.0000 |
| 0.00 | 0.0001 | 0.0001 | 0.0001 |
| 0.02 | −0.0009 | −0.0011 | 0.0000 |
| 0.04 | −0.0043 | −0.0049 | −0.0006 |
| 0.06 | −0.0101 | −0.0110 | −0.0019 |
| 0.08 | −0.0185 | −0.0191 | −0.0042 |
| 0.10 | −0.0290 | −0.0286 | −0.0077 |
| 0.12 | −0.0410 | −0.0388 | −0.0122 |
| 0.14 | −0.0533 | −0.0490 | −0.0178 |
| 0.16 | −0.0645 | −0.0585 | −0.0242 |
| 0.18 | −0.0737 | −0.0669 | −0.0312 |
| 0.20 | −0.0802 | −0.0739 | −0.0384 |
| 0.22 | −0.0839 | −0.0797 | −0.0454 |
| 0.24 | −0.0853 | −0.0845 | −0.0521 |

Its rise is its mean move away from the gap at ±0.04 Å⁻¹, and a parabola has m/mₑ = 3.81 eV Å² × k² over that rise. These masses are the fitted series' at this one point, and the next section's average over all the warm carriers. A rise that is smaller than the fit's miss of 2.9 meV gives only a rough one.

| Along | Rise (meV) | Mass (mₑ) |
| --- | --- | --- |
| [−1 −1 1] | 4.40 | 1.4 |
| (−0.91, 0.05, −0.42) | 5.00 | 1.2 |
| (−0.13, 0.92, 0.37) | 0.70 | 8.7 |

The band at the electrons' edge, in eV from that edge, through k = (0, 0, 0):

| Distance (Å⁻¹) | Along [0 1 0] | Along (0.98, 0.01, 0.20) | Along (0.20, −0.05, −0.98) |
| --- | --- | --- | --- |
| −0.24 | 0.0443 | 0.0224 | 0.0161 |
| −0.22 | 0.0415 | 0.0204 | 0.0154 |
| −0.20 | 0.0377 | 0.0182 | 0.0143 |
| −0.18 | 0.0333 | 0.0159 | 0.0129 |
| −0.16 | 0.0285 | 0.0134 | 0.0111 |
| −0.14 | 0.0234 | 0.0109 | 0.0092 |
| −0.12 | 0.0183 | 0.0085 | 0.0073 |
| −0.10 | 0.0134 | 0.0063 | 0.0054 |
| −0.08 | 0.0090 | 0.0042 | 0.0037 |
| −0.06 | 0.0053 | 0.0025 | 0.0022 |
| −0.04 | 0.0024 | 0.0012 | 0.0010 |
| −0.02 | 0.0006 | 0.0003 | 0.0003 |
| 0.00 | 0.0000 | 0.0000 | 0.0000 |
| 0.02 | 0.0006 | 0.0003 | 0.0003 |
| 0.04 | 0.0024 | 0.0012 | 0.0010 |
| 0.06 | 0.0053 | 0.0025 | 0.0022 |
| 0.08 | 0.0090 | 0.0042 | 0.0037 |
| 0.10 | 0.0134 | 0.0063 | 0.0054 |
| 0.12 | 0.0183 | 0.0085 | 0.0073 |
| 0.14 | 0.0234 | 0.0109 | 0.0092 |
| 0.16 | 0.0285 | 0.0134 | 0.0111 |
| 0.18 | 0.0333 | 0.0159 | 0.0129 |
| 0.20 | 0.0377 | 0.0182 | 0.0143 |
| 0.22 | 0.0415 | 0.0204 | 0.0154 |
| 0.24 | 0.0443 | 0.0224 | 0.0161 |

Its rises and masses are found in the same way. A rise that is smaller than the fit's miss gives only a rough mass.

| Along | Rise (meV) | Mass (mₑ) |
| --- | --- | --- |
| [0 1 0] | 2.40 | 2.5 |
| (0.98, 0.01, 0.20) | 1.20 | 5.1 |
| (0.20, −0.05, −0.98) | 1.00 | 6.1 |

#### Effective masses

The mass that counts for conduction averages over every valley and band that the carriers occupy. With one time τ between collisions, σ = ne²τ/m, so the calculated σ/τ and n give the tensor 1/m without any knowledge of τ.

For holes at 300 K, BoltzTraP2 returned these densities and conductivities, with σ/τ in 10¹⁶ S/(m s):

| Fermi level into the band (eV) | Holes per cm³ | xx | xy | xz | yy | yz | zz |
| --- | --- | --- | --- | --- | --- | --- | --- |
| −0.240 | 1.26×10¹⁶ | 0.0081 | 0.0009 | −0.0005 | 0.0042 | −0.0022 | 0.0085 |
| −0.220 | 2.73×10¹⁶ | 0.0175 | 0.0019 | −0.0010 | 0.0091 | −0.0048 | 0.0185 |
| −0.200 | 5.91×10¹⁶ | 0.0378 | 0.0040 | −0.0021 | 0.0196 | −0.0104 | 0.0401 |
| −0.180 | 1.28×10¹⁷ | 0.0820 | 0.0087 | −0.0047 | 0.0426 | −0.0226 | 0.0869 |
| −0.160 | 2.78×10¹⁷ | 0.1777 | 0.0189 | −0.0101 | 0.0922 | −0.0490 | 0.1883 |
| −0.140 | 6.02×10¹⁷ | 0.3846 | 0.0409 | −0.0218 | 0.1997 | −0.1062 | 0.4077 |
| −0.120 | 1.30×10¹⁸ | 0.8313 | 0.0886 | −0.0472 | 0.4317 | −0.2296 | 0.8815 |
| −0.100 | 2.82×10¹⁸ | 1.7907 | 0.1910 | −0.1019 | 0.9307 | −0.4950 | 1.9009 |
| −0.080 | 6.08×10¹⁸ | 3.8300 | 0.4096 | −0.2183 | 1.9942 | −1.0606 | 4.0749 |
| −0.060 | 1.30×10¹⁹ | 8.0710 | 0.8678 | −0.4618 | 4.2181 | −2.2437 | 8.6277 |
| −0.040 | 2.77×10¹⁹ | 16.5101 | 1.7949 | −0.9525 | 8.6934 | −4.6259 | 17.8182 |
| −0.020 | 5.77×10¹⁹ | 31.9634 | 3.5488 | −1.8732 | 17.0677 | −9.0876 | 35.1256 |

Between those rows, the 1.0×10¹⁷ holes per cm³ of a net doping of 10¹⁷ have this σ/τ, in the same unit:

```
    0.063992     0.006810    -0.003634
    0.006810     0.033210    -0.017660
   -0.003634    -0.017660     0.067801
```

Dividing by ne²/mₑ = 0.2818, also in that unit, gives 1/m in 1/mₑ:

```
    0.22709     0.02417    -0.01290
    0.02417     0.11785    -0.06267
   -0.01290    -0.06267     0.24061
```

Its principal masses are 3.6 along [−1 −1 1], 4.5 along (0.90, −0.05, 0.42) and 11 along (−0.13, 0.92, 0.37). The conductivity mass of grains side by side is their harmonic mean, 5.12 mₑ. The Fermi level lies 0.186 eV from the edge, inside the gap, where one parabolic band of free electrons would hold 1.85×10¹⁶ per cm³. The density-of-states mass is therefore (1.00×10¹⁷/1.85×10¹⁶)^(2/3) = 3.08 mₑ.

With four different tenths of the k-points left out of the fit, though never the two at the edges, the conductivity mass is 5.356, 5.115, 7.040 and 5.253. Its largest change, 1.9 mₑ, is taken as the error from the sampling.

For electrons at 300 K, BoltzTraP2 returned these densities and conductivities, with σ/τ in 10¹⁶ S/(m s):

| Fermi level into the band (eV) | Electrons per cm³ | xx | xy | xz | yy | yz | zz |
| --- | --- | --- | --- | --- | --- | --- | --- |
| −0.270 | 1.12×10¹⁶ | 0.0007 | 0.0000 | 0.0001 | 0.0033 | −0.0002 | 0.0004 |
| −0.250 | 2.42×10¹⁶ | 0.0015 | 0.0000 | 0.0001 | 0.0071 | −0.0003 | 0.0008 |
| −0.230 | 5.25×10¹⁶ | 0.0032 | 0.0000 | 0.0003 | 0.0153 | −0.0007 | 0.0018 |
| −0.210 | 1.14×10¹⁷ | 0.0070 | 0.0000 | 0.0007 | 0.0332 | −0.0016 | 0.0039 |
| −0.190 | 2.46×10¹⁷ | 0.0152 | −0.0001 | 0.0015 | 0.0720 | −0.0035 | 0.0084 |
| −0.170 | 5.34×10¹⁷ | 0.0330 | −0.0002 | 0.0032 | 0.1560 | −0.0075 | 0.0182 |
| −0.150 | 1.16×10¹⁸ | 0.0714 | −0.0005 | 0.0070 | 0.3378 | −0.0162 | 0.0393 |
| −0.130 | 2.50×10¹⁸ | 0.1542 | −0.0010 | 0.0151 | 0.7305 | −0.0350 | 0.0850 |
| −0.110 | 5.41×10¹⁸ | 0.3322 | −0.0022 | 0.0324 | 1.5747 | −0.0754 | 0.1828 |
| −0.090 | 1.17×10¹⁹ | 0.7102 | −0.0045 | 0.0693 | 3.3731 | −0.1611 | 0.3900 |
| −0.070 | 2.49×10¹⁹ | 1.4949 | −0.0090 | 0.1456 | 7.1290 | −0.3389 | 0.8173 |
| −0.050 | 5.24×10¹⁹ | 3.0467 | −0.0159 | 0.2958 | 14.6526 | −0.6895 | 1.6511 |

Between those rows, the 1.0×10¹⁷ electrons per cm³ of a net doping of 10¹⁷ have this σ/τ, in the same unit:

```
    0.006176    -0.000042     0.000603
   -0.000042     0.029227    -0.001402
    0.000603    -0.001402     0.003404
```

Dividing by ne²/mₑ = 0.2818, also in that unit, gives 1/m in 1/mₑ:

```
    0.02192    -0.00015     0.00214
   -0.00015     0.10372    -0.00498
    0.00214    -0.00498     0.01208
```

Its principal masses are 9.6 along [0 1 0], over 30 along (0.98, 0.01, 0.20) and over 30 along (−0.20, 0.05, 0.98). The conductivity mass of grains side by side is their harmonic mean, 21.8 mₑ. The Fermi level lies 0.213 eV from the edge, inside the gap, where one parabolic band of free electrons would hold 6.54×10¹⁵ per cm³. The density-of-states mass is therefore (1.00×10¹⁷/6.54×10¹⁵)^(2/3) = 6.16 mₑ.

With four different tenths of the k-points left out of the fit, though never the two at the edges, the conductivity mass is 21.88, 21.86, 21.82 and 22.05. Its largest change, 0.26 mₑ, is taken as the error from the sampling. BoltzTraP2's four fits and sums, for both carriers, took 17 s on 4 CPUs (AMD EPYC).

Hotter carriers reach further from the edge, where a band is no longer a parabola and other valleys begin:

| Carriers | T (K) | Lightest | Middle | Heaviest | Conductivity mass | Density-of-states mass |
| --- | --- | --- | --- | --- | --- | --- |
| holes | 300 | 3.62 | 4.55 | 11.2 | 5.12 | 3.08 |
| holes | 600 | 14.9 | 19.7 | over 30 | 21.3 | 5.14 |
| holes | 900 | over 30 | over 30 | over 30 | over 30 | 6.24 |
| electrons | 300 | 9.62 | over 30 | over 30 | 21.8 | 6.16 |
| electrons | 600 | 18.8 | over 30 | over 30 | over 30 | 4.47 |
| electrons | 900 | 28.2 | over 30 | over 30 | over 30 | 3.41 |

#### The undoped crystal

A band holds carriers as N = 2(m kT/2πħ²)^(3/2) levels at its edge would, with m the density-of-states mass above. Heat then excites nᵢ = √(N_c N_v) exp(−E_g/2kT) of each kind. The gap is 1.903 + 1.896 = 3.799 eV, with the correction from the dielectric-dependent hybrid of r²SCAN, and is kept at its value for atoms at rest. Hybrids differ in how much exact exchange they mix in, and so in the gap. In the calculation of this polymorph's optics, HSE06 widens it by 2.650 − 1.918 = 0.732 eV. That would multiply nᵢ at 300 K by exp((1.896 − 0.732) eV/2kT), which is about 6.0×10⁹, and shows how uncertain nᵢ is.

| T (K) | N_c (per cm³) | N_v (per cm³) | E_g/2kT | nᵢ (per cm³) | Fermi level above the valence top (eV) |
| --- | --- | --- | --- | --- | --- |
| 300 | 3.83×10²⁰ | 1.35×10²⁰ | 73.48 | 2.79×10⁻¹² | 1.886 |
| 600 | 6.71×10²⁰ | 8.28×10²⁰ | 36.74 | 82500 | 1.905 |
| 900 | 8.23×10²⁰ | 2.03×10²¹ | 24.49 | 2.98×10¹⁰ | 1.935 |

### Ordering F3-28

#### The bands

The cell, in Å, is the one relaxed in r²SCAN+rVV10, with 45 atoms. Tensors below are in its Cartesian frame, directions in square brackets are the nearest short multiples of its vectors, within 8°, and k-points are fractions of its reciprocal vectors.

```
   10.4399     0.0035     0.0035
    0.1031    11.4802    -0.0123
    2.9414     3.3463    13.1733
```

The density was found in r²SCAN without spin–orbit coupling, in VASP, with plane waves to 500 eV on a 3×3×2 mesh. rVV10, which serves the forces, is left out.

VASP printed these iterations, with the energy, its change and the residuals:

```
       N       E                     dE             d eps       ncg     rms          rms(c)
DAV:   1    -0.729660365782E+03   -0.72966E+03   -0.97909E+00  7890   0.323E+01    0.109E+01
DAV:   2    -0.727235365082E+03    0.24250E+01   -0.76376E+00  8500   0.314E+01    0.104E+01
DAV:   3    -0.725274007129E+03    0.19614E+01   -0.16906E+00  8275   0.221E+01    0.186E+00
DAV:   4    -0.725299824464E+03   -0.25817E-01   -0.61530E-01  8840   0.375E+00    0.672E-01
DAV:   5    -0.725319307493E+03   -0.19483E-01   -0.73876E-02  8680   0.212E+00    0.861E-01
DAV:   6    -0.725309912967E+03    0.93945E-02   -0.18375E-02  8580   0.113E+00    0.510E-01
DAV:   7    -0.725305533219E+03    0.43797E-02   -0.19315E-02  8540   0.120E+00    0.288E-01
DAV:   8    -0.725304665572E+03    0.86765E-03   -0.68282E-03  7950   0.815E-01    0.115E-01
DAV:   9    -0.725304359636E+03    0.30594E-03   -0.13527E-03  7205   0.188E-01    0.513E-02
DAV:  10    -0.725304319060E+03    0.40576E-04   -0.12664E-04  3680   0.120E-01    0.332E-02
DAV:  11    -0.725304265303E+03    0.53757E-04   -0.29105E-04  4460   0.105E-01    0.143E-02
DAV:  12    -0.725304282177E+03   -0.16874E-04   -0.11964E-04  3650   0.100E-01    0.130E-02
DAV:  13    -0.725304269987E+03    0.12190E-04   -0.50667E-05  3600   0.109E-01    0.692E-03
DAV:  14    -0.725304273673E+03   -0.36868E-05   -0.29326E-05  3570   0.603E-02
   1 F= -.72530427E+03 E0= -.72530427E+03  d E =-.719426E-17
```

Transport needs the bands' slopes within a few kT of each edge, which a uniform mesh smooths over where a valley is narrow. So the levels were found on a 4×4×4 mesh. No band bends sharply enough near an edge to need a finer spacing there. The mesh has 36 distinct k-points. 49 valence and 13 conduction bands come within 1.2 eV of the edges, and BoltzTraP2 fitted each by a Fourier series that reaches 97 Å in real space. The density, the levels and the fit took 3983 s on 60 CPUs (Intel Xeon).

These are the levels in eV that VASP returned at those k-points, beginning with the nearest to either edge. V1 is the highest valence level and C1 the lowest conduction level.

| k | V3 | V2 | V1 | C1 | C2 | C3 |
| --- | --- | --- | --- | --- | --- | --- |
| (0.5, 0, 0) | −1.4255 | −1.3834 | −1.2633 | 0.6313 | 1.6414 | 1.6625 |
| (0, 0, 0) | −1.3763 | −1.3718 | −1.3401 | 0.6133 | 1.6406 | 1.6492 |
| (0, 0, 0.25) | −1.3989 | −1.3801 | −1.3527 | 0.6193 | 1.6428 | 1.6532 |
| (0.25, 0, 0) | −1.3921 | −1.3700 | −1.3202 | 0.6227 | 1.6428 | 1.6516 |
| (0, 0, 0.5) | −1.4065 | −1.3869 | −1.3644 | 0.6252 | 1.6488 | 1.6574 |
| (0.25, 0, 0.25) | −1.4067 | −1.3641 | −1.3502 | 0.6271 | 1.6367 | 1.6468 |
| (0.25, 0, −0.25) | −1.4155 | −1.3854 | −1.3272 | 0.6282 | 1.6433 | 1.6588 |
| (0.25, 0, 0.5) | −1.4144 | −1.3944 | −1.3495 | 0.6325 | 1.6376 | 1.6508 |
| (0, 0.25, 0.25) | −1.3940 | −1.3767 | −1.3545 | 0.6349 | 1.6470 | 1.6550 |
| (0.5, 0, 0.25) | −1.4049 | −1.3984 | −1.2949 | 0.6350 | 1.6342 | 1.6539 |
| (0, 0.25, 0) | −1.3975 | −1.3844 | −1.3568 | 0.6373 | 1.6398 | 1.6540 |
| (0.5, 0, 0.5) | −1.4104 | −1.3709 | −1.3562 | 0.6387 | 1.6281 | 1.6471 |
| (0.5, 0.25, 0.25) | −1.4112 | −1.3842 | −1.2892 | 0.6491 | 1.6388 | 1.6604 |
| (0, 0.25, 0.5) | −1.4021 | −1.3795 | −1.3647 | 0.6405 | 1.6485 | 1.6608 |
| (0.25, 0.25, 0.25) | −1.3976 | −1.3865 | −1.3383 | 0.6417 | 1.6422 | 1.6522 |
| (0, 0.25, −0.25) | −1.3962 | −1.3869 | −1.3631 | 0.6429 | 1.6398 | 1.6581 |
| (0.25, −0.25, −0.25) | −1.4015 | −1.3792 | −1.3300 | 0.6431 | 1.6438 | 1.6627 |
| (0.25, 0.25, 0) | −1.4110 | −1.3787 | −1.3306 | 0.6445 | 1.6404 | 1.6594 |
| (0.5, 0.25, 0) | −1.4087 | −1.3865 | −1.2948 | 0.6514 | 1.6364 | 1.6707 |
| (0.25, −0.25, 0) | −1.3945 | −1.3687 | −1.3470 | 0.6449 | 1.6369 | 1.6589 |
| (0.25, 0.25, 0.5) | −1.4051 | −1.3757 | −1.3587 | 0.6462 | 1.6400 | 1.6551 |
| (0.25, −0.25, 0.5) | −1.4024 | −1.3901 | −1.3451 | 0.6478 | 1.6393 | 1.6587 |
| (0.25, 0.25, −0.25) | −1.4044 | −1.3819 | −1.3422 | 0.6490 | 1.6383 | 1.6669 |
| (0.25, −0.25, 0.25) | −1.4009 | −1.3780 | −1.3515 | 0.6497 | 1.6327 | 1.6561 |
| (0.5, 0.25, 0.5) | −1.4044 | −1.3845 | −1.3339 | 0.6527 | 1.6319 | 1.6530 |
| (0.5, 0.25, −0.25) | −1.3955 | −1.3824 | −1.3467 | 0.6550 | 1.6297 | 1.6594 |
| (0, 0.5, 0.5) | −1.4066 | −1.3772 | −1.3532 | 0.6555 | 1.6494 | 1.6615 |
| (0, 0.5, 0.25) | −1.3971 | −1.3802 | −1.3675 | 0.6582 | 1.6454 | 1.6577 |
| (0, 0.5, 0) | −1.4068 | −1.3848 | −1.3771 | 0.6609 | 1.6413 | 1.6562 |
| (0.25, 0.5, 0.5) | −1.4023 | −1.3835 | −1.3557 | 0.6613 | 1.6439 | 1.6567 |
| (0.25, 0.5, −0.25) | −1.3965 | −1.3783 | −1.3510 | 0.6636 | 1.6398 | 1.6666 |
| (0.25, 0.5, 0.25) | −1.4068 | −1.3826 | −1.3551 | 0.6640 | 1.6401 | 1.6566 |
| (0.25, 0.5, 0) | −1.4072 | −1.3841 | −1.3532 | 0.6663 | 1.6369 | 1.6647 |
| (0.5, 0.5, 0.5) | −1.3921 | −1.3802 | −1.3372 | 0.6664 | 1.6377 | 1.6552 |
| (0.5, 0.5, 0.25) | −1.4031 | −1.3826 | −1.3361 | 0.6688 | 1.6354 | 1.6620 |
| (0.5, 0.5, 0) | −1.4000 | −1.3715 | −1.3511 | 0.6712 | 1.6331 | 1.6754 |

BoltzTraP2 returned −1.2634 eV for the valence band's top and 0.6133 eV for the conduction band's bottom. Their difference is a gap of 1.877 eV, against 1.897 eV in the run that relaxed the cell, which had rVV10 and other settings. A semilocal gap is too narrow, and a hybrid functional widens it by mixing in exact exchange. In separate runs in our DFT code, the dielectric-dependent hybrid of r²SCAN made this state's gap 1.898 eV wider than r²SCAN did, so for transport the two sides were moved that much further apart. That matters only for carriers that heat excites across it, and leaves the masses as they are.

A series can swing between its points, so 36 further k-points beside the edges were calculated and kept out of the fit:

| k | V1 calculated | V1 fitted | C1 calculated | C1 fitted |
| --- | --- | --- | --- | --- |
| (0.007, −0.018, −0.011) | −1.3403 | −1.3402 | 0.6134 | 0.6135 |
| (−0.039, −0.013, 0.028) | −1.3422 | −1.3403 | 0.6138 | 0.6139 |
| (−0.024, 0.048, −0.071) | −1.3403 | −1.3436 | 0.6155 | 0.6156 |
| (−0.102, 0.088, 0.057) | −1.3485 | −1.3424 | 0.6186 | 0.6188 |
| (0.007, −0.018, 0.239) | −1.3511 | −1.3525 | 0.6194 | 0.6195 |
| (−0.039, −0.013, 0.278) | −1.3598 | −1.3537 | 0.6211 | 0.6211 |
| (−0.024, 0.048, 0.179) | −1.3496 | −1.3466 | 0.6168 | 0.6169 |
| (−0.102, 0.088, 0.307) | −1.3643 | −1.3508 | 0.6242 | 0.6244 |
| (0.007, −0.018, 0.489) | −1.3645 | −1.3644 | 0.6253 | 0.6253 |
| (−0.039, −0.013, −0.472) | −1.3626 | −1.3638 | 0.6253 | 0.6253 |
| (−0.024, 0.048, 0.429) | −1.3649 | −1.3625 | 0.6250 | 0.6250 |
| (−0.102, 0.088, −0.443) | −1.3607 | −1.3605 | 0.6296 | 0.6295 |
| (0.257, −0.018, −0.011) | −1.3175 | −1.3187 | 0.6233 | 0.6233 |
| (0.211, −0.013, 0.028) | −1.3381 | −1.3314 | 0.6207 | 0.6207 |
| (0.226, 0.048, −0.071) | −1.3278 | −1.3233 | 0.6235 | 0.6235 |
| (0.148, 0.088, 0.057) | −1.3554 | −1.3383 | 0.6200 | 0.6203 |
| (0.257, −0.018, 0.239) | −1.3490 | −1.3490 | 0.6277 | 0.6277 |
| (0.211, −0.013, 0.278) | −1.3495 | −1.3558 | 0.6265 | 0.6265 |
| (0.226, 0.048, 0.179) | −1.3441 | −1.3415 | 0.6236 | 0.6237 |
| (0.148, 0.088, 0.307) | −1.3509 | −1.3570 | 0.6248 | 0.6249 |
| (−0.493, −0.018, −0.011) | −1.2634 | −1.2634 | 0.6314 | 0.6314 |
| (0.461, −0.013, 0.028) | −1.2660 | −1.2667 | 0.6312 | 0.6312 |
| (0.476, 0.048, −0.071) | −1.2693 | −1.2687 | 0.6329 | 0.6329 |
| (0.398, 0.088, 0.057) | −1.2763 | −1.2785 | 0.6322 | 0.6323 |
| (−0.493, −0.018, 0.239) | −1.2946 | −1.2944 | 0.6352 | 0.6352 |
| (0.461, −0.013, 0.278) | −1.3081 | −1.3122 | 0.6356 | 0.6356 |
| (0.476, 0.048, 0.179) | −1.2775 | −1.2764 | 0.6332 | 0.6333 |
| (0.398, 0.088, 0.307) | −1.3129 | −1.3203 | 0.6354 | 0.6355 |
| (−0.493, 0.232, −0.011) | −1.2926 | −1.2927 | 0.6493 | 0.6494 |
| (0.461, 0.237, 0.028) | −1.2883 | −1.2872 | 0.6490 | 0.6490 |
| (0.476, 0.298, −0.071) | −1.3170 | −1.3206 | 0.6584 | 0.6583 |
| (0.398, 0.338, 0.057) | −1.3116 | −1.3155 | 0.6597 | 0.6596 |
| (−0.493, 0.232, 0.239) | −1.2864 | −1.2857 | 0.6472 | 0.6472 |
| (0.461, 0.237, 0.278) | −1.2939 | −1.2956 | 0.6475 | 0.6476 |
| (0.476, 0.298, 0.179) | −1.2931 | −1.2940 | 0.6544 | 0.6544 |
| (0.398, 0.338, 0.307) | −1.3154 | −1.3199 | 0.6568 | 0.6568 |

Over all the bands, weighted by how near each level is to its edge, the root mean square miss is 2.9 meV. The series doesn't overshoot the calculated edges.

#### Valleys and band edges

A valley is a minimum of a band's distance from the gap. Minima with a barrier of under 15 meV between them count as one valley, which is placed at a point of symmetry if it holds one, and its depth is that of its lowest point. These lie within 0.3 eV of their edge. Copies are those that symmetry makes, less any that are joined in that way, and more copies or bands hold more carriers at the same energy.

| Carriers | k | Depth (eV) | Copies | Bands |
| --- | --- | --- | --- | --- |
| holes | (0.5, 0, 0) | 0.000 | 1 | 1 |
| holes | (0.5, 0, 0.5) | 0.099 | 1 | 1 |
| holes | (0, 0, 0) | 0.113 | 1 | 1 |
| holes | (0, 0, 0) | 0.135 | 1 | 2 |
| holes | (0, 0, 0) | 0.166 | 1 | 3 |
| holes | (0, 0, 0) | 0.207 | 1 | 1 |
| holes | (0, 0.5, 0.5) | 0.233 | 1 | 1 |
| holes | (0, 0, 0) | 0.244 | 1 | 2 |
| holes | (0, 0, 0) | 0.276 | 1 | 2 |
| electrons | (0, 0, 0) | 0.000 | 1 | 1 |

The highest valence band is 0.11 eV wide among the calculated points, and the lowest conduction band 0.06 eV.

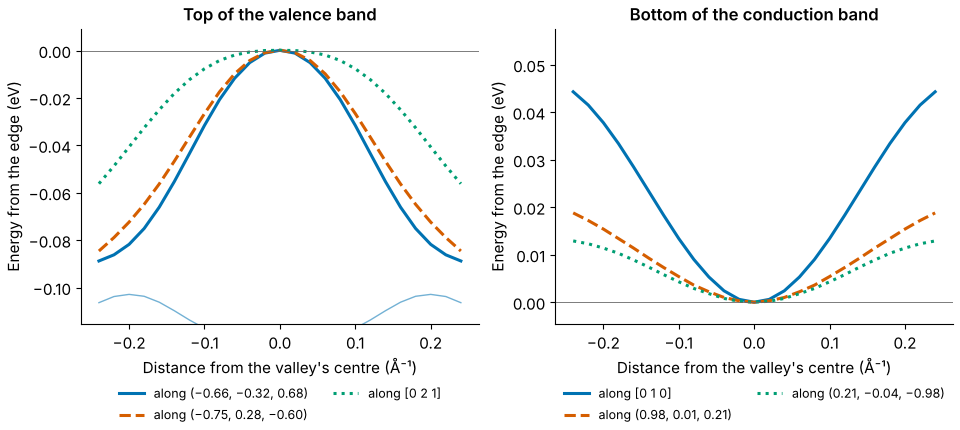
The interpolated bands of ordering F3-28 of Ti6Sn2PbBr36 (F3) near each edge, in r²SCAN, along the three principal axes of that side's conductivity. Thick lines are the band at the edge, and thin ones any of the next three that come into view. The two panels have their own scales.

The band at the holes' edge, in eV from that edge, through k = (0.5, 0, 0):

| Distance (Å⁻¹) | Along (−0.66, −0.32, 0.68) | Along (−0.75, 0.28, −0.60) | Along [0 2 1] |
| --- | --- | --- | --- |
| −0.24 | −0.0888 | −0.0846 | −0.0562 |
| −0.22 | −0.0862 | −0.0789 | −0.0487 |
| −0.20 | −0.0818 | −0.0724 | −0.0407 |
| −0.18 | −0.0751 | −0.0649 | −0.0326 |
| −0.16 | −0.0661 | −0.0563 | −0.0250 |
| −0.14 | −0.0553 | −0.0467 | −0.0181 |
| −0.12 | −0.0435 | −0.0366 | −0.0123 |
| −0.10 | −0.0316 | −0.0266 | −0.0077 |
| −0.08 | −0.0207 | −0.0174 | −0.0042 |
| −0.06 | −0.0117 | −0.0098 | −0.0019 |
| −0.04 | −0.0051 | −0.0042 | −0.0006 |
| −0.02 | −0.0011 | −0.0009 | 0.0000 |
| 0.00 | 0.0001 | 0.0001 | 0.0001 |
| 0.02 | −0.0011 | −0.0009 | 0.0000 |
| 0.04 | −0.0051 | −0.0042 | −0.0006 |
| 0.06 | −0.0117 | −0.0098 | −0.0019 |
| 0.08 | −0.0207 | −0.0174 | −0.0042 |
| 0.10 | −0.0316 | −0.0266 | −0.0077 |
| 0.12 | −0.0435 | −0.0366 | −0.0123 |
| 0.14 | −0.0553 | −0.0467 | −0.0181 |
| 0.16 | −0.0661 | −0.0563 | −0.0250 |
| 0.18 | −0.0751 | −0.0649 | −0.0326 |
| 0.20 | −0.0818 | −0.0724 | −0.0407 |
| 0.22 | −0.0862 | −0.0789 | −0.0487 |
| 0.24 | −0.0888 | −0.0846 | −0.0562 |

Its rise is its mean move away from the gap at ±0.04 Å⁻¹, and a parabola has m/mₑ = 3.81 eV Å² × k² over that rise. These masses are the fitted series' at this one point, and the next section's average over all the warm carriers. A rise that is smaller than the fit's miss of 2.9 meV gives only a rough one.

| Along | Rise (meV) | Mass (mₑ) |
| --- | --- | --- |
| (−0.66, −0.32, 0.68) | 5.20 | 1.2 |
| (−0.75, 0.28, −0.60) | 4.30 | 1.4 |
| [0 2 1] | 0.70 | 8.7 |

The band at the electrons' edge, in eV from that edge, through k = (0, 0, 0):

| Distance (Å⁻¹) | Along [0 1 0] | Along (0.98, 0.01, 0.21) | Along (0.21, −0.04, −0.98) |
| --- | --- | --- | --- |
| −0.24 | 0.0443 | 0.0188 | 0.0129 |
| −0.22 | 0.0415 | 0.0172 | 0.0123 |
| −0.20 | 0.0378 | 0.0154 | 0.0114 |
| −0.18 | 0.0334 | 0.0134 | 0.0103 |
| −0.16 | 0.0285 | 0.0114 | 0.0089 |
| −0.14 | 0.0234 | 0.0093 | 0.0074 |
| −0.12 | 0.0183 | 0.0073 | 0.0058 |
| −0.10 | 0.0134 | 0.0054 | 0.0043 |
| −0.08 | 0.0090 | 0.0036 | 0.0029 |
| −0.06 | 0.0053 | 0.0022 | 0.0018 |
| −0.04 | 0.0024 | 0.0010 | 0.0008 |
| −0.02 | 0.0006 | 0.0003 | 0.0002 |
| 0.00 | 0.0000 | 0.0000 | 0.0000 |
| 0.02 | 0.0006 | 0.0003 | 0.0002 |
| 0.04 | 0.0024 | 0.0010 | 0.0008 |
| 0.06 | 0.0053 | 0.0022 | 0.0018 |
| 0.08 | 0.0090 | 0.0036 | 0.0029 |
| 0.10 | 0.0134 | 0.0054 | 0.0043 |
| 0.12 | 0.0183 | 0.0073 | 0.0058 |
| 0.14 | 0.0234 | 0.0093 | 0.0074 |
| 0.16 | 0.0285 | 0.0114 | 0.0089 |
| 0.18 | 0.0334 | 0.0134 | 0.0103 |
| 0.20 | 0.0378 | 0.0154 | 0.0114 |
| 0.22 | 0.0415 | 0.0172 | 0.0123 |
| 0.24 | 0.0443 | 0.0188 | 0.0129 |

Its rises and masses are found in the same way. A rise that is smaller than the fit's miss gives only a rough mass.

| Along | Rise (meV) | Mass (mₑ) |
| --- | --- | --- |
| [0 1 0] | 2.40 | 2.5 |
| (0.98, 0.01, 0.21) | 1.00 | 6.1 |
| (0.21, −0.04, −0.98) | 0.80 | 7.6 |

#### Effective masses

The mass that counts for conduction averages over every valley and band that the carriers occupy. With one time τ between collisions, σ = ne²τ/m, so the calculated σ/τ and n give the tensor 1/m without any knowledge of τ.

For holes at 300 K, BoltzTraP2 returned these densities and conductivities, with σ/τ in 10¹⁶ S/(m s):

| Fermi level into the band (eV) | Holes per cm³ | xx | xy | xz | yy | yz | zz |
| --- | --- | --- | --- | --- | --- | --- | --- |
| −0.240 | 1.18×10¹⁶ | 0.0084 | 0.0004 | −0.0008 | 0.0042 | −0.0021 | 0.0076 |
| −0.220 | 2.56×10¹⁶ | 0.0182 | 0.0009 | −0.0018 | 0.0092 | −0.0045 | 0.0166 |
| −0.200 | 5.54×10¹⁶ | 0.0394 | 0.0019 | −0.0039 | 0.0199 | −0.0097 | 0.0359 |
| −0.180 | 1.20×10¹⁷ | 0.0853 | 0.0041 | −0.0085 | 0.0430 | −0.0210 | 0.0778 |
| −0.160 | 2.60×10¹⁷ | 0.1848 | 0.0088 | −0.0184 | 0.0932 | −0.0455 | 0.1685 |
| −0.140 | 5.64×10¹⁷ | 0.4001 | 0.0190 | −0.0397 | 0.2019 | −0.0985 | 0.3648 |
| −0.120 | 1.22×10¹⁸ | 0.8647 | 0.0412 | −0.0859 | 0.4364 | −0.2130 | 0.7887 |
| −0.100 | 2.64×10¹⁸ | 1.8628 | 0.0887 | −0.1852 | 0.9409 | −0.4592 | 1.7002 |
| −0.080 | 5.69×10¹⁸ | 3.9847 | 0.1898 | −0.3966 | 2.0158 | −0.9837 | 3.6427 |
| −0.060 | 1.22×10¹⁹ | 8.3988 | 0.4006 | −0.8381 | 4.2632 | −2.0797 | 7.7034 |
| −0.040 | 2.59×10¹⁹ | 17.1879 | 0.8218 | −1.7240 | 8.7830 | −4.2820 | 15.8697 |
| −0.020 | 5.39×10¹⁹ | 33.3000 | 1.6000 | −3.3725 | 17.2295 | −8.3917 | 31.1292 |

Between those rows, the 1.0×10¹⁷ holes per cm³ of a net doping of 10¹⁷ have this σ/τ, in the same unit:

```
    0.071058     0.003381    -0.007056
    0.003381     0.035842    -0.017496
   -0.007056    -0.017496     0.064770
```

Dividing by ne²/mₑ = 0.2818, also in that unit, gives 1/m in 1/mₑ:

```
    0.25216     0.01200    -0.02504
    0.01200     0.12719    -0.06209
   -0.02504    -0.06209     0.22985
```

Its principal masses are 3.5 along (−0.66, −0.32, 0.68), 4.4 along (0.75, −0.28, 0.60) and 10 along [0 2 1]. The conductivity mass of grains side by side is their harmonic mean, 4.92 mₑ. The Fermi level lies 0.185 eV from the edge, inside the gap, where one parabolic band of free electrons would hold 1.98×10¹⁶ per cm³. The density-of-states mass is therefore (1.00×10¹⁷/1.98×10¹⁶)^(2/3) = 2.95 mₑ.

With four different tenths of the k-points left out of the fit, though never the two at the edges, the conductivity mass is 5.152, 4.926, 6.755 and 5.024. Its largest change, 1.8 mₑ, is taken as the error from the sampling.

For electrons at 300 K, BoltzTraP2 returned these densities and conductivities, with σ/τ in 10¹⁶ S/(m s):

| Fermi level into the band (eV) | Electrons per cm³ | xx | xy | xz | yy | yz | zz |
| --- | --- | --- | --- | --- | --- | --- | --- |
| −0.270 | 1.22×10¹⁶ | 0.0005 | 0.0000 | 0.0001 | 0.0037 | −0.0001 | 0.0003 |
| −0.250 | 2.65×10¹⁶ | 0.0011 | 0.0000 | 0.0001 | 0.0081 | −0.0003 | 0.0006 |
| −0.230 | 5.74×10¹⁶ | 0.0023 | 0.0000 | 0.0002 | 0.0176 | −0.0006 | 0.0013 |
| −0.210 | 1.24×10¹⁷ | 0.0051 | −0.0001 | 0.0005 | 0.0382 | −0.0013 | 0.0028 |
| −0.190 | 2.70×10¹⁷ | 0.0110 | −0.0002 | 0.0011 | 0.0827 | −0.0028 | 0.0060 |
| −0.170 | 5.84×10¹⁷ | 0.0238 | −0.0005 | 0.0025 | 0.1792 | −0.0062 | 0.0131 |
| −0.150 | 1.27×10¹⁸ | 0.0515 | −0.0010 | 0.0054 | 0.3880 | −0.0133 | 0.0283 |
| −0.130 | 2.74×10¹⁸ | 0.1112 | −0.0021 | 0.0116 | 0.8387 | −0.0288 | 0.0610 |
| −0.110 | 5.92×10¹⁸ | 0.2394 | −0.0045 | 0.0249 | 1.8074 | −0.0620 | 0.1313 |
| −0.090 | 1.27×10¹⁹ | 0.5110 | −0.0095 | 0.0532 | 3.8690 | −0.1323 | 0.2799 |
| −0.070 | 2.72×10¹⁹ | 1.0722 | −0.0193 | 0.1115 | 8.1651 | −0.2777 | 0.5856 |
| −0.050 | 5.71×10¹⁹ | 2.1708 | −0.0358 | 0.2254 | 16.7306 | −0.5631 | 1.1788 |

Between those rows, the 1.0×10¹⁷ electrons per cm³ of a net doping of 10¹⁷ have this σ/τ, in the same unit:

```
    0.004073    -0.000079     0.000425
   -0.000079     0.030681    -0.001054
    0.000425    -0.001054     0.002237
```

Dividing by ne²/mₑ = 0.2818, also in that unit, gives 1/m in 1/mₑ:

```
    0.01446    -0.00028     0.00151
   -0.00028     0.10888    -0.00374
    0.00151    -0.00374     0.00794
```

Its principal masses are 9.2 along [0 1 0], over 30 along (0.98, 0.01, 0.21) and over 30 along (−0.21, 0.04, 0.98). The conductivity mass of grains side by side is their harmonic mean, 22.9 mₑ. The Fermi level lies 0.216 eV from the edge, inside the gap, where one parabolic band of free electrons would hold 5.98×10¹⁵ per cm³. The density-of-states mass is therefore (1.00×10¹⁷/5.98×10¹⁵)^(2/3) = 6.54 mₑ.

With four different tenths of the k-points left out of the fit, though never the two at the edges, the conductivity mass is 22.94, 22.92, 22.88 and 23.19. Its largest change, 0.34 mₑ, is taken as the error from the sampling. BoltzTraP2's four fits and sums, for both carriers, took 19 s on 4 CPUs (AMD EPYC).

Hotter carriers reach further from the edge, where a band is no longer a parabola and other valleys begin:

| Carriers | T (K) | Lightest | Middle | Heaviest | Conductivity mass | Density-of-states mass |
| --- | --- | --- | --- | --- | --- | --- |
| holes | 300 | 3.53 | 4.39 | 10.2 | 4.92 | 2.95 |
| holes | 600 | 14.9 | 18.9 | over 30 | 20.7 | 4.88 |
| holes | 900 | over 30 | over 30 | over 30 | over 30 | 5.94 |
| electrons | 300 | 9.17 | over 30 | over 30 | 22.9 | 6.54 |
| electrons | 600 | 17.8 | over 30 | over 30 | over 30 | 4.61 |
| electrons | 900 | 26.7 | over 30 | over 30 | over 30 | 3.49 |

#### The undoped crystal

A band holds carriers as N = 2(m kT/2πħ²)^(3/2) levels at its edge would, with m the density-of-states mass above. Heat then excites nᵢ = √(N_c N_v) exp(−E_g/2kT) of each kind. The gap is 1.877 + 1.898 = 3.775 eV, with the correction from the dielectric-dependent hybrid of r²SCAN, and is kept at its value for atoms at rest. Hybrids differ in how much exact exchange they mix in, and so in the gap. In the calculation of this polymorph's optics, HSE06 widens it by 2.650 − 1.918 = 0.732 eV. That would multiply nᵢ at 300 K by exp((1.898 − 0.732) eV/2kT), which is about 6.2×10⁹, and shows how uncertain nᵢ is.

| T (K) | N_c (per cm³) | N_v (per cm³) | E_g/2kT | nᵢ (per cm³) | Fermi level above the valence top (eV) |
| --- | --- | --- | --- | --- | --- |
| 300 | 4.20×10²⁰ | 1.27×10²⁰ | 73.01 | 4.54×10⁻¹² | 1.872 |
| 600 | 7.03×10²⁰ | 7.65×10²⁰ | 36.50 | 1.03×10⁵ | 1.890 |
| 900 | 8.49×10²⁰ | 1.89×10²¹ | 24.34 | 3.42×10¹⁰ | 1.918 |

### The polymorph's means

Each ordering counts by the share that it stands for at 300 K, among those that have the value.

| Ordering | Share | Holes' mass | Electrons' mass |
| --- | --- | --- | --- |
| F3-1 | 0.302 | 5.12 | 21.8 |
| F3-28 | 0.413 | 4.92 | 22.9 |
| Mean | 0.715 | 5.01 | 22.4 |

#### Limits

A mass's error bar is its largest change when a tenth of the k-points is left out of the fit. That covers the sampling alone, and not the functional or the model. Spin–orbit coupling is left out of F3-1 and F3-28, though heavy elements make up much of a band edge in the run that relaxed the cell, so that side's mass is uncertain. No Boltzmann mobility of F3-1 is given for holes. The holes' conductivity mass is over 3 electron masses, so they would go only about an atomic spacing between collisions, and band transport doesn't describe them. No Boltzmann mobility of F3-1 is given for electrons. The electrons' conductivity mass is over 3 electron masses, so they would go only about an atomic spacing between collisions, and band transport doesn't describe them. Whether the crystal can be doped is a question for its defects.

## Thermoelectric transport

The bands are VASP's, in r²SCAN, with a Hubbard U where the polymorph has one.

### Thermoelectric transport in Ti6Sn2PbBr36 (F3)

The values are means over the orderings F3-1 (30%) and F3-28 (41%), by the shares that they stand for at 300 K. The other 28% of the polymorph is left out, and may differ. Each is treated as a perfect crystal, so the scattering by disorder among them is left out. The bands, and any rates of scattering, are those of the calculation of the carriers.

### Ordering F3-1

#### From the bands alone

The Seebeck coefficient S is the mean entropy that a carrier takes with it, over its charge. It depends on how the time between collisions changes with energy, and not on its size, so with few carriers, all of one kind, the bands nearly settle it. Rigid bands are filled to each doping. Two simple models show how much it hangs on the scattering: one time for all carriers, and a rate in proportion to the density of states, as sound waves give. σ/τ is the conductivity for each second of that one time. A mean S is tr(σS)/tr σ, in which each direction counts by its conductivity, so off-diagonal terms can put it outside the three entries shown. The second model's rate can turn the sign of S, which is that model's doing and no prediction. Where heat excites about as many carriers as the doping gives, electrons and holes cancel in S, which then hangs on the gap and on the ratio of their times.

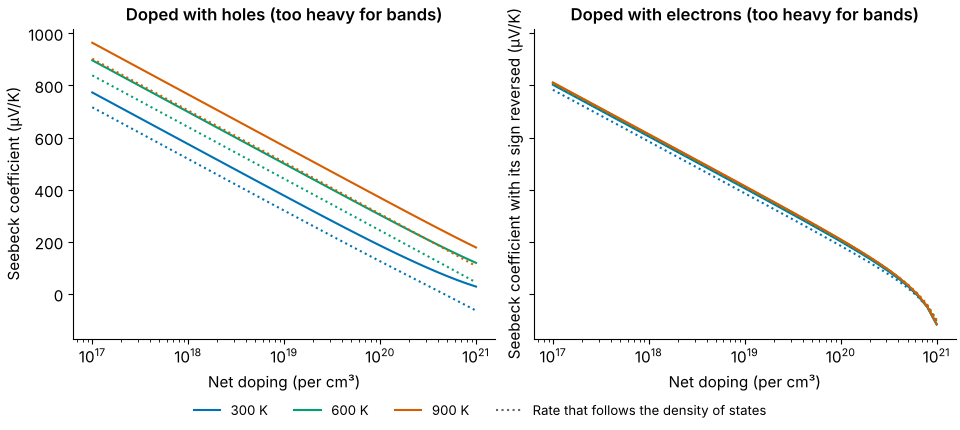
The Seebeck coefficient of ordering F3-1 of Ti6Sn2PbBr36 (F3) from its bands alone, for grains side by side. Solid lines give every carrier the same time between collisions, and dotted ones a rate of scattering in proportion to the density of states. Where the carriers are too heavy for bands, the values are only formal.

With holes, which are too heavy for band transport, so that these are formal values, BoltzTraP2's sums give the following, with S in μV/K:

| T (K) | Net doping per cm³ | Fermi level into the band (eV) | S xx | S yy | S zz | Mean S | Mean S in the second model | σ/τ (S/(m s)) |
| --- | --- | --- | --- | --- | --- | --- | --- | --- |
| 300 | 10¹⁷ | −0.186 | +762 | +777 | +782 | +773 | +716 | 5.50×10¹⁴ |
| 300 | 3×10¹⁷ | −0.158 | +667 | +683 | +688 | +678 | +621 | 1.65×10¹⁵ |
| 300 | 10¹⁸ | −0.127 | +564 | +579 | +584 | +575 | +518 | 5.49×10¹⁵ |
| 300 | 3×10¹⁸ | −0.098 | +469 | +484 | +489 | +480 | +423 | 1.64×10¹⁶ |
| 300 | 10¹⁹ | −0.067 | +366 | +381 | +386 | +377 | +320 | 5.38×10¹⁶ |
| 300 | 3×10¹⁹ | −0.038 | +273 | +288 | +293 | +284 | +226 | 1.54×10¹⁷ |
| 300 | 10²⁰ | −0.004 | +176 | +189 | +194 | +186 | +125 | 4.46×10¹⁷ |
| 300 | 3×10²⁰ | +0.029 | +95 | +107 | +110 | +103 | +36 | 9.57×10¹⁷ |
| 300 | 10²¹ | +0.072 | +29 | +35 | +29 | +28 | −64 | 1.45×10¹⁸ |
| 600 | 10¹⁷ | −0.466 | +893 | +907 | +897 | +896 | +839 | 1.32×10¹⁴ |
| 600 | 3×10¹⁷ | −0.410 | +798 | +812 | +802 | +802 | +744 | 3.96×10¹⁴ |
| 600 | 10¹⁸ | −0.347 | +694 | +709 | +699 | +698 | +640 | 1.32×10¹⁵ |
| 600 | 3×10¹⁸ | −0.291 | +600 | +614 | +604 | +603 | +546 | 3.96×10¹⁵ |
| 600 | 10¹⁹ | −0.228 | +496 | +510 | +500 | +500 | +442 | 1.31×10¹⁶ |
| 600 | 3×10¹⁹ | −0.171 | +402 | +416 | +406 | +406 | +347 | 3.89×10¹⁶ |
| 600 | 10²⁰ | −0.108 | +300 | +314 | +303 | +303 | +244 | 1.24×10¹⁷ |
| 600 | 3×10²⁰ | −0.050 | +209 | +224 | +211 | +212 | +149 | 3.33×10¹⁷ |
| 600 | 10²¹ | +0.019 | +119 | +135 | +115 | +119 | +44 | 7.96×10¹⁷ |
| 900 | 10¹⁷ | −0.769 | +960 | +985 | +959 | +964 | +902 | 6.13×10¹³ |
| 900 | 3×10¹⁷ | −0.684 | +865 | +890 | +865 | +869 | +808 | 1.84×10¹⁴ |
| 900 | 10¹⁸ | −0.591 | +761 | +786 | +761 | +765 | +704 | 6.13×10¹⁴ |
| 900 | 3×10¹⁸ | −0.505 | +667 | +692 | +666 | +671 | +609 | 1.84×10¹⁵ |
| 900 | 10¹⁹ | −0.412 | +563 | +588 | +563 | +567 | +506 | 6.11×10¹⁵ |
| 900 | 3×10¹⁹ | −0.327 | +469 | +493 | +468 | +473 | +411 | 1.82×10¹⁶ |
| 900 | 10²⁰ | −0.233 | +365 | +391 | +365 | +369 | +307 | 5.96×10¹⁶ |
| 900 | 3×10²⁰ | −0.146 | +272 | +298 | +271 | +276 | +212 | 1.69×10¹⁷ |
| 900 | 10²¹ | −0.048 | +174 | +203 | +171 | +178 | +107 | 4.75×10¹⁷ |

With four different tenths of the k-points left out of the fit, the mean S at 300 K and 10¹⁹ holes per cm³ is +377.9, +377.0, +384.2 and +379.8.

With electrons, which are too heavy for band transport, so that these are formal values, BoltzTraP2's sums give the following, with S in μV/K:

| T (K) | Net doping per cm³ | Fermi level into the band (eV) | S xx | S yy | S zz | Mean S | Mean S in the second model | σ/τ (S/(m s)) |
| --- | --- | --- | --- | --- | --- | --- | --- | --- |
| 300 | 10¹⁷ | −0.213 | −795 | −807 | −780 | −803 | −783 | 1.29×10¹⁴ |
| 300 | 3×10¹⁷ | −0.185 | −700 | −713 | −685 | −708 | −689 | 3.88×10¹⁴ |
| 300 | 10¹⁸ | −0.154 | −596 | −609 | −582 | −604 | −585 | 1.29×10¹⁵ |
| 300 | 3×10¹⁸ | −0.125 | −501 | −514 | −487 | −509 | −490 | 3.87×10¹⁵ |
| 300 | 10¹⁹ | −0.094 | −397 | −410 | −383 | −405 | −386 | 1.28×10¹⁶ |
| 300 | 3×10¹⁹ | −0.065 | −301 | −314 | −287 | −309 | −291 | 3.77×10¹⁶ |
| 300 | 10²⁰ | −0.032 | −194 | −206 | −179 | −201 | −185 | 1.17×10¹⁷ |
| 300 | 3×10²⁰ | +0.003 | −86 | −96 | −70 | −92 | −80 | 2.83×10¹⁷ |
| 300 | 10²¹ | +0.071 | +117 | +115 | +136 | +117 | +106 | 2.42×10¹⁷ |
| 600 | 10¹⁷ | −0.456 | −806 | −812 | −798 | −810 | −804 | 6.45×10¹³ |
| 600 | 3×10¹⁷ | −0.399 | −712 | −717 | −703 | −715 | −709 | 1.94×10¹⁴ |
| 600 | 10¹⁸ | −0.337 | −608 | −613 | −600 | −611 | −606 | 6.45×10¹⁴ |
| 600 | 3×10¹⁸ | −0.280 | −513 | −518 | −505 | −516 | −511 | 1.93×10¹⁵ |
| 600 | 10¹⁹ | −0.217 | −409 | −414 | −401 | −412 | −407 | 6.40×10¹⁵ |
| 600 | 3×10¹⁹ | −0.159 | −313 | −318 | −305 | −316 | −311 | 1.89×10¹⁶ |
| 600 | 10²⁰ | −0.094 | −205 | −209 | −196 | −208 | −203 | 5.91×10¹⁶ |
| 600 | 3×10²⁰ | −0.027 | −94 | −99 | −86 | −97 | −94 | 1.45×10¹⁷ |
| 600 | 10²¹ | +0.104 | +117 | +115 | +127 | +116 | +103 | 1.28×10¹⁷ |
| 900 | 10¹⁷ | −0.699 | −810 | −813 | −804 | −811 | −810 | 4.28×10¹³ |
| 900 | 3×10¹⁷ | −0.614 | −715 | −718 | −709 | −717 | −715 | 1.28×10¹⁴ |
| 900 | 10¹⁸ | −0.521 | −611 | −614 | −605 | −613 | −611 | 4.28×10¹⁴ |
| 900 | 3×10¹⁸ | −0.435 | −516 | −519 | −510 | −518 | −516 | 1.28×10¹⁵ |
| 900 | 10¹⁹ | −0.341 | −412 | −415 | −406 | −414 | −412 | 4.24×10¹⁵ |
| 900 | 3×10¹⁹ | −0.255 | −316 | −319 | −310 | −318 | −316 | 1.25×10¹⁶ |
| 900 | 10²⁰ | −0.157 | −207 | −210 | −202 | −209 | −208 | 3.93×10¹⁶ |
| 900 | 3×10²⁰ | −0.057 | −97 | −100 | −91 | −99 | −99 | 9.68×10¹⁶ |
| 900 | 10²¹ | +0.138 | +116 | +115 | +123 | +116 | +99 | 8.67×10¹⁶ |

With four different tenths of the k-points left out of the fit, the mean S at 300 K and 10¹⁹ electrons per cm³ is −405.2, −405.2, −405.2 and −405.4.

### Ordering F3-28

#### From the bands alone

The Seebeck coefficient S is the mean entropy that a carrier takes with it, over its charge. It depends on how the time between collisions changes with energy, and not on its size, so with few carriers, all of one kind, the bands nearly settle it. Rigid bands are filled to each doping. Two simple models show how much it hangs on the scattering: one time for all carriers, and a rate in proportion to the density of states, as sound waves give. σ/τ is the conductivity for each second of that one time. A mean S is tr(σS)/tr σ, in which each direction counts by its conductivity, so off-diagonal terms can put it outside the three entries shown. The second model's rate can turn the sign of S, which is that model's doing and no prediction. Where heat excites about as many carriers as the doping gives, electrons and holes cancel in S, which then hangs on the gap and on the ratio of their times.

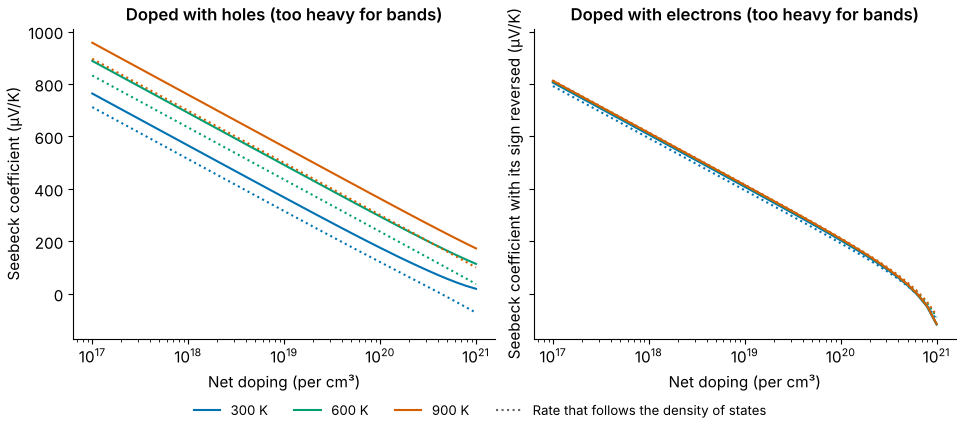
The Seebeck coefficient of ordering F3-28 of Ti6Sn2PbBr36 (F3) from its bands alone, for grains side by side. Solid lines give every carrier the same time between collisions, and dotted ones a rate of scattering in proportion to the density of states. Where the carriers are too heavy for bands, the values are only formal.

With holes, which are too heavy for band transport, so that these are formal values, BoltzTraP2's sums give the following, with S in μV/K:

| T (K) | Net doping per cm³ | Fermi level into the band (eV) | S xx | S yy | S zz | Mean S | Mean S in the second model | σ/τ (S/(m s)) |
| --- | --- | --- | --- | --- | --- | --- | --- | --- |
| 300 | 10¹⁷ | −0.185 | +756 | +770 | +769 | +764 | +712 | 5.72×10¹⁴ |
| 300 | 3×10¹⁷ | −0.156 | +662 | +675 | +675 | +669 | +617 | 1.72×10¹⁵ |
| 300 | 10¹⁸ | −0.125 | +558 | +572 | +571 | +565 | +514 | 5.71×10¹⁵ |
| 300 | 3×10¹⁸ | −0.097 | +463 | +477 | +476 | +471 | +419 | 1.70×10¹⁶ |
| 300 | 10¹⁹ | −0.065 | +360 | +374 | +373 | +368 | +316 | 5.59×10¹⁶ |
| 300 | 3×10¹⁹ | −0.036 | +267 | +281 | +280 | +275 | +222 | 1.60×10¹⁷ |
| 300 | 10²⁰ | −0.002 | +169 | +182 | +181 | +176 | +121 | 4.57×10¹⁷ |
| 300 | 3×10²⁰ | +0.031 | +87 | +98 | +96 | +92 | +31 | 9.46×10¹⁷ |
| 300 | 10²¹ | +0.075 | +15 | +28 | +22 | +19 | −72 | 1.32×10¹⁸ |
| 600 | 10¹⁷ | −0.462 | +883 | +899 | +890 | +888 | +833 | 1.36×10¹⁴ |
| 600 | 3×10¹⁷ | −0.406 | +789 | +804 | +795 | +794 | +738 | 4.08×10¹⁴ |
| 600 | 10¹⁸ | −0.343 | +685 | +700 | +691 | +690 | +634 | 1.36×10¹⁵ |
| 600 | 3×10¹⁸ | −0.286 | +590 | +606 | +597 | +595 | +539 | 4.07×10¹⁵ |
| 600 | 10¹⁹ | −0.224 | +487 | +502 | +493 | +492 | +436 | 1.35×10¹⁶ |
| 600 | 3×10¹⁹ | −0.167 | +393 | +408 | +399 | +397 | +341 | 4.00×10¹⁶ |
| 600 | 10²⁰ | −0.104 | +290 | +306 | +296 | +295 | +237 | 1.27×10¹⁷ |
| 600 | 3×10²⁰ | −0.045 | +200 | +216 | +205 | +204 | +142 | 3.36×10¹⁷ |
| 600 | 10²¹ | +0.024 | +110 | +129 | +113 | +114 | +37 | 7.82×10¹⁷ |
| 900 | 10¹⁷ | −0.764 | +951 | +976 | +956 | +957 | +896 | 6.24×10¹³ |
| 900 | 3×10¹⁷ | −0.678 | +857 | +881 | +861 | +863 | +802 | 1.87×10¹⁴ |
| 900 | 10¹⁸ | −0.585 | +753 | +778 | +758 | +759 | +698 | 6.24×10¹⁴ |
| 900 | 3×10¹⁸ | −0.500 | +658 | +683 | +663 | +664 | +603 | 1.87×10¹⁵ |
| 900 | 10¹⁹ | −0.406 | +555 | +579 | +559 | +561 | +499 | 6.23×10¹⁵ |
| 900 | 3×10¹⁹ | −0.321 | +460 | +485 | +465 | +466 | +405 | 1.86×10¹⁶ |
| 900 | 10²⁰ | −0.227 | +357 | +382 | +362 | +363 | +301 | 6.06×10¹⁶ |
| 900 | 3×10²⁰ | −0.140 | +264 | +290 | +269 | +270 | +206 | 1.71×10¹⁷ |
| 900 | 10²¹ | −0.041 | +166 | +195 | +170 | +173 | +100 | 4.75×10¹⁷ |

With four different tenths of the k-points left out of the fit, the mean S at 300 K and 10¹⁹ holes per cm³ is +368.5, +368.0, +373.7 and +370.4.

With electrons, which are too heavy for band transport, so that these are formal values, BoltzTraP2's sums give the following, with S in μV/K:

| T (K) | Net doping per cm³ | Fermi level into the band (eV) | S xx | S yy | S zz | Mean S | Mean S in the second model | σ/τ (S/(m s)) |
| --- | --- | --- | --- | --- | --- | --- | --- | --- |
| 300 | 10¹⁷ | −0.216 | −792 | −809 | −784 | −805 | −792 | 1.23×10¹⁴ |
| 300 | 3×10¹⁷ | −0.187 | −697 | −714 | −689 | −711 | −697 | 3.70×10¹⁴ |
| 300 | 10¹⁸ | −0.156 | −594 | −611 | −585 | −607 | −594 | 1.23×10¹⁵ |
| 300 | 3×10¹⁸ | −0.128 | −499 | −516 | −490 | −512 | −499 | 3.69×10¹⁵ |
| 300 | 10¹⁹ | −0.096 | −395 | −412 | −386 | −408 | −395 | 1.22×10¹⁶ |
| 300 | 3×10¹⁹ | −0.067 | −299 | −316 | −290 | −312 | −299 | 3.60×10¹⁶ |
| 300 | 10²⁰ | −0.034 | −191 | −207 | −183 | −204 | −193 | 1.12×10¹⁷ |
| 300 | 3×10²⁰ | 0.000 | −83 | −97 | −74 | −95 | −88 | 2.75×10¹⁷ |
| 300 | 10²¹ | +0.069 | +121 | +116 | +130 | +117 | +99 | 2.38×10¹⁷ |
| 600 | 10¹⁷ | −0.458 | −805 | −812 | −800 | −811 | −809 | 6.23×10¹³ |
| 600 | 3×10¹⁷ | −0.401 | −710 | −718 | −706 | −716 | −714 | 1.87×10¹⁴ |
| 600 | 10¹⁸ | −0.339 | −606 | −614 | −602 | −612 | −610 | 6.22×10¹⁴ |
| 600 | 3×10¹⁸ | −0.282 | −512 | −519 | −507 | −517 | −516 | 1.86×10¹⁵ |
| 600 | 10¹⁹ | −0.219 | −407 | −415 | −403 | −413 | −411 | 6.17×10¹⁵ |
| 600 | 3×10¹⁹ | −0.162 | −311 | −319 | −307 | −317 | −316 | 1.82×10¹⁶ |
| 600 | 10²⁰ | −0.096 | −203 | −210 | −198 | −209 | −207 | 5.71×10¹⁶ |
| 600 | 3×10²⁰ | −0.029 | −93 | −99 | −88 | −98 | −99 | 1.41×10¹⁷ |
| 600 | 10²¹ | +0.102 | +119 | +115 | +124 | +116 | +90 | 1.25×10¹⁷ |
| 900 | 10¹⁷ | −0.702 | −808 | −813 | −805 | −812 | −814 | 4.14×10¹³ |
| 900 | 3×10¹⁷ | −0.616 | −714 | −718 | −711 | −717 | −719 | 1.24×10¹⁴ |
| 900 | 10¹⁸ | −0.523 | −610 | −614 | −607 | −614 | −615 | 4.14×10¹⁴ |
| 900 | 3×10¹⁸ | −0.438 | −515 | −520 | −512 | −519 | −520 | 1.24×10¹⁵ |
| 900 | 10¹⁹ | −0.344 | −411 | −415 | −408 | −415 | −416 | 4.11×10¹⁵ |
| 900 | 3×10¹⁹ | −0.257 | −315 | −319 | −312 | −319 | −320 | 1.21×10¹⁶ |
| 900 | 10²⁰ | −0.159 | −206 | −211 | −203 | −210 | −212 | 3.80×10¹⁶ |
| 900 | 3×10²⁰ | −0.059 | −96 | −100 | −93 | −99 | −103 | 9.40×10¹⁶ |
| 900 | 10²¹ | +0.136 | +118 | +115 | +120 | +115 | +82 | 8.47×10¹⁶ |

With four different tenths of the k-points left out of the fit, the mean S at 300 K and 10¹⁹ electrons per cm³ is −408.0, −408.0, −408.0 and −408.3.

#### Limits

The error bar on a Seebeck coefficient from the bands alone is its largest change when a tenth of the k-points is left out of the fit. That covers the sampling alone, and not the functional or the model. Spin–orbit coupling is left out of F3-1 and F3-28, though heavy elements make up much of a band edge in the run that relaxed the cell, so that side's mass is uncertain. No power factor of F3-1 is given for holes. The holes' conductivity mass is over 3 electron masses, so they would go only about an atomic spacing between collisions, and band transport doesn't describe them. No power factor of F3-1 is given for electrons. The electrons' conductivity mass is over 3 electron masses, so they would go only about an atomic spacing between collisions, and band transport doesn't describe them. The holes are so heavy that they may hop, and the Seebeck coefficient of a band then doesn't apply. The electrons are so heavy that they may hop, and the Seebeck coefficient of a band then doesn't apply. The bands are taken as rigid, and as they are at 0 K. Whether the crystal can be doped so far, or survives these temperatures, isn't decided here.
